# Simulated properties of Sr5Ti9Hg3PbO27, polymorph F1

The nominal charges in Sr5Ti9Hg3PbO27 are Sr +2, Ti +4, Hg +2, Pb +2 and O -2. A structure search gave the polymorphs and their orderings their names. “The learned potential” is the interatomic potential of that search. Our DFT code, like VASP, is a plane-wave DFT code. These logs supplement a report on the compound, whose other calculations supply the inputs that aren't derived here.

F1-45, an ordering of polymorph F1, as relaxed in r²SCAN+rVV10 with no U, in fractional coordinates:
P1; a 5.482, b 9.558, c 11.569, α 66.0, β 77.0, γ 73.7
Sr 0.496 0.333 0.161
Sr 0.835 0.555 0.274
Sr 0.168 0.777 0.385
Sr 0.174 0.443 0.723
Sr 0.511 0.666 0.833
Ti 0.000 0.165 0.333
Ti 0.333 0.388 0.444
Ti 0.672 0.608 0.551
Ti 0.017 0.829 0.659
Ti 0.341 0.059 0.767
Ti 0.681 0.278 0.888
Ti 0.001 0.499 0.999
Ti 0.350 0.722 0.106
Ti 0.667 0.943 0.218
Hg 0.170 0.110 0.053
Hg 0.505 0.998 0.497
Hg 0.839 0.219 0.609
Pb 0.851 0.891 0.939
O 0.050 0.166 0.871
O 0.753 0.069 0.301
O 0.662 0.114 0.058
O 0.328 0.388 0.939
O 0.219 0.262 0.378
O 0.966 0.343 0.175
O 0.661 0.609 0.057
O 0.459 0.514 0.507
O 0.350 0.544 0.279
O 0.998 0.834 0.178
O 0.872 0.708 0.608
O 0.634 0.789 0.394
O 0.274 0.061 0.238
O 0.102 0.967 0.730
O 0.067 0.984 0.489
O 0.696 0.277 0.424
O 0.570 0.158 0.810
O 0.260 0.240 0.621
O 0.981 0.508 0.480
O 0.810 0.404 0.943
O 0.693 0.437 0.722
O 0.347 0.716 0.633
O 0.165 0.607 0.060
O 0.983 0.678 0.837
O 0.627 0.947 0.688
O 0.514 0.817 0.174
O 0.353 0.880 0.936
Sr has 11 or 12 O at 2.48–3.02 Å (uncounted ones from 3.08); Ti has 6 O at 1.85–2.15 Å; Hg has 2 to 5 O at 2.16–2.58 Å; Pb has 11 O at 2.42–2.88 Å.
By those neighbours, the Sr polyhedra share corners and faces with one another and form a three-dimensional network; the Ti polyhedra share corners with one another and form a three-dimensional network; no two Hg share an anion; the Pb polyhedra share corners with one another and form chains. All the bonds between cations and anions together form a three-dimensional network.

F1-200, an ordering of polymorph F1, as relaxed in r²SCAN+rVV10 with no U, in fractional coordinates:
P1; a 5.465, b 9.496, c 11.677, α 66.4, β 89.9, γ 73.4
Sr 0.492 0.508 0.164
Sr 0.153 0.173 0.279
Sr 0.495 0.501 0.497
Sr 0.834 0.834 0.721
Sr 0.165 0.174 0.941
Ti 0.990 0.507 0.328
Ti 0.654 0.172 0.442
Ti 0.336 0.837 0.555
Ti 0.999 0.506 0.660
Ti 0.671 0.172 0.775
Ti 0.329 0.844 0.882
Ti 0.998 0.508 0.997
Ti 0.662 0.178 0.103
Ti 0.318 0.840 0.215
Hg 0.826 0.842 0.052
Hg 0.165 0.171 0.604
Hg 0.502 0.505 0.829
Pb 0.814 0.841 0.380
O 0.976 0.976 0.834
O 0.174 0.662 0.288
O 0.278 0.821 0.057
O 0.702 0.697 0.956
O 0.817 0.337 0.382
O 0.019 0.499 0.167
O 0.317 0.307 0.066
O 0.550 0.976 0.508
O 0.669 0.148 0.284
O 0.028 0.019 0.163
O 0.128 0.687 0.604
O 0.331 0.849 0.385
O 0.662 0.658 0.283
O 0.900 0.297 0.716
O 0.021 0.488 0.505
O 0.331 0.325 0.384
O 0.454 0.020 0.835
O 0.603 0.177 0.612
O 0.029 0.021 0.518
O 0.231 0.629 0.936
O 0.368 0.821 0.729
O 0.653 0.645 0.609
O 0.804 0.347 0.064
O 0.939 0.498 0.836
O 0.365 0.366 0.734
O 0.546 0.974 0.149
O 0.694 0.173 0.941
Sr has 11 or 12 O at 2.49–3.01 Å (uncounted ones from 3.00); Ti has 6 O at 1.85–2.11 Å; Hg has 4 or 6 O at 2.28–2.75 Å (uncounted ones from 2.74); Pb has 11 O at 2.53–2.93 Å.
By those neighbours, the Sr polyhedra share corners and faces with one another and form a three-dimensional network; the Ti polyhedra share corners with one another and form a three-dimensional network; no two Hg share an anion; the Pb polyhedra share corners with one another and form chains. All the bonds between cations and anions together form a three-dimensional network.

F1-146, an ordering of polymorph F1, as relaxed in r²SCAN+rVV10 with no U, in fractional coordinates:
P1; a 5.471, b 9.500, c 11.686, α 66.3, β 89.9, γ 73.4
Sr 0.671 0.163 0.951
Sr 0.006 0.500 0.842
Sr 0.337 0.825 0.387
Sr 0.001 0.492 0.171
Sr 0.337 0.828 0.057
Ti 0.521 0.491 0.670
Ti 0.838 0.824 0.559
Ti 0.166 0.156 0.453
Ti 0.498 0.487 0.341
Ti 0.836 0.823 0.227
Ti 0.178 0.159 0.119
Ti 0.505 0.492 0.010
Ti 0.839 0.830 0.892
Ti 0.169 0.164 0.782
Hg 0.672 0.162 0.616
Hg 0.007 0.490 0.508
Hg 0.676 0.151 0.285
Pb 0.340 0.829 0.729
O 0.973 0.020 0.171
O 0.862 0.363 0.724
O 0.165 0.171 0.941
O 0.331 0.337 0.047
O 0.137 0.639 0.596
O 0.483 0.504 0.826
O 0.674 0.665 0.949
O 0.524 0.035 0.518
O 0.863 0.817 0.725
O 0.969 0.017 0.832
O 0.798 0.304 0.367
O 0.090 0.178 0.606
O 0.394 0.307 0.716
O 0.178 0.687 0.276
O 0.566 0.497 0.495
O 0.611 0.697 0.602
O 0.482 0.990 0.157
O 0.788 0.858 0.382
O 0.062 0.972 0.501
O 0.836 0.342 0.055
O 0.231 0.166 0.282
O 0.258 0.371 0.395
O 0.168 0.674 0.944
O 0.470 0.510 0.164
O 0.688 0.657 0.272
O 0.482 0.990 0.834
O 0.843 0.840 0.054
Sr has 10 to 12 O at 2.49–2.99 Å (uncounted ones from 3.08); Ti has 6 O at 1.86–2.12 Å; Hg has 4 or 5 O at 2.26–2.61 Å; Pb has 11 O at 2.52–2.92 Å.
By those neighbours, the Sr polyhedra share corners and faces with one another and form a three-dimensional network; the Ti polyhedra share corners with one another and form a three-dimensional network; the Hg polyhedra share corners with one another and form isolated groups; the Pb polyhedra share corners with one another and form chains. All the bonds between cations and anions together form a three-dimensional network.

A calculation below may use another cell or other axes, or relax the structure again.

## Charges and bonding of Sr5Ti9Hg3PbO27 in polymorph F1

Values are weighted means over 2 orderings of this polymorph, ordering F1-45 (P1) (75%) and ordering F1-200 (P1) (12%), which together stand for 88% of its weight at 300 K. Each one's share includes the orderings that it stands for, which have no DFT of their own.

Bader's analysis divides space at the surfaces across which the electron density has no gradient, so that each nucleus has a basin. The basins were found in the density of all electrons, rebuilt from the projector-augmented waves, with the weights of Yu and Trinkle in critic2. The smooth valence density was then added up in them, since a grid can't resolve the cusps at the nuclei.

### Ordering F1-45 (P1)

The cell has 45 atoms, and these vectors in Å, which fix the axes x, y and z and all fractional coordinates: a₁ = (5.4823, 0.0168, 0.0286); a₂ = (-2.7025, 9.1675, -0.0499); a₃ = (0.0337, -4.9976, 10.5066). The density is that of r²SCAN+rVV10 in VASP at 600 eV, on a 3×2×2 mesh of k-points, and is tabulated on a grid of 80×144×180 points.

```
       N       E                     dE             d eps       ncg     rms          rms(c)
DAV:   1    -0.722432367434E+03   -0.72243E+03   -0.11721E+01  6928   0.218E+01    0.218E+01
DAV:   2    -0.722235640765E+03    0.19673E+00   -0.12527E+00  7072   0.109E+01    0.128E+01
DAV:   3    -0.722251807900E+03   -0.16167E-01   -0.38445E-01  7168   0.558E+00    0.138E+00
DAV:   4    -0.722222971285E+03    0.28837E-01   -0.12724E-01  7384   0.308E+00    0.948E-01
DAV:   5    -0.722223056834E+03   -0.85549E-04   -0.27737E-02  7152   0.965E-01    0.821E-01
DAV:   6    -0.722223262312E+03   -0.20548E-03   -0.32923E-03  7248   0.362E-01    0.474E-01
DAV:   7    -0.722222918289E+03    0.34402E-03   -0.20909E-03  7016   0.291E-01    0.150E-01
DAV:   8    -0.722222885117E+03    0.33172E-04   -0.66801E-04  6952   0.180E-01    0.655E-02
DAV:   9    -0.722222897442E+03   -0.12325E-04   -0.15035E-04  5024   0.717E-02    0.432E-02
DAV:  10    -0.722222902380E+03   -0.49385E-05   -0.15377E-05  3072   0.492E-02
   1 F= -.72222290E+03 E0= -.72222290E+03  d E =-.519957E-21
```

This is critic2's table, with the atoms in order of atomic number. Volumes are in bohr³, each of 0.14818 Å³. The last column has the valence electrons in each basin, and the columns cp, ncp and mult, which label the sites, aren't used. Nor are Pop and Lap, the sums of the whole density and its Laplacian, which the cusps spoil.

```
* Integrated atomic properties
# Integrable properties 1 to 4
# Id   cp   ncp   Name  Z   mult     Volume            Pop             Lap          electrons
  1    1    1      O    8   --   7.60778743E+01  9.17534202E+00 -1.75454643E+00  7.17645872E+00
  2    2    2      O    8   --   8.13506134E+01  9.22659143E+00  8.37006810E-01  7.22912235E+00
  3    3    3      O    8   --   7.85688660E+01  9.22329657E+00 -5.89930414E+00  7.22876987E+00
  4    4    4      O    8   --   8.35274530E+01  9.30913592E+00  2.48334102E+00  7.28655265E+00
  5    5    5      O    8   --   8.08654052E+01  9.23287808E+00  7.48849391E-01  7.24002980E+00
  6    6    6      O    8   --   8.22058553E+01  9.26400596E+00 -5.60627525E+00  7.28706510E+00
  7    7    7      O    8   --   7.62140205E+01  9.27051807E+00  2.55203861E+00  7.24640441E+00
  8    8    8      O    8   --   8.13592779E+01  9.27863050E+00  9.88816034E-01  7.27668202E+00
  9    9    9      O    8   --   8.26598664E+01  9.29548867E+00 -6.66667093E-01  7.29135943E+00
  10   10   10     O    8   --   8.28880572E+01  9.28871412E+00  1.84151987E+00  7.26279119E+00
  11   11   11     O    8   --   8.11109272E+01  9.25810648E+00  1.31638099E+00  7.27442559E+00
  12   12   12     O    8   --   8.14090046E+01  9.25807579E+00 -4.56385644E+00  7.26493227E+00
  13   13   13     O    8   --   7.73659831E+01  9.29009140E+00 -1.05189179E+00  7.17437151E+00
  14   14   14     O    8   --   7.82191263E+01  9.22325416E+00 -1.13237824E+00  7.23294341E+00
  15   15   15     O    8   --   7.86840410E+01  9.22620425E+00 -2.95856182E+00  7.21631737E+00
  16   16   16     O    8   --   8.03987106E+01  9.18289762E+00 -1.27354704E-01  7.19883402E+00
  17   17   17     O    8   --   8.08320908E+01  9.19030979E+00  1.32595082E-01  7.22265797E+00
  18   18   18     O    8   --   7.82815682E+01  9.26370957E+00 -4.61406178E+00  7.21108201E+00
  19   19   19     O    8   --   8.02637369E+01  9.22481228E+00  1.73673315E+00  7.25631843E+00
  20   20   20     O    8   --   7.77996239E+01  9.28395636E+00  3.67785634E+00  7.25995164E+00
  21   21   21     O    8   --   8.18530161E+01  9.25243873E+00  5.69574945E+00  7.26486761E+00
  22   22   22     O    8   --   7.96593113E+01  9.26967371E+00 -7.61353903E+00  7.25140204E+00
  23   23   23     O    8   --   8.13709237E+01  9.33527927E+00  5.37166446E+00  7.29942186E+00
  24   24   24     O    8   --   8.19266399E+01  9.27064349E+00 -4.21445310E+00  7.30052521E+00
  25   25   25     O    8   --   7.98594348E+01  9.19261970E+00 -7.39975371E+00  7.19004783E+00
  26   26   26     O    8   --   7.79742449E+01  9.23664463E+00 -4.51349431E+00  7.24493277E+00
  27   27   27     O    8   --   8.08522500E+01  9.24278755E+00 -1.52509750E+01  7.26546366E+00
  28   28   28     Ti   22  --   4.65135818E+01  2.05932300E+01  3.12984023E+00  9.66526708E+00
  29   29   29     Ti   22  --   4.62761720E+01  1.91169461E+01  4.81934730E+00  9.67024973E+00
  30   30   30     Ti   22  --   4.58006528E+01  2.01146743E+01 -2.92604282E-01  9.67704111E+00
  31   31   31     Ti   22  --   4.64268246E+01  1.88590536E+01  2.99997974E-01  9.68485846E+00
  32   32   32     Ti   22  --   4.65847718E+01  1.99105480E+01 -1.96316815E+00  9.67014590E+00
  33   33   33     Ti   22  --   4.64891174E+01  1.91758413E+01  5.40156516E+00  9.67510689E+00
  34   34   34     Ti   22  --   4.56071926E+01  2.16427966E+01  8.37556950E+00  9.68133132E+00
  35   35   35     Ti   22  --   4.59852698E+01  2.37698437E+01  1.10406260E+01  9.68725411E+00
  36   36   36     Ti   22  --   4.67750556E+01  1.91572936E+01  2.30720344E+00  9.68461045E+00
  37   37   37     Sr   38  --   1.02061426E+02  3.64194515E+01 -8.92079343E+00  8.38537148E+00
  38   38   38     Sr   38  --   1.01980880E+02  3.64633342E+01 -2.80599146E+00  8.38892387E+00
  39   39   39     Sr   38  --   1.01475440E+02  3.48836131E+01  7.07963751E-01  8.38776761E+00
  40   40   40     Sr   38  --   1.01864437E+02  4.15915499E+01  2.88797640E+00  8.38696916E+00
  41   41   41     Sr   38  --   1.02032940E+02  4.05400762E+01  6.13337164E-02  8.38856022E+00
  42   42   42     Hg   80  --   1.17850951E+02  7.32082366E+01  2.20790219E+00  1.89405993E+01
  43   43   43     Hg   80  --   1.14794583E+02  7.35623856E+01  2.74361551E+00  1.88996776E+01
  44   44   44     Hg   80  --   1.14707155E+02  7.57336428E+01  6.97048335E-01  1.88973067E+01
  45   45   45     Pb   82  --   1.23227136E+02  7.82722671E+01  9.28712940E+00  1.45752258E+01
------------------------------------------------------------------------------------------------
  Sum                            3.56003151E+03  9.22780890E+02 -1.77617920E-11  3.95999998E+02
```

critic2 took 4.8 s, reading the grids included, with 16 threads (Intel(R) Xeon(R) Processor).

The basins hold 396.000 of the cell's 396 valence electrons, and fill 527.54 of its 527.54 Å³. An atom's charge is the valence count that the calculation gives it, less the electrons N in its basin. Its radius is that of a sphere of the basin's volume.

| Site | Atoms | Fractional position | Valence | N | Charge (e) | Volume (Å³) | Radius (Å) |
| --- | --- | --- | --- | --- | --- | --- | --- |
| Sr1 | 1 | 0.496 0.506 0.839 | 10 | 8.385 | +1.615 | 15.12 | 1.53 |
| Sr2 | 1 | 0.835 0.171 0.726 | 10 | 8.389 | +1.611 | 15.11 | 1.53 |
| Sr3 | 1 | 0.168 0.838 0.615 | 10 | 8.388 | +1.612 | 15.04 | 1.53 |
| Sr4 | 1 | 0.174 0.833 0.277 | 10 | 8.387 | +1.613 | 15.09 | 1.53 |
| Sr5 | 1 | 0.511 0.501 0.167 | 10 | 8.389 | +1.611 | 15.12 | 1.53 |
| Ti1 | 1 | 0.000 0.502 0.667 | 12 | 9.665 | +2.335 | 6.89 | 1.18 |
| Ti2 | 1 | 0.333 0.168 0.556 | 12 | 9.670 | +2.330 | 6.86 | 1.18 |
| Ti3 | 1 | 0.672 0.840 0.449 | 12 | 9.677 | +2.323 | 6.79 | 1.17 |
| Ti4 | 1 | 0.017 0.512 0.341 | 12 | 9.685 | +2.315 | 6.88 | 1.18 |
| Ti5 | 1 | 0.341 0.174 0.233 | 12 | 9.670 | +2.330 | 6.90 | 1.18 |
| Ti6 | 1 | 0.681 0.835 0.112 | 12 | 9.675 | +2.325 | 6.89 | 1.18 |
| Ti7 | 1 | 0.001 0.502 0.001 | 12 | 9.681 | +2.319 | 6.76 | 1.17 |
| Ti8 | 1 | 0.350 0.173 0.894 | 12 | 9.687 | +2.313 | 6.81 | 1.18 |
| Ti9 | 1 | 0.667 0.839 0.782 | 12 | 9.685 | +2.315 | 6.93 | 1.18 |
| Hg1 | 1 | 0.170 0.836 0.947 | 20 | 18.941 | +1.059 | 17.46 | 1.61 |
| Hg2 | 1 | 0.505 0.505 0.503 | 20 | 18.900 | +1.100 | 17.01 | 1.60 |
| Hg3 | 1 | 0.839 0.172 0.391 | 20 | 18.897 | +1.103 | 17.00 | 1.60 |
| Pb | 1 | 0.851 0.170 0.061 | 16 | 14.575 | +1.425 | 18.26 | 1.63 |
| O1 | 1 | 0.050 0.963 0.129 | 6 | 7.176 | -1.176 | 11.27 | 1.39 |
| O2 | 1 | 0.753 0.630 0.699 | 6 | 7.229 | -1.229 | 12.05 | 1.42 |
| O3 | 1 | 0.662 0.828 0.942 | 6 | 7.229 | -1.229 | 11.64 | 1.41 |
| O4 | 1 | 0.328 0.672 0.061 | 6 | 7.287 | -1.287 | 12.38 | 1.43 |
| O5 | 1 | 0.219 0.360 0.622 | 6 | 7.240 | -1.240 | 11.98 | 1.42 |
| O6 | 1 | 0.966 0.482 0.825 | 6 | 7.287 | -1.287 | 12.18 | 1.43 |
| O7 | 1 | 0.661 0.334 0.943 | 6 | 7.246 | -1.246 | 11.29 | 1.39 |
| O8 | 1 | 0.459 0.978 0.493 | 6 | 7.277 | -1.277 | 12.06 | 1.42 |
| O9 | 1 | 0.350 0.177 0.721 | 6 | 7.291 | -1.291 | 12.25 | 1.43 |
| O10 | 1 | 0.998 0.988 0.822 | 6 | 7.263 | -1.263 | 12.28 | 1.43 |
| O11 | 1 | 0.872 0.684 0.392 | 6 | 7.274 | -1.274 | 12.02 | 1.42 |
| O12 | 1 | 0.634 0.817 0.606 | 6 | 7.265 | -1.265 | 12.06 | 1.42 |
| O13 | 1 | 0.274 0.701 0.762 | 6 | 7.174 | -1.174 | 11.46 | 1.40 |
| O14 | 1 | 0.102 0.303 0.270 | 6 | 7.233 | -1.233 | 11.59 | 1.40 |
| O15 | 1 | 0.067 0.528 0.511 | 6 | 7.216 | -1.216 | 11.66 | 1.41 |
| O16 | 1 | 0.696 0.299 0.576 | 6 | 7.199 | -1.199 | 11.91 | 1.42 |
| O17 | 1 | 0.570 0.033 0.190 | 6 | 7.223 | -1.223 | 11.98 | 1.42 |
| O18 | 1 | 0.260 0.139 0.379 | 6 | 7.211 | -1.211 | 11.60 | 1.40 |
| O19 | 1 | 0.981 0.012 0.520 | 6 | 7.256 | -1.256 | 11.89 | 1.42 |
| O20 | 1 | 0.810 0.653 0.057 | 6 | 7.260 | -1.260 | 11.53 | 1.40 |
| O21 | 1 | 0.693 0.842 0.278 | 6 | 7.265 | -1.265 | 12.13 | 1.43 |
| O22 | 1 | 0.347 0.651 0.367 | 6 | 7.251 | -1.251 | 11.80 | 1.41 |
| O23 | 1 | 0.165 0.333 0.940 | 6 | 7.299 | -1.299 | 12.06 | 1.42 |
| O24 | 1 | 0.983 0.486 0.163 | 6 | 7.301 | -1.301 | 12.14 | 1.43 |
| O25 | 1 | 0.627 0.364 0.312 | 6 | 7.190 | -1.190 | 11.83 | 1.41 |
| O26 | 1 | 0.514 0.009 0.826 | 6 | 7.245 | -1.245 | 11.55 | 1.40 |
| O27 | 1 | 0.353 0.184 0.064 | 6 | 7.266 | -1.266 | 11.98 | 1.42 |

For an error bar the charges were found again in r²SCAN with lighter settings: 500 eV, a 2×2×1 mesh, a grid of 72×120×144 points and no rVV10.

```
* Integrated atomic properties
# Integrable properties 1 to 4
# Id   cp   ncp   Name  Z   mult     Volume            Pop             Lap          electrons
  1    1    1      O    8   --   7.60708025E+01  9.11877185E+00 -4.20410934E+00  7.17710404E+00
  2    2    2      O    8   --   8.14085893E+01  9.19419464E+00 -5.54449615E-01  7.23059958E+00
  3    3    3      O    8   --   7.84365715E+01  9.17684359E+00  3.74421364E+00  7.22915826E+00
  4    4    4      O    8   --   8.35597333E+01  9.26362260E+00  7.46045313E-01  7.28735886E+00
  5    5    5      O    8   --   8.08370606E+01  9.19435353E+00 -4.28298461E+00  7.23977940E+00
  6    6    6      O    8   --   8.19923216E+01  9.28138050E+00  1.31031315E+01  7.28795370E+00
  7    7    7      O    8   --   7.62141750E+01  9.22100322E+00  3.38230900E+00  7.24522938E+00
  8    8    8      O    8   --   8.13460073E+01  9.27844272E+00 -2.24525416E+00  7.27595539E+00
  9    9    9      O    8   --   8.24213397E+01  9.30197267E+00  6.84071958E+00  7.29089588E+00
  10   10   10     O    8   --   8.28761402E+01  9.22278339E+00  5.17497611E+00  7.26208977E+00
  11   11   11     O    8   --   8.10709647E+01  9.23714578E+00  4.69320523E-01  7.27329096E+00
  12   12   12     O    8   --   8.11914818E+01  9.26168484E+00  1.12483096E+00  7.26600082E+00
  13   13   13     O    8   --   7.73548908E+01  9.13142363E+00  4.37521117E-01  7.17445824E+00
  14   14   14     O    8   --   7.82072253E+01  9.19617442E+00  2.27336160E-02  7.23335087E+00
  15   15   15     O    8   --   7.85596361E+01  9.17213990E+00  4.67632221E+00  7.21782993E+00
  16   16   16     O    8   --   8.04266925E+01  9.39404381E+00 -4.66682512E+00  7.20006305E+00
  17   17   17     O    8   --   8.08813659E+01  9.21412390E+00 -7.68060589E-01  7.22320019E+00
  18   18   18     O    8   --   7.81865915E+01  9.17524517E+00  1.25523619E+00  7.21268955E+00
  19   19   19     O    8   --   8.02756301E+01  9.21809392E+00  2.72074023E+00  7.25627440E+00
  20   20   20     O    8   --   7.77167284E+01  9.28188944E+00 -8.39535640E+00  7.25821529E+00
  21   21   21     O    8   --   8.15978142E+01  9.51994680E+00  1.36574869E+01  7.26472122E+00
  22   22   22     O    8   --   7.96736878E+01  9.38217009E+00  1.33537747E+00  7.25100439E+00
  23   23   23     O    8   --   8.13884869E+01  9.31597163E+00  5.22657100E+00  7.30004425E+00
  24   24   24     O    8   --   8.17293324E+01  9.25251863E+00  1.07438763E+01  7.30240181E+00
  25   25   25     O    8   --   7.98345674E+01  9.24707439E+00  2.70203645E+00  7.18964450E+00
  26   26   26     O    8   --   7.78869220E+01  9.51129267E+00 -3.54828034E+00  7.24287237E+00
  27   27   27     O    8   --   8.07820792E+01  9.26688247E+00 -2.21331638E-01  7.26868019E+00
  28   28   28     Ti   22  --   4.65246221E+01  2.18996204E+01 -1.00653525E+01  9.66424615E+00
  29   29   29     Ti   22  --   4.63385472E+01  2.25198570E+01 -1.26323602E+01  9.67030402E+00
  30   30   30     Ti   22  --   4.58962929E+01  1.87094733E+01  5.09261773E+00  9.67770688E+00
  31   31   31     Ti   22  --   4.64904770E+01  1.96189879E+01 -3.58110407E+00  9.68568187E+00
  32   32   32     Ti   22  --   4.66393497E+01  1.86060931E+01 -5.54782193E-01  9.67206927E+00
  33   33   33     Ti   22  --   4.65151695E+01  2.51955974E+01 -3.41446593E+01  9.67402105E+00
  34   34   34     Ti   22  --   4.56886895E+01  2.37339593E+01 -1.93799269E+01  9.68175272E+00
  35   35   35     Ti   22  --   4.60491606E+01  1.97451857E+01  8.08612526E-01  9.68893752E+00
  36   36   36     Ti   22  --   4.68296454E+01  1.93974095E+01  7.46945739E-01  9.68517681E+00
  37   37   37     Sr   38  --   1.02206453E+02  3.66162391E+01 -3.61005686E+00  8.38501335E+00
  38   38   38     Sr   38  --   1.02130653E+02  3.48344232E+01  5.36415778E+00  8.38850162E+00
  39   39   39     Sr   38  --   1.01604629E+02  3.48717437E+01  3.17575602E+00  8.38722217E+00
  40   40   40     Sr   38  --   1.02008987E+02  3.49461529E+01  3.50729192E-01  8.38654676E+00
  41   41   41     Sr   38  --   1.02166946E+02  3.82412992E+01 -2.45496510E+00  8.38789761E+00
  42   42   42     Hg   80  --   1.18024699E+02  7.82298516E+01  9.13693128E+00  1.89409635E+01
  43   43   43     Hg   80  --   1.14919438E+02  7.19645062E+01  3.79375861E+00  1.88975363E+01
  44   44   44     Hg   80  --   1.14804049E+02  7.19973791E+01  1.82233875E+00  1.88953716E+01
  45   45   45     Pb   82  --   1.23266861E+02  7.43836582E+01  7.65456331E+00  1.45701867E+01
------------------------------------------------------------------------------------------------
  Sum                            3.56003151E+03  9.15542627E+02 -9.72821823E-12  3.96000002E+02
```

critic2 took 4.3 s, reading the grids included, with 16 threads (AMD EPYC).

Then they were found with those settings in the hybrid HSE06.

```
       N       E                     dE             d eps       ncg     rms          rms(c)
DAV:   1    -0.457347331633E+03   -0.45735E+03   -0.99325E+00  3128   0.272E+01    0.746E+00
DAV:   2    -0.457257096130E+03    0.90236E-01   -0.81035E-01  3612   0.683E+00    0.876E+00
DAV:   3    -0.457132564768E+03    0.12453E+00   -0.25026E-01  3324   0.411E+00    0.869E+00
DAV:   4    -0.457115554235E+03    0.17011E-01   -0.88863E-02  3432   0.237E+00    0.748E+00
DAV:   5    -0.457108917209E+03    0.66370E-02   -0.25028E-02  2764   0.115E+00    0.589E+00
DAV:   6    -0.457105942376E+03    0.29748E-02   -0.10127E-02  2476   0.643E-01    0.452E+00
DAV:   7    -0.457105109062E+03    0.83331E-03   -0.27976E-03  1524   0.400E-01    0.341E+00
DAV:   8    -0.457104748045E+03    0.36102E-03   -0.16266E-03  1376   0.326E-01    0.257E+00
DAV:   9    -0.457104602381E+03    0.14566E-03   -0.94164E-04  1256   0.304E-01    0.193E+00
DAV:  10    -0.457104571932E+03    0.30449E-04   -0.81115E-04  1240   0.260E-01    0.146E+00
DAV:  11    -0.457104596050E+03   -0.24118E-04   -0.70703E-04  1192   0.259E-01    0.110E+00
DAV:  12    -0.457104633979E+03   -0.37930E-04   -0.54382E-04  1144   0.219E-01    0.833E-01
DAV:  13    -0.457104670393E+03   -0.36414E-04   -0.42067E-04  1108   0.214E-01    0.632E-01
DAV:  14    -0.457104703319E+03   -0.32926E-04   -0.33670E-04  1080   0.171E-01
   1 F= -.45710470E+03 E0= -.45710470E+03  d E =-.701224E-41
```

```
* Integrated atomic properties
# Integrable properties 1 to 4
# Id   cp   ncp   Name  Z   mult     Volume            Pop             Lap          electrons
  1    1    1      O    8   --   7.65988617E+01  9.15516633E+00 -3.58106181E+00  7.21310060E+00
  2    2    2      O    8   --   8.19040548E+01  9.23066717E+00 -8.45662010E-01  7.26676703E+00
  3    3    3      O    8   --   7.90913220E+01  9.21622221E+00  3.08389715E+00  7.26822829E+00
  4    4    4      O    8   --   8.40003771E+01  9.29650509E+00  3.08896367E-01  7.31992572E+00
  5    5    5      O    8   --   8.13511394E+01  9.23174623E+00 -4.88552917E+00  7.27693437E+00
  6    6    6      O    8   --   8.23795249E+01  9.31366159E+00  1.32877333E+01  7.31995261E+00
  7    7    7      O    8   --   7.65917528E+01  9.25336634E+00  2.75855091E+00  7.27724118E+00
  8    8    8      O    8   --   8.17303050E+01  9.31108779E+00 -2.76486130E+00  7.30831788E+00
  9    9    9      O    8   --   8.27108414E+01  9.33150029E+00  5.74899517E+00  7.32020672E+00
  10   10   10     O    8   --   8.34351449E+01  9.25762431E+00  4.99437202E+00  7.29664530E+00
  11   11   11     O    8   --   8.14616732E+01  9.26994463E+00  3.64796901E-01  7.30583139E+00
  12   12   12     O    8   --   8.16091992E+01  9.29554852E+00  1.37982661E+00  7.29956869E+00
  13   13   13     O    8   --   7.77765843E+01  9.16576063E+00  6.48820496E-01  7.20845787E+00
  14   14   14     O    8   --   7.88566090E+01  9.23488392E+00 -1.28882109E-03  7.27172207E+00
  15   15   15     O    8   --   7.91516950E+01  9.21150769E+00  5.25916936E+00  7.25692368E+00
  16   16   16     O    8   --   8.09532721E+01  9.43049139E+00 -4.39703432E+00  7.23635311E+00
  17   17   17     O    8   --   8.15946254E+01  9.25415623E+00 -7.40215754E-02  7.26295131E+00
  18   18   18     O    8   --   7.87403943E+01  9.21370825E+00  1.82119008E+00  7.25087205E+00
  19   19   19     O    8   --   8.06633203E+01  9.25151327E+00  1.82635554E+00  7.28941261E+00
  20   20   20     O    8   --   7.80806202E+01  9.31443028E+00 -1.08940050E+01  7.29049878E+00
  21   21   21     O    8   --   8.20253956E+01  9.55378598E+00  1.34550287E+01  7.29844860E+00
  22   22   22     O    8   --   8.00375367E+01  9.41455451E+00  1.55467318E+00  7.28324804E+00
  23   23   23     O    8   --   8.18284561E+01  9.34777805E+00  5.96478444E+00  7.33149697E+00
  24   24   24     O    8   --   8.21776477E+01  9.28419421E+00  1.19005332E+01  7.33371131E+00
  25   25   25     O    8   --   8.04261473E+01  9.28389917E+00  2.15227205E+00  7.22627288E+00
  26   26   26     O    8   --   7.84030638E+01  9.54692613E+00 -3.34260766E+00  7.27833683E+00
  27   27   27     O    8   --   8.14830427E+01  9.30457935E+00  4.83704381E-02  7.30605798E+00
  28   28   28     Ti   22  --   4.60072018E+01  2.18202556E+01 -1.02701217E+01  9.58497250E+00
  29   29   29     Ti   22  --   4.58439219E+01  2.24417886E+01 -1.17564446E+01  9.59220187E+00
  30   30   30     Ti   22  --   4.54242588E+01  1.86318128E+01  4.83650926E+00  9.60028871E+00
  31   31   31     Ti   22  --   4.60010457E+01  1.95415816E+01 -3.80367497E+00  9.60852738E+00
  32   32   32     Ti   22  --   4.61241030E+01  1.85267107E+01 -7.87784180E-01  9.59304750E+00
  33   33   33     Ti   22  --   4.60085786E+01  2.51167603E+01 -3.31953792E+01  9.59490157E+00
  34   34   34     Ti   22  --   4.52146994E+01  2.36559979E+01 -2.02254144E+01  9.60354837E+00
  35   35   35     Ti   22  --   4.55704033E+01  1.96675437E+01  6.40083221E-01  9.61146427E+00
  36   36   36     Ti   22  --   4.63240683E+01  1.93187806E+01  1.12829031E+00  9.60681467E+00
  37   37   37     Sr   38  --   1.01801709E+02  3.66075804E+01 -2.46508510E+00  8.37658786E+00
  38   38   38     Sr   38  --   1.01724591E+02  3.48250719E+01  5.03257144E+00  8.37945761E+00
  39   39   39     Sr   38  --   1.01199573E+02  3.48628812E+01  3.74853907E+00  8.37867746E+00
  40   40   40     Sr   38  --   1.01602046E+02  3.49373707E+01  6.62497119E-01  8.37805239E+00
  41   41   41     Sr   38  --   1.01765503E+02  3.82318932E+01 -3.58857908E+00  8.37879969E+00
  42   42   42     Hg   80  --   1.16483024E+02  7.81806222E+01  1.21340936E+01  1.88928167E+01
  43   43   43     Hg   80  --   1.13367010E+02  7.19118809E+01  3.60099145E+00  1.88459431E+01
  44   44   44     Hg   80  --   1.13246976E+02  7.19446208E+01  3.42843486E+00  1.88436187E+01
  45   45   45     Pb   82  --   1.21260187E+02  7.43459199E+01  5.10827866E+00  1.45327979E+01
------------------------------------------------------------------------------------------------
  Sum                            3.56003151E+03  9.15544283E+02  6.48370246E-14  3.96000002E+02
```

The error bar is the root of the sum of the squares of the two changes in each element's mean. It covers the settings and the choice between these two functionals, and not the choice of how to divide space.

| Element | First run (e) | Lighter settings (e) | HSE06 (e) | ± |
| --- | --- | --- | --- | --- |
| Sr | +1.612 | +1.613 | +1.622 | 0.009 |
| Ti | +2.323 | +2.322 | +2.400 | 0.078 |
| Hg | +1.087 | +1.089 | +1.139 | 0.051 |
| Pb | +1.425 | +1.430 | +1.467 | 0.038 |
| O | -1.246 | -1.247 | -1.281 | 0.035 |

Hirshfeld's rule divides space otherwise. It shares the density at each point among the atoms in proportion to their free, neutral densities, and usually gives smaller charges. Here it was applied to the smooth valence density of the first run.

```
* Integrated atomic properties
# Integrable properties 1 to 4
# Id   cp   ncp   Name  Z   mult     Volume            Pop             Lap          electrons
  1    1    1      O    8   --   5.03971160E+01  8.31702909E+00 -2.40423935E+00  6.31895455E+00
  2    2    2      O    8   --   5.17584413E+01  8.32916273E+00 -2.47798016E+00  6.33295631E+00
  3    3    3      O    8   --   5.12437945E+01  8.35377172E+00 -2.40655951E+00  6.36049669E+00
  4    4    4      O    8   --   5.20589207E+01  8.35726552E+00 -2.63700489E+00  6.33624733E+00
  5    5    5      O    8   --   5.18005404E+01  8.34134482E+00 -2.46493204E+00  6.34992518E+00
  6    6    6      O    8   --   5.14881159E+01  8.32273798E+00 -2.59805962E+00  6.34733463E+00
  7    7    7      O    8   --   4.94481660E+01  8.35079201E+00 -2.58128521E+00  6.32810774E+00
  8    8    8      O    8   --   5.12621459E+01  8.34572772E+00 -2.59779102E+00  6.34525987E+00
  9    9    9      O    8   --   5.12063032E+01  8.32861072E+00 -2.69266680E+00  6.32620371E+00
  10   10   10     O    8   --   5.22589318E+01  8.36735562E+00 -2.55687360E+00  6.34265776E+00
  11   11   11     O    8   --   5.12827488E+01  8.32605626E+00 -2.59456033E+00  6.34394096E+00
  12   12   12     O    8   --   5.11660776E+01  8.32579445E+00 -2.57826524E+00  6.33424732E+00
  13   13   13     O    8   --   5.06621327E+01  8.42229798E+00 -2.44128854E+00  6.30762728E+00
  14   14   14     O    8   --   5.05785677E+01  8.33599660E+00 -2.44709803E+00  6.34605791E+00
  15   15   15     O    8   --   5.14169950E+01  8.36645751E+00 -2.36513519E+00  6.35787078E+00
  16   16   16     O    8   --   5.15914909E+01  8.30080746E+00 -2.44513969E+00  6.31797896E+00
  17   17   17     O    8   --   5.18539495E+01  8.30525265E+00 -2.43270050E+00  6.33850138E+00
  18   18   18     O    8   --   5.12063747E+01  8.40832979E+00 -2.35973328E+00  6.35692405E+00
  19   19   19     O    8   --   5.10610374E+01  8.30356306E+00 -2.57524367E+00  6.33653425E+00
  20   20   20     O    8   --   5.00489344E+01  8.36499754E+00 -2.56828227E+00  6.34252832E+00
  21   21   21     O    8   --   5.15159986E+01  8.32164913E+00 -2.57429423E+00  6.33572281E+00
  22   22   22     O    8   --   5.08756695E+01  8.35521767E+00 -2.56975950E+00  6.33832498E+00
  23   23   23     O    8   --   5.07713492E+01  8.37065824E+00 -2.66114667E+00  6.33622492E+00
  24   24   24     O    8   --   5.08811365E+01  8.30292537E+00 -2.67185645E+00  6.33399687E+00
  25   25   25     O    8   --   5.19421438E+01  8.33228314E+00 -2.38434134E+00  6.33080329E+00
  26   26   26     O    8   --   5.04624365E+01  8.33814510E+00 -2.49199381E+00  6.34776997E+00
  27   27   27     O    8   --   5.15743882E+01  8.33318307E+00 -2.49175072E+00  6.35675432E+00
  28   28   28     Ti   22  --   1.03915751E+02  2.24272056E+01  4.92973890E+00  1.14892968E+01
  29   29   29     Ti   22  --   1.03050173E+02  2.09321005E+01  4.84310043E+00  1.14752718E+01
  30   30   30     Ti   22  --   1.01674795E+02  2.19155023E+01  4.68509453E+00  1.14673674E+01
  31   31   31     Ti   22  --   1.02654836E+02  2.06808132E+01  4.88455195E+00  1.14954458E+01
  32   32   32     Ti   22  --   1.03388832E+02  2.17680490E+01  5.06208691E+00  1.15157900E+01
  33   33   33     Ti   22  --   1.02436245E+02  2.10004770E+01  4.88536232E+00  1.14883123E+01
  34   34   34     Ti   22  --   1.00232320E+02  2.34384969E+01  4.55549890E+00  1.14649651E+01
  35   35   35     Ti   22  --   1.00845812E+02  2.55714493E+01  4.52291830E+00  1.14760629E+01
  36   36   36     Ti   22  --   1.03112218E+02  2.09751419E+01  4.87235576E+00  1.14912593E+01
  37   37   37     Sr   38  --   1.45039946E+02  3.76828015E+01  4.19325620E+00  9.65351125E+00
  38   38   38     Sr   38  --   1.43845819E+02  3.77050336E+01  4.08492448E+00  9.63537484E+00
  39   39   39     Sr   38  --   1.44343803E+02  3.61514650E+01  4.20214469E+00  9.66057683E+00
  40   40   40     Sr   38  --   1.44795218E+02  4.28572015E+01  4.18799858E+00  9.65752697E+00
  41   41   41     Sr   38  --   1.43956025E+02  4.17945873E+01  4.12965799E+00  9.64659017E+00
  42   42   42     Hg   80  --   1.28030977E+02  7.35461425E+01  4.61533514E-01  1.92862074E+01
  43   43   43     Hg   80  --   1.27774494E+02  7.39350171E+01  5.90829943E-01  1.92797688E+01
  44   44   44     Hg   80  --   1.27935674E+02  7.61184089E+01  6.46035181E-01  1.92891894E+01
  45   45   45     Pb   82  --   1.51184663E+02  7.90535844E+01  2.33289307E+00  1.53775283E+01
------------------------------------------------------------------------------------------------
  Sum                            3.56003151E+03  9.22780890E+02  1.03487396E-09  3.95999998E+02
```

critic2 took 17.0 s, reading the grids included, with 16 threads (Intel(R) Xeon(R) Processor).

| Element | Valence | Mean N | Hirshfeld charge (e) | Bader charge (e) |
| --- | --- | --- | --- | --- |
| Sr | 10 | 9.651 | +0.349 | +1.612 |
| Ti | 12 | 11.485 | +0.515 | +2.323 |
| Hg | 20 | 19.285 | +0.715 | +1.087 |
| Pb | 16 | 15.377 | +0.623 | +1.425 |
| O | 6 | 6.339 | -0.339 | -1.246 |

The nominal charges are oxidation states that were assumed with the composition, and not calculated, so they need not be this structure's. Against them the mean Bader charges are Sr +1.61 for +2 (81%), Ti +2.32 for +4 (58%), Hg +1.09 for +2 (54%), Pb +1.42 for +2 (71%) and O -1.25 for -2 (62%).

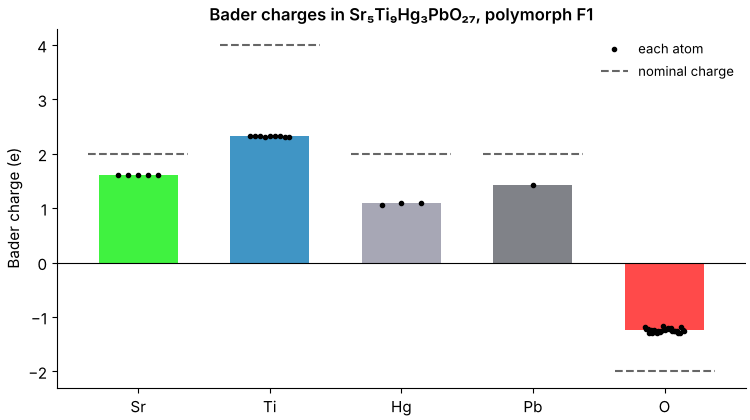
Ordering F1-45 (P1). The Bader charge of each atom (dots) and each element's mean (bars), with the assumed nominal charges (dashed).

Neighbours are pairs with no third atom in the sphere that they span, and within 1.2 times either atom's nearest distance, with each distance scaled by the two covalent radii. A contact with under a fifth of the density of the densest one between the same elements is left out, as is one whose line dips twice. Along each pair's straight line the density of all electrons was interpolated, and its least value found. That lies close to the bond critical point of an unbent bond. It is low where closed shells touch, and higher where electrons are shared. Its place divides the distance into two radii.

| Pair | Distance (Å) | In the cell | Least density (e/Å³) | First radius (Å) | Second radius (Å) |
| --- | --- | --- | --- | --- | --- |
| Ti8–O7 | 1.849 | 1 | 0.936 | 0.94 | 0.91 |
| Ti4–O22 | 1.860 | 1 | 0.917 | 0.95 | 0.91 |
| Ti9–O10 | 1.881 | 1 | 0.869 | 0.96 | 0.92 |
| Ti2–O9 | 1.884 | 1 | 0.857 | 0.96 | 0.92 |
| Ti3–O19 | 1.891 | 1 | 0.837 | 0.96 | 0.93 |
| Ti5–O18 | 1.893 | 1 | 0.845 | 0.95 | 0.95 |
| Ti4–O11 | 1.900 | 1 | 0.822 | 0.95 | 0.95 |
| Ti8–O26 | 1.903 | 1 | 0.805 | 0.95 | 0.95 |
| Ti5–O25 | 1.907 | 1 | 0.821 | 0.95 | 0.95 |
| Ti6–O21 | 1.909 | 1 | 0.802 | 0.95 | 0.95 |
| Ti9–O3 | 1.910 | 1 | 0.798 | 0.95 | 0.95 |
| Ti7–O20 | 1.911 | 1 | 0.789 | 0.96 | 0.96 |
| Ti3–O8 | 1.913 | 1 | 0.792 | 0.96 | 0.96 |
| Ti6–O20 | 1.917 | 1 | 0.788 | 0.96 | 0.96 |
| Ti9–O26 | 1.919 | 1 | 0.781 | 0.96 | 0.96 |
| Ti8–O27 | 1.928 | 1 | 0.761 | 0.96 | 0.96 |
| Ti1–O6 | 1.934 | 1 | 0.751 | 0.97 | 0.97 |
| Ti3–O12 | 1.935 | 1 | 0.747 | 0.97 | 0.97 |
| Ti1–O13 | 1.936 | 1 | 0.763 | 0.97 | 0.97 |
| Ti4–O15 | 1.936 | 1 | 0.744 | 0.97 | 0.97 |
| Ti7–O23 | 1.941 | 1 | 0.734 | 0.97 | 0.97 |
| Ti1–O15 | 1.942 | 1 | 0.735 | 0.97 | 0.97 |
| Ti2–O5 | 1.946 | 1 | 0.725 | 0.97 | 0.97 |
| Ti7–O4 | 1.946 | 1 | 0.721 | 0.97 | 0.97 |
| Ti6–O3 | 1.953 | 1 | 0.712 | 0.98 | 0.98 |
| Ti8–O23 | 1.960 | 1 | 0.699 | 0.98 | 0.98 |
| Ti7–O24 | 1.964 | 1 | 0.695 | 0.98 | 0.98 |
| Ti1–O5 | 1.966 | 1 | 0.695 | 0.98 | 0.98 |
| Ti5–O14 | 1.974 | 1 | 0.685 | 0.99 | 0.99 |
| Ti7–O6 | 1.975 | 1 | 0.675 | 0.99 | 0.99 |
| Ti2–O8 | 1.977 | 1 | 0.672 | 0.99 | 0.99 |
| Ti9–O12 | 1.978 | 1 | 0.669 | 0.99 | 0.99 |
| Ti4–O24 | 1.979 | 1 | 0.666 | 0.99 | 0.99 |
| Ti7–O7 | 1.984 | 1 | 0.652 | 0.99 | 0.99 |
| Ti3–O11 | 1.986 | 1 | 0.651 | 0.99 | 0.99 |
| Ti2–O16 | 1.988 | 1 | 0.660 | 0.99 | 0.99 |
| Ti3–O21 | 1.988 | 1 | 0.650 | 0.99 | 0.99 |
| Ti2–O18 | 1.994 | 1 | 0.638 | 1.00 | 1.00 |
| Ti2–O19 | 1.998 | 1 | 0.635 | 1.00 | 1.00 |
| Ti6–O17 | 1.998 | 1 | 0.638 | 1.00 | 1.00 |
| Ti5–O17 | 2.002 | 1 | 0.633 | 1.00 | 1.00 |
| Ti1–O2 | 2.003 | 1 | 0.633 | 1.00 | 1.00 |
| Ti4–O14 | 2.003 | 1 | 0.627 | 1.00 | 1.00 |
| Ti5–O27 | 2.005 | 1 | 0.625 | 1.00 | 1.00 |
| Ti9–O2 | 2.011 | 1 | 0.619 | 1.01 | 1.01 |
| Ti6–O1 | 2.012 | 1 | 0.627 | 1.01 | 1.01 |
| Ti6–O4 | 2.020 | 1 | 0.604 | 1.01 | 1.01 |
| Ti3–O22 | 2.036 | 1 | 0.570 | 1.02 | 1.02 |
| Ti8–O9 | 2.036 | 1 | 0.575 | 1.02 | 1.02 |
| Ti1–O16 | 2.041 | 1 | 0.576 | 1.02 | 1.02 |
| Ti5–O1 | 2.066 | 1 | 0.542 | 1.03 | 1.03 |
| Ti8–O10 | 2.104 | 1 | 0.481 | 1.05 | 1.05 |
| Ti4–O25 | 2.146 | 1 | 0.435 | 1.05 | 1.09 |
| Ti9–O13 | 2.146 | 1 | 0.438 | 1.05 | 1.09 |
| Hg1–O1 | 2.160 | 1 | 0.619 | 1.14 | 1.02 |
| Hg1–O13 | 2.167 | 1 | 0.608 | 1.15 | 1.02 |
| Hg3–O16 | 2.248 | 1 | 0.497 | 1.19 | 1.06 |
| Hg2–O25 | 2.282 | 1 | 0.460 | 1.21 | 1.07 |
| Hg2–O2 | 2.306 | 1 | 0.439 | 1.22 | 1.08 |
| Hg3–O17 | 2.397 | 1 | 0.361 | 1.27 | 1.13 |
| Hg3–O18 | 2.414 | 1 | 0.343 | 1.28 | 1.13 |
| Hg3–O14 | 2.467 | 1 | 0.307 | 1.31 | 1.16 |
| Hg2–O15 | 2.468 | 1 | 0.307 | 1.31 | 1.16 |
| Hg2–O5 | 2.576 | 1 | 0.245 | 1.37 | 1.21 |
| Hg2–O12 | 2.580 | 1 | 0.241 | 1.37 | 1.21 |
| Pb–O14 | 2.424 | 1 | 0.356 | 1.28 | 1.14 |
| Pb–O24 | 2.611 | 1 | 0.241 | 1.38 | 1.23 |
| Pb–O17 | 2.615 | 1 | 0.240 | 1.39 | 1.23 |
| Pb–O27 | 2.717 | 1 | 0.196 | 1.44 | 1.28 |
| Pb–O27 | 2.770 | 1 | 0.180 | 1.47 | 1.30 |
| Pb–O23 | 2.774 | 1 | 0.178 | 1.47 | 1.30 |
| Sr5–O22 | 2.479 | 1 | 0.258 | 1.29 | 1.19 |
| Sr2–O19 | 2.512 | 1 | 0.241 | 1.31 | 1.21 |
| Sr4–O18 | 2.553 | 1 | 0.219 | 1.33 | 1.23 |
| Sr1–O5 | 2.559 | 1 | 0.218 | 1.33 | 1.23 |
| Sr3–O10 | 2.561 | 1 | 0.215 | 1.33 | 1.23 |
| Sr4–O8 | 2.571 | 1 | 0.210 | 1.34 | 1.23 |
| Sr2–O6 | 2.577 | 1 | 0.210 | 1.34 | 1.24 |
| Sr5–O20 | 2.577 | 1 | 0.209 | 1.34 | 1.24 |
| Sr3–O15 | 2.583 | 1 | 0.206 | 1.34 | 1.24 |
| Sr1–O2 | 2.591 | 1 | 0.203 | 1.35 | 1.24 |
| Sr3–O8 | 2.595 | 1 | 0.201 | 1.35 | 1.25 |
| Sr2–O26 | 2.606 | 1 | 0.196 | 1.36 | 1.25 |
| Sr4–O11 | 2.613 | 1 | 0.194 | 1.36 | 1.25 |
| Sr3–O12 | 2.615 | 1 | 0.191 | 1.36 | 1.26 |
| Sr4–O4 | 2.620 | 1 | 0.190 | 1.36 | 1.26 |
| Sr5–O27 | 2.622 | 1 | 0.191 | 1.36 | 1.26 |
| Sr5–O24 | 2.631 | 1 | 0.186 | 1.37 | 1.26 |
| Sr1–O6 | 2.647 | 1 | 0.178 | 1.38 | 1.27 |
| Sr3–O11 | 2.655 | 1 | 0.178 | 1.38 | 1.27 |
| Sr4–O21 | 2.657 | 1 | 0.175 | 1.38 | 1.28 |
| Sr1–O20 | 2.659 | 1 | 0.174 | 1.38 | 1.28 |
| Sr1–O3 | 2.667 | 1 | 0.170 | 1.39 | 1.28 |
| Sr2–O23 | 2.668 | 1 | 0.171 | 1.39 | 1.28 |
| Sr2–O9 | 2.680 | 1 | 0.167 | 1.39 | 1.29 |
| Sr2–O7 | 2.685 | 1 | 0.165 | 1.40 | 1.29 |
| Sr4–O1 | 2.685 | 1 | 0.166 | 1.40 | 1.29 |
| Sr5–O25 | 2.692 | 1 | 0.162 | 1.40 | 1.29 |
| Sr3–O13 | 2.696 | 1 | 0.161 | 1.40 | 1.29 |
| Sr5–O7 | 2.698 | 1 | 0.161 | 1.40 | 1.30 |
| Sr3–O26 | 2.699 | 1 | 0.158 | 1.40 | 1.30 |
| Sr1–O23 | 2.701 | 1 | 0.161 | 1.40 | 1.30 |
| Sr1–O4 | 2.716 | 1 | 0.156 | 1.39 | 1.33 |
| Sr1–O9 | 2.720 | 1 | 0.153 | 1.41 | 1.31 |
| Sr2–O16 | 2.730 | 1 | 0.150 | 1.42 | 1.31 |
| Sr1–O7 | 2.735 | 1 | 0.146 | 1.42 | 1.31 |
| Sr4–O22 | 2.743 | 1 | 0.146 | 1.43 | 1.32 |
| Sr3–O19 | 2.747 | 1 | 0.144 | 1.43 | 1.32 |
| Sr2–O10 | 2.761 | 1 | 0.140 | 1.44 | 1.33 |
| Sr5–O4 | 2.803 | 1 | 0.129 | 1.43 | 1.37 |
| Sr2–O9 | 2.806 | 1 | 0.127 | 1.43 | 1.37 |
| Sr3–O9 | 2.808 | 1 | 0.127 | 1.43 | 1.38 |
| Sr5–O21 | 2.817 | 1 | 0.124 | 1.44 | 1.38 |
| Sr4–O20 | 2.820 | 1 | 0.124 | 1.44 | 1.38 |
| Sr4–O21 | 2.827 | 1 | 0.122 | 1.44 | 1.39 |
| Sr5–O23 | 2.828 | 1 | 0.123 | 1.44 | 1.39 |
| Sr5–O11 | 2.850 | 1 | 0.115 | 1.45 | 1.40 |
| Sr1–O6 | 2.851 | 1 | 0.117 | 1.45 | 1.40 |
| Sr5–O24 | 2.857 | 1 | 0.116 | 1.46 | 1.40 |
| Sr4–O24 | 2.877 | 1 | 0.112 | 1.47 | 1.41 |
| Sr3–O12 | 2.879 | 1 | 0.111 | 1.47 | 1.41 |
| Sr2–O12 | 2.933 | 1 | 0.100 | 1.50 | 1.44 |
| Sr4–O17 | 2.935 | 1 | 0.097 | 1.50 | 1.44 |
| Sr2–O8 | 2.967 | 1 | 0.093 | 1.51 | 1.45 |
| Sr2–O5 | 2.975 | 1 | 0.090 | 1.52 | 1.46 |
| Sr4–O19 | 3.001 | 1 | 0.085 | 1.53 | 1.47 |
| Sr3–O22 | 3.025 | 1 | 0.083 | 1.54 | 1.48 |
| Sr3–O2 | 3.025 | 1 | 0.083 | 1.54 | 1.48 |
| Ti9–Pb | 3.358 | 1 | 0.090 | 1.58 | 1.78 |
| Sr1–Ti7 | 3.291 | 1 | 0.081 | 1.65 | 1.65 |
| Ti8–Hg1 | 3.393 | 1 | 0.079 | 1.59 | 1.80 |

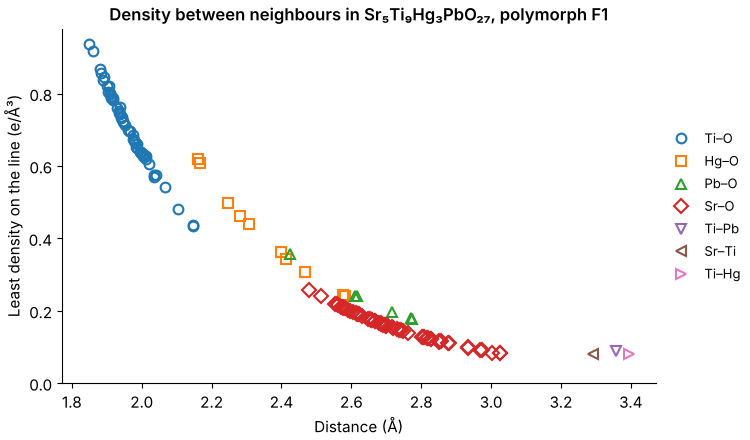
Ordering F1-45 (P1). The least electron density on the straight line between each pair of neighbours, against their distance.

This is the density in e/Å³ along the densest contact of each pair of elements, against the share of the way from the first atom to the second.

| Share | Ti–O, 1.85 Å | Hg–O, 2.16 Å | Pb–O, 2.42 Å | Sr–O, 2.48 Å | Ti–Pb, 3.36 Å | Sr–Ti, 3.29 Å | Ti–Hg, 3.39 Å |
| --- | --- | --- | --- | --- | --- | --- | --- |
| 0.15 | 16 | 56.3 | 34.9 | 17.5 | 5.82 | 5.21 | 5.63 |
| 0.20 | 9.98 | 20.1 | 15.3 | 5.12 | 2.1 | 2.59 | 2 |
| 0.25 | 7.22 | 10.5 | 7.16 | 2.96 | 0.677 | 1.32 | 0.634 |
| 0.30 | 4.54 | 5.34 | 3.27 | 1.84 | 0.256 | 0.608 | 0.235 |
| 0.35 | 2.67 | 2.69 | 1.57 | 1.07 | 0.141 | 0.272 | 0.127 |
| 0.40 | 1.61 | 1.43 | 0.83 | 0.606 | 0.104 | 0.136 | 0.0921 |
| 0.45 | 1.1 | 0.873 | 0.503 | 0.362 | 0.0909 | 0.0899 | 0.0802 |
| 0.50 | 0.939 | 0.655 | 0.374 | 0.266 | 0.0938 | 0.0813 | 0.0819 |
| 0.55 | 1.01 | 0.626 | 0.363 | 0.273 | 0.119 | 0.0892 | 0.104 |
| 0.60 | 1.29 | 0.747 | 0.453 | 0.37 | 0.186 | 0.109 | 0.166 |
| 0.65 | 1.79 | 1.04 | 0.669 | 0.583 | 0.343 | 0.153 | 0.319 |
| 0.70 | 2.57 | 1.57 | 1.1 | 0.999 | 0.711 | 0.286 | 0.704 |
| 0.75 | 3.7 | 2.45 | 1.88 | 1.76 | 1.69 | 0.761 | 1.72 |
| 0.80 | 5.2 | 3.81 | 3.22 | 3.08 | 4.67 | 2.29 | 4.62 |
| 0.85 | 7.11 | 5.61 | 5.24 | 5.12 | 13.6 | 6.1 | 12.4 |

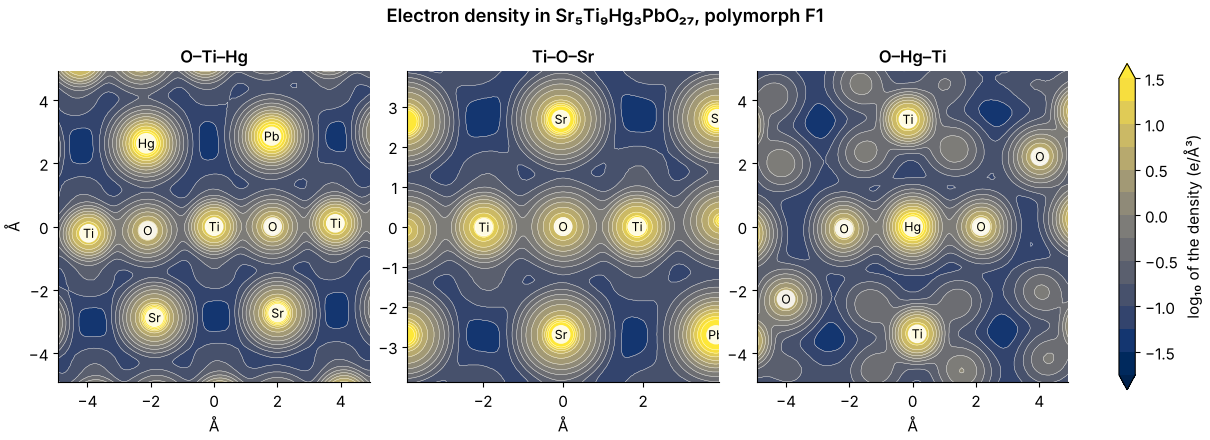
Ordering F1-45 (P1). The density of all electrons in planes through O–Ti–Hg, Ti–O–Sr and O–Hg–Ti, with contours a quarter of a decade apart. Atoms within 0.35 Å of a plane are labelled.

The electron localisation function, ELF, is near 1 where electrons pair, 0.5 in a uniform gas, and near 0 between closed shells. It was found from the smooth valence orbitals on a grid of 36×60×70 points, so it is only qualitative near a nucleus, and means nothing inside the cores. These are its values along the same lines.

| Share | Ti–O | Hg–O | Pb–O | Sr–O | Ti–Pb | Sr–Ti | Ti–Hg |
| --- | --- | --- | --- | --- | --- | --- | --- |
| 0.25 | 0.83 | 0.58 | 0.15 | 0.88 | 0.28 | 0.86 | 0.29 |
| 0.30 | 0.80 | 0.52 | 0.22 | 0.87 | 0.06 | 0.74 | 0.06 |
| 0.35 | 0.66 | 0.42 | 0.33 | 0.81 | 0.03 | 0.36 | 0.03 |
| 0.40 | 0.42 | 0.30 | 0.36 | 0.56 | 0.04 | 0.08 | 0.03 |
| 0.45 | 0.24 | 0.20 | 0.26 | 0.22 | 0.04 | 0.03 | 0.04 |
| 0.50 | 0.23 | 0.18 | 0.16 | 0.09 | 0.05 | 0.03 | 0.05 |
| 0.55 | 0.40 | 0.27 | 0.19 | 0.13 | 0.10 | 0.04 | 0.07 |
| 0.60 | 0.64 | 0.49 | 0.39 | 0.36 | 0.22 | 0.04 | 0.15 |
| 0.65 | 0.78 | 0.70 | 0.64 | 0.67 | 0.39 | 0.04 | 0.27 |
| 0.70 | 0.82 | 0.80 | 0.80 | 0.81 | 0.47 | 0.07 | 0.38 |
| 0.75 | 0.80 | 0.81 | 0.84 | 0.85 | 0.37 | 0.34 | 0.48 |

| Pair | Mean ELF where the density is least |
| --- | --- |
| Ti–O | 0.20 |
| Hg–O | 0.15 |
| Pb–O | 0.12 |
| Sr–O | 0.06 |
| Ti–Pb | 0.05 |
| Sr–Ti | 0.03 |
| Ti–Hg | 0.04 |

Its maxima above 0.6 that lie over 0.45 Å from every nucleus mark bonding pairs, lone pairs, or the closed outer shell of an anion or a cation. One this close to a heavy atom can lie inside its core. In a void with almost no density the function is unreliable. Those over 0.5 Å beyond the nearest atom's covalent radius aren't listed. This is the highest beside each site.

| Nearest site | ELF | Fractional position | Distance (Å) | Next nearest | Its distance (Å) |
| --- | --- | --- | --- | --- | --- |
| Sr4 | 0.89 | 0.111 0.867 0.329 | 0.70 | O11 | 2.26 |
| Sr2 | 0.89 | 0.944 0.217 0.714 | 0.69 | O6 | 2.28 |
| Sr3 | 0.89 | 0.194 0.783 0.557 | 0.70 | O15 | 2.17 |
| Sr5 | 0.89 | 0.417 0.450 0.186 | 0.70 | O27 | 2.26 |
| Sr1 | 0.89 | 0.528 0.450 0.786 | 0.69 | O5 | 2.25 |
| O13 | 0.86 | 0.250 0.733 0.729 | 0.62 | Ti1 | 2.07 |
| O1 | 0.86 | 0.083 0.933 0.157 | 0.57 | Ti6 | 2.11 |
| O25 | 0.86 | 0.722 0.417 0.314 | 0.61 | Ti4 | 1.58 |
| O16 | 0.86 | 0.750 0.367 0.586 | 0.59 | Ti1 | 1.57 |
| O2 | 0.86 | 0.694 0.600 0.729 | 0.58 | Sr1 | 2.01 |
| Ti9 | 0.85 | 0.583 0.800 0.771 | 0.48 | O13 | 1.67 |
| O18 | 0.85 | 0.222 0.067 0.357 | 0.60 | Sr4 | 1.96 |
| O17 | 0.85 | 0.528 0.967 0.186 | 0.59 | Ti6 | 1.65 |
| O5 | 0.85 | 0.278 0.383 0.671 | 0.58 | Sr1 | 1.99 |
| Ti5 | 0.85 | 0.250 0.133 0.214 | 0.52 | O1 | 1.58 |
| O15 | 0.85 | 0.083 0.600 0.543 | 0.61 | Sr3 | 1.98 |
| Ti8 | 0.85 | 0.361 0.183 0.857 | 0.49 | O9 | 1.56 |
| Ti4 | 0.85 | 0.917 0.483 0.329 | 0.53 | O25 | 1.63 |
| O10 | 0.85 | 0.083 0.050 0.843 | 0.60 | Ti8 | 1.53 |
| Ti3 | 0.85 | 0.583 0.800 0.429 | 0.51 | O22 | 1.53 |
| O22 | 0.85 | 0.417 0.700 0.414 | 0.60 | Ti3 | 1.56 |
| O14 | 0.85 | 0.083 0.367 0.300 | 0.60 | Ti4 | 1.42 |
| O19 | 0.85 | 0.944 0.033 0.571 | 0.60 | Sr2 | 1.95 |
| Ti2 | 0.84 | 0.333 0.167 0.514 | 0.48 | O18 | 1.52 |
| O27 | 0.84 | 0.333 0.133 0.086 | 0.62 | Ti5 | 1.58 |
| O12 | 0.84 | 0.722 0.833 0.643 | 0.59 | Ti9 | 1.63 |
| O21 | 0.84 | 0.667 0.867 0.329 | 0.57 | Ti3 | 1.52 |
| O20 | 0.84 | 0.750 0.600 0.071 | 0.61 | Ti7 | 1.87 |
| Ti1 | 0.84 | 0.944 0.450 0.643 | 0.47 | O16 | 1.59 |
| O11 | 0.84 | 0.778 0.700 0.400 | 0.57 | Ti3 | 1.50 |
| O26 | 0.84 | 0.611 0.050 0.814 | 0.62 | Ti9 | 2.01 |
| Ti7 | 0.84 | 0.917 0.467 0.986 | 0.47 | O7 | 1.52 |
| O4 | 0.84 | 0.278 0.717 0.100 | 0.61 | Ti7 | 2.04 |
| O8 | 0.84 | 0.361 0.933 0.500 | 0.62 | Sr3 | 2.05 |
| O3 | 0.84 | 0.722 0.833 0.986 | 0.58 | Ti6 | 1.48 |
| O24 | 0.84 | 0.889 0.500 0.186 | 0.60 | Ti4 | 1.89 |
| O6 | 0.84 | 0.889 0.417 0.800 | 0.60 | Ti1 | 2.05 |
| O9 | 0.84 | 0.389 0.250 0.743 | 0.60 | Ti2 | 1.97 |
| O23 | 0.84 | 0.111 0.300 0.886 | 0.61 | Ti8 | 2.05 |
| O7 | 0.84 | 0.722 0.317 0.900 | 0.59 | Ti7 | 1.90 |
| Ti6 | 0.84 | 0.778 0.867 0.129 | 0.52 | O1 | 1.52 |
| Hg3 | 0.61 | 0.806 0.200 0.429 | 0.47 | O16 | 1.78 |
| Hg2 | 0.60 | 0.556 0.517 0.543 | 0.49 | O2 | 1.84 |

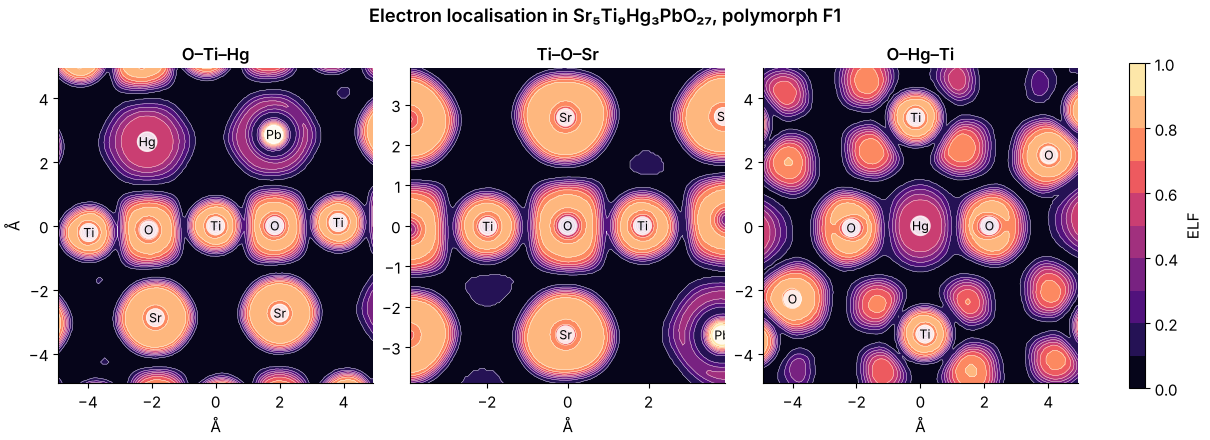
Ordering F1-45 (P1). The electron localisation function of the valence electrons in planes through O–Ti–Hg, Ti–O–Sr and O–Hg–Ti. Atoms within 0.35 Å of a plane are labelled, and values inside their cores mean nothing. Any specks or ragged edges where the density is low are numerical noise.

VASP averages an electron's electrostatic energy in the smooth density over a small sphere round each nucleus. Between atoms of one element, a lower energy tends to bind the core electrons more tightly. It isn't a core level, which also feels exchange and correlation, and the true shape of the atom's own shells inside its sphere. So calculated core levels can split by more or less. These are VASP's values in eV, with the atoms in order of atomic number.

```
 average (electrostatic) potential at core
       1-117.4230       2-117.2332       3-117.1226       4-117.1749       5-117.0900
       6-116.9929       7-117.0669       8-116.9305       9-116.9704      10-117.1796
      11-116.9390      12-117.0169      13-117.3774      14-117.1846      15-117.2097
      16-117.3749      17-117.3327      18-117.2526      19-117.0555      20-117.0775
      21-117.0538      22-117.0623      23-117.0111      24-116.9919      25-117.4139
      26-117.0998      27-117.1417      28-103.9097      29-103.8020      30-103.6488
      31-103.6810      32-103.9203      33-103.8988      34-103.7273      35-103.6857
      36-103.7637      37 -57.6500      38 -57.6299      39 -57.5467      40 -57.6141
      41 -57.6530      42 -93.8662      43 -93.6524      44 -93.6672      45 -54.2837
```

| Site | Energy at the core (eV) | Below the element's mean (eV) | Madelung potential of the Bader charges (V) | Of the nominal charges (V) |
| --- | --- | --- | --- | --- |
| Sr1 | -57.650 | +0.03 | -15.08 | -20.45 |
| Sr2 | -57.630 | +0.01 | -14.95 | -20.66 |
| Sr3 | -57.547 | -0.07 | -15.20 | -20.66 |
| Sr4 | -57.614 | 0.00 | -15.22 | -20.56 |
| Sr5 | -57.653 | +0.03 | -15.07 | -20.55 |
| Ti1 | -103.910 | +0.13 | -26.97 | -45.07 |
| Ti2 | -103.802 | +0.02 | -27.08 | -45.50 |
| Ti3 | -103.649 | -0.13 | -27.20 | -45.94 |
| Ti4 | -103.681 | -0.10 | -27.04 | -45.23 |
| Ti5 | -103.920 | +0.14 | -26.94 | -44.62 |
| Ti6 | -103.899 | +0.12 | -26.83 | -44.95 |
| Ti7 | -103.727 | -0.05 | -26.89 | -45.59 |
| Ti8 | -103.686 | -0.10 | -26.67 | -45.33 |
| Ti9 | -103.764 | -0.02 | -26.66 | -44.90 |
| Hg1 | -93.866 | +0.14 | -12.22 | -20.97 |
| Hg2 | -93.652 | -0.08 | -12.73 | -20.98 |
| Hg3 | -93.667 | -0.06 | -12.78 | -20.93 |
| Pb | -54.284 | 0.00 | -13.66 | -19.47 |
| O1 | -117.423 | +0.28 | +13.15 | +23.37 |
| O2 | -117.233 | +0.09 | +14.08 | +23.70 |
| O3 | -117.123 | -0.02 | +14.57 | +24.89 |
| O4 | -117.175 | +0.03 | +15.27 | +24.01 |
| O5 | -117.090 | -0.05 | +14.37 | +23.91 |
| O6 | -116.993 | -0.15 | +15.33 | +23.79 |
| O7 | -117.067 | -0.07 | +15.21 | +23.85 |
| O8 | -116.930 | -0.21 | +15.08 | +23.57 |
| O9 | -116.970 | -0.17 | +15.40 | +23.15 |
| O10 | -117.180 | +0.04 | +15.10 | +24.28 |
| O11 | -116.939 | -0.20 | +14.97 | +23.62 |
| O12 | -117.017 | -0.12 | +14.76 | +23.59 |
| O13 | -117.377 | +0.24 | +13.22 | +23.06 |
| O14 | -117.185 | +0.04 | +13.91 | +23.99 |
| O15 | -117.210 | +0.07 | +14.11 | +24.64 |
| O16 | -117.375 | +0.23 | +13.65 | +23.67 |
| O17 | -117.333 | +0.19 | +13.93 | +24.06 |
| O18 | -117.253 | +0.11 | +14.08 | +24.63 |
| O19 | -117.055 | -0.08 | +14.88 | +23.64 |
| O20 | -117.078 | -0.06 | +15.30 | +24.25 |
| O21 | -117.054 | -0.09 | +14.80 | +23.61 |
| O22 | -117.062 | -0.08 | +14.81 | +23.80 |
| O23 | -117.011 | -0.13 | +15.66 | +23.91 |
| O24 | -116.992 | -0.15 | +15.26 | +23.42 |
| O25 | -117.414 | +0.27 | +13.48 | +23.93 |
| O26 | -117.100 | -0.04 | +15.19 | +24.59 |
| O27 | -117.142 | 0.00 | +14.95 | +24.40 |

The Madelung potentials are Ewald sums over point charges at the other nuclei. A higher one binds electrons more tightly, but it leaves out the atom's own charge and the shapes of its neighbours, so it need not follow small shifts. Their energy, E = ½ Σ qV, is -13.75 eV per atom with the Bader charges and -36.55 with the nominal ones.

### Ordering F1-200 (P1)

The cell has 45 atoms, and these vectors in Å, which fix the axes x, y and z and all fractional coordinates: a₁ = (5.4649, 0.0013, 0.0085); a₂ = (-2.7197, 9.0984, 0.0141); a₃ = (0.0086, -4.8933, 10.6027). The density is that of r²SCAN+rVV10 in VASP at 600 eV, on a 3×2×2 mesh of k-points, and is tabulated on a grid of 80×144×180 points.

```
       N       E                     dE             d eps       ncg     rms          rms(c)
DAV:   1    -0.722483501478E+03   -0.72248E+03   -0.11497E+01  6768   0.219E+01    0.222E+01
DAV:   2    -0.722184667365E+03    0.29883E+00   -0.15364E+00  6960   0.120E+01    0.131E+01
DAV:   3    -0.722221881413E+03   -0.37214E-01   -0.40238E-01  7200   0.641E+00    0.190E+00
DAV:   4    -0.722179032565E+03    0.42849E-01   -0.10767E-01  7488   0.328E+00    0.875E-01
DAV:   5    -0.722180913364E+03   -0.18808E-02   -0.26420E-02  7440   0.102E+00    0.682E-01
DAV:   6    -0.722181405950E+03   -0.49259E-03   -0.50483E-03  7296   0.489E-01    0.391E-01
DAV:   7    -0.722181032629E+03    0.37332E-03   -0.20283E-03  6976   0.410E-01    0.891E-02
DAV:   8    -0.722181062220E+03   -0.29591E-04   -0.43698E-04  6440   0.117E-01    0.655E-02
DAV:   9    -0.722181056938E+03    0.52819E-05   -0.19565E-05  3128   0.459E-02
   1 F= -.72218106E+03 E0= -.72218106E+03  d E =-.126346E-43
```

This is critic2's table, with the atoms in order of atomic number. Volumes are in bohr³, each of 0.14818 Å³. The last column has the valence electrons in each basin, and the columns cp, ncp and mult, which label the sites, aren't used. Nor are Pop and Lap, the sums of the whole density and its Laplacian, which the cusps spoil.

```
* Integrated atomic properties
# Integrable properties 1 to 4
# Id   cp   ncp   Name  Z   mult     Volume            Pop             Lap          electrons
  1    1    1      O    8   --   8.00156428E+01  9.24112656E+00 -1.20855282E-01  7.23381295E+00
  2    2    2      O    8   --   7.91748923E+01  9.28144705E+00  2.78206539E+00  7.25921439E+00
  3    3    3      O    8   --   7.97524530E+01  9.23102709E+00 -2.10555649E-01  7.23244157E+00
  4    4    4      O    8   --   8.00425206E+01  9.20825358E+00 -1.36227324E-01  7.21062221E+00
  5    5    5      O    8   --   8.06573429E+01  9.25453958E+00  4.61569164E-01  7.28393679E+00
  6    6    6      O    8   --   8.02812850E+01  9.25151985E+00 -1.21796704E+01  7.26649462E+00
  7    7    7      O    8   --   8.23608137E+01  9.25440647E+00 -1.85773990E-01  7.27337180E+00
  8    8    8      O    8   --   7.84393703E+01  9.25807490E+00  2.30535034E-01  7.26752544E+00
  9    9    9      O    8   --   8.30689614E+01  9.28564306E+00 -5.81048058E-01  7.30483015E+00
  10   10   10     O    8   --   7.91713055E+01  9.26212917E+00 -1.71963875E+00  7.25192995E+00
  11   11   11     O    8   --   8.18284354E+01  9.26103174E+00 -1.85482375E-01  7.26278720E+00
  12   12   12     O    8   --   8.27040723E+01  9.25734845E+00  3.32895888E+00  7.28994470E+00
  13   13   13     O    8   --   7.92663818E+01  9.27769884E+00  1.98131539E-01  7.25703134E+00
  14   14   14     O    8   --   7.95606332E+01  9.24912132E+00 -3.59656469E-01  7.21110437E+00
  15   15   15     O    8   --   7.97925586E+01  9.26762666E+00 -5.32944612E+00  7.24702038E+00
  16   16   16     O    8   --   7.88301692E+01  9.24289641E+00  3.38104968E-01  7.25320261E+00
  17   17   17     O    8   --   8.06147743E+01  9.22476262E+00  2.43917681E-01  7.22868184E+00
  18   18   18     O    8   --   8.02459979E+01  9.21441550E+00 -3.78074624E+00  7.23026427E+00
  19   19   19     O    8   --   8.05431041E+01  9.22133070E+00 -1.76381352E+00  7.22589960E+00
  20   20   20     O    8   --   8.02165859E+01  9.17291031E+00 -6.51080372E-01  7.20953061E+00
  21   21   21     O    8   --   7.92483729E+01  9.20619366E+00 -2.92361987E+00  7.23574530E+00
  22   22   22     O    8   --   7.90368416E+01  9.24405435E+00  8.60257866E-01  7.24496985E+00
  23   23   23     O    8   --   8.05608000E+01  9.23150729E+00 -4.02623865E-01  7.25618548E+00
  24   24   24     O    8   --   8.14853490E+01  9.23942904E+00  1.23727151E+01  7.23873155E+00
  25   25   25     O    8   --   7.99930236E+01  9.25647754E+00 -8.77153463E-01  7.21711369E+00
  26   26   26     O    8   --   7.94877010E+01  9.22544524E+00 -3.80880366E-01  7.21903335E+00
  27   27   27     O    8   --   7.89978335E+01  9.20094392E+00 -2.31393439E+00  7.23781965E+00
  28   28   28     Ti   22  --   4.55074739E+01  2.14527163E+01  9.75247300E+00  9.68302864E+00
  29   29   29     Ti   22  --   4.60463070E+01  1.90751595E+01  3.70812022E-01  9.68815808E+00
  30   30   30     Ti   22  --   4.59830366E+01  1.96401708E+01  3.29829645E+00  9.67234412E+00
  31   31   31     Ti   22  --   4.65785453E+01  2.03652595E+01  1.39910576E+00  9.67963360E+00
  32   32   32     Ti   22  --   4.62737521E+01  1.88760472E+01  8.57235310E-01  9.66770823E+00
  33   33   33     Ti   22  --   4.66489473E+01  1.90079848E+01  1.74297409E+00  9.68261345E+00
  34   34   34     Ti   22  --   4.64484140E+01  1.93196071E+01  2.18207020E-01  9.67770545E+00
  35   35   35     Ti   22  --   4.61398929E+01  1.92400709E+01  1.61330768E+00  9.68788233E+00
  36   36   36     Ti   22  --   4.61211174E+01  1.90584481E+01  1.36720871E+00  9.68309287E+00
  37   37   37     Sr   38  --   1.02453419E+02  3.48112325E+01 -1.05777724E-02  8.38466484E+00
  38   38   38     Sr   38  --   1.02311348E+02  3.70776255E+01  4.83167311E+00  8.38711109E+00
  39   39   39     Sr   38  --   1.02976348E+02  3.48776407E+01 -2.18305656E-01  8.38091325E+00
  40   40   40     Sr   38  --   1.02494620E+02  3.60379042E+01 -1.01341853E+00  8.38275862E+00
  41   41   41     Sr   38  --   1.02152759E+02  3.50401011E+01  1.13387869E-01  8.38367280E+00
  42   42   42     Hg   80  --   1.15160396E+02  7.54089815E+01  4.45328914E-01  1.89110817E+01
  43   43   43     Hg   80  --   1.14979862E+02  7.68105773E+01  4.06463552E+00  1.89071707E+01
  44   44   44     Hg   80  --   1.14736279E+02  8.30515436E+01 -6.32521175E+00  1.89159304E+01
  45   45   45     Pb   82  --   1.22775070E+02  7.77700811E+01 -9.22118090E+00  1.45752847E+01
------------------------------------------------------------------------------------------------
  Sum                            3.56116481E+03  9.16442513E+02  1.13686838E-11  3.96000001E+02
```

critic2 took 6.0 s, reading the grids included, with 16 threads (AMD EPYC).

The basins hold 396.000 of the cell's 396 valence electrons, and fill 527.71 of its 527.71 Å³. An atom's charge is the valence count that the calculation gives it, less the electrons N in its basin. Its radius is that of a sphere of the basin's volume.

| Site | Atoms | Fractional position | Valence | N | Charge (e) | Volume (Å³) | Radius (Å) |
| --- | --- | --- | --- | --- | --- | --- | --- |
| Sr1 | 1 | 0.508 0.508 0.836 | 10 | 8.385 | +1.615 | 15.18 | 1.54 |
| Sr2 | 1 | 0.847 0.173 0.721 | 10 | 8.387 | +1.613 | 15.16 | 1.54 |
| Sr3 | 1 | 0.505 0.501 0.503 | 10 | 8.381 | +1.619 | 15.26 | 1.54 |
| Sr4 | 1 | 0.166 0.834 0.279 | 10 | 8.383 | +1.617 | 15.19 | 1.54 |
| Sr5 | 1 | 0.835 0.174 0.059 | 10 | 8.384 | +1.616 | 15.14 | 1.53 |
| Ti1 | 1 | 0.010 0.507 0.672 | 12 | 9.683 | +2.317 | 6.74 | 1.17 |
| Ti2 | 1 | 0.346 0.172 0.558 | 12 | 9.688 | +2.312 | 6.82 | 1.18 |
| Ti3 | 1 | 0.664 0.837 0.445 | 12 | 9.672 | +2.328 | 6.81 | 1.18 |
| Ti4 | 1 | 0.001 0.506 0.340 | 12 | 9.680 | +2.320 | 6.90 | 1.18 |
| Ti5 | 1 | 0.329 0.172 0.225 | 12 | 9.668 | +2.332 | 6.86 | 1.18 |
| Ti6 | 1 | 0.671 0.844 0.118 | 12 | 9.683 | +2.317 | 6.91 | 1.18 |
| Ti7 | 1 | 0.002 0.508 0.003 | 12 | 9.678 | +2.322 | 6.88 | 1.18 |
| Ti8 | 1 | 0.338 0.178 0.897 | 12 | 9.688 | +2.312 | 6.84 | 1.18 |
| Ti9 | 1 | 0.682 0.840 0.785 | 12 | 9.683 | +2.317 | 6.83 | 1.18 |
| Hg1 | 1 | 0.174 0.842 0.948 | 20 | 18.911 | +1.089 | 17.06 | 1.60 |
| Hg2 | 1 | 0.835 0.171 0.396 | 20 | 18.907 | +1.093 | 17.04 | 1.60 |
| Hg3 | 1 | 0.498 0.505 0.171 | 20 | 18.916 | +1.084 | 17.00 | 1.60 |
| Pb | 1 | 0.186 0.841 0.620 | 16 | 14.575 | +1.425 | 18.19 | 1.63 |
| O1 | 1 | 0.024 0.976 0.166 | 6 | 7.234 | -1.234 | 11.86 | 1.41 |
| O2 | 1 | 0.826 0.662 0.712 | 6 | 7.259 | -1.259 | 11.73 | 1.41 |
| O3 | 1 | 0.722 0.821 0.943 | 6 | 7.232 | -1.232 | 11.82 | 1.41 |
| O4 | 1 | 0.298 0.697 0.044 | 6 | 7.211 | -1.211 | 11.86 | 1.41 |
| O5 | 1 | 0.183 0.337 0.618 | 6 | 7.284 | -1.284 | 11.95 | 1.42 |
| O6 | 1 | 0.981 0.499 0.833 | 6 | 7.266 | -1.266 | 11.90 | 1.42 |
| O7 | 1 | 0.683 0.307 0.934 | 6 | 7.273 | -1.273 | 12.20 | 1.43 |
| O8 | 1 | 0.450 0.976 0.492 | 6 | 7.268 | -1.268 | 11.62 | 1.41 |
| O9 | 1 | 0.331 0.148 0.716 | 6 | 7.305 | -1.305 | 12.31 | 1.43 |
| O10 | 1 | 0.972 0.019 0.837 | 6 | 7.252 | -1.252 | 11.73 | 1.41 |
| O11 | 1 | 0.872 0.687 0.396 | 6 | 7.263 | -1.263 | 12.13 | 1.43 |
| O12 | 1 | 0.669 0.849 0.615 | 6 | 7.290 | -1.290 | 12.26 | 1.43 |
| O13 | 1 | 0.338 0.658 0.717 | 6 | 7.257 | -1.257 | 11.75 | 1.41 |
| O14 | 1 | 0.100 0.297 0.284 | 6 | 7.211 | -1.211 | 11.79 | 1.41 |
| O15 | 1 | 0.979 0.488 0.495 | 6 | 7.247 | -1.247 | 11.82 | 1.41 |
| O16 | 1 | 0.669 0.325 0.616 | 6 | 7.253 | -1.253 | 11.68 | 1.41 |
| O17 | 1 | 0.546 0.020 0.165 | 6 | 7.229 | -1.229 | 11.95 | 1.42 |
| O18 | 1 | 0.397 0.177 0.388 | 6 | 7.230 | -1.230 | 11.89 | 1.42 |
| O19 | 1 | 0.971 0.021 0.482 | 6 | 7.226 | -1.226 | 11.94 | 1.42 |
| O20 | 1 | 0.769 0.629 0.064 | 6 | 7.210 | -1.210 | 11.89 | 1.42 |
| O21 | 1 | 0.632 0.821 0.271 | 6 | 7.236 | -1.236 | 11.74 | 1.41 |
| O22 | 1 | 0.347 0.645 0.391 | 6 | 7.245 | -1.245 | 11.71 | 1.41 |
| O23 | 1 | 0.196 0.347 0.936 | 6 | 7.256 | -1.256 | 11.94 | 1.42 |
| O24 | 1 | 0.061 0.498 0.164 | 6 | 7.239 | -1.239 | 12.07 | 1.42 |
| O25 | 1 | 0.635 0.366 0.266 | 6 | 7.217 | -1.217 | 11.85 | 1.41 |
| O26 | 1 | 0.454 0.974 0.851 | 6 | 7.219 | -1.219 | 11.78 | 1.41 |
| O27 | 1 | 0.306 0.173 0.059 | 6 | 7.238 | -1.238 | 11.71 | 1.41 |

For an error bar the charges were found again in r²SCAN with lighter settings: 500 eV, a 2×2×1 mesh, a grid of 72×120×144 points and no rVV10.

```
* Integrated atomic properties
# Integrable properties 1 to 4
# Id   cp   ncp   Name  Z   mult     Volume            Pop             Lap          electrons
  1    1    1      O    8   --   8.00160678E+01  9.26097512E+00 -3.37144403E+00  7.23349332E+00
  2    2    2      O    8   --   7.90932188E+01  9.19311031E+00  1.08027587E+00  7.25786845E+00
  3    3    3      O    8   --   7.96704971E+01  9.22479256E+00  1.09818306E+00  7.23417856E+00
  4    4    4      O    8   --   8.00632596E+01  9.14705108E+00  8.02836348E-01  7.21150198E+00
  5    5    5      O    8   --   8.06078979E+01  9.27557520E+00  4.67364965E-01  7.28361162E+00
  6    6    6      O    8   --   8.00542730E+01  9.30584433E+00  1.44714861E+00  7.26606327E+00
  7    7    7      O    8   --   8.24189732E+01  9.24446152E+00  1.13175829E-01  7.27304271E+00
  8    8    8      O    8   --   7.83706626E+01  9.26925746E+00  5.62647277E-01  7.26676021E+00
  9    9    9      O    8   --   8.28413962E+01  9.32299913E+00 -1.20293016E+00  7.30592802E+00
  10   10   10     O    8   --   7.91357537E+01  9.21659375E+00  3.17644367E-01  7.24976717E+00
  11   11   11     O    8   --   8.18415513E+01  9.24232564E+00 -2.47493172E+00  7.26247020E+00
  12   12   12     O    8   --   8.26540191E+01  9.27861242E+00  6.57357366E+00  7.29430845E+00
  13   13   13     O    8   --   7.92824384E+01  9.23087378E+00 -7.18258811E-01  7.25594010E+00
  14   14   14     O    8   --   7.95388095E+01  9.22827334E+00  9.27540487E-01  7.21160123E+00
  15   15   15     O    8   --   7.95657809E+01  9.18583526E+00  3.01408497E+00  7.24666892E+00
  16   16   16     O    8   --   7.88537494E+01  9.31279198E+00 -2.30525792E-01  7.25321329E+00
  17   17   17     O    8   --   8.05640959E+01  9.18623804E+00  4.05971398E-01  7.22768666E+00
  18   18   18     O    8   --   8.01433059E+01  9.20794152E+00 -1.15102702E+00  7.23205440E+00
  19   19   19     O    8   --   8.05886271E+01  9.18791624E+00  4.12631230E-01  7.22671696E+00
  20   20   20     O    8   --   8.02056002E+01  9.18063114E+00  9.00103681E-01  7.21027216E+00
  21   21   21     O    8   --   7.90467932E+01  9.19299668E+00  3.82898130E+00  7.23570325E+00
  22   22   22     O    8   --   7.90574550E+01  9.23767883E+00 -1.12124623E+00  7.24540847E+00
  23   23   23     O    8   --   8.04855586E+01  9.26247794E+00  8.44068453E-01  7.25489548E+00
  24   24   24     O    8   --   8.14219578E+01  9.19576212E+00  1.10478537E+00  7.24133639E+00
  25   25   25     O    8   --   8.00515421E+01  9.22895274E+00  1.07853996E+00  7.21901837E+00
  26   26   26     O    8   --   7.95022800E+01  9.17886759E+00  4.35647592E+00  7.21964688E+00
  27   27   27     O    8   --   7.87816307E+01  9.20398753E+00  4.34552296E+00  7.23782529E+00
  28   28   28     Ti   22  --   4.56145441E+01  2.09019896E+01 -7.50147454E+00  9.68494937E+00
  29   29   29     Ti   22  --   4.61173590E+01  1.89346480E+01 -7.11748415E-02  9.68942488E+00
  30   30   30     Ti   22  --   4.60516369E+01  1.92527261E+01 -3.53212739E+00  9.67409361E+00
  31   31   31     Ti   22  --   4.66439861E+01  2.01745712E+01 -1.05737848E+00  9.68017379E+00
  32   32   32     Ti   22  --   4.63175883E+01  1.86339732E+01 -7.44605239E-01  9.66740935E+00
  33   33   33     Ti   22  --   4.67421028E+01  1.97483347E+01 -1.84495726E+00  9.68415581E+00
  34   34   34     Ti   22  --   4.65005411E+01  1.89764451E+01  5.74121018E-01  9.67847323E+00
  35   35   35     Ti   22  --   4.62351041E+01  1.97745604E+01 -5.36854627E+00  9.69002131E+00
  36   36   36     Ti   22  --   4.61863187E+01  2.05635533E+01 -4.66096421E+00  9.68510729E+00
  37   37   37     Sr   38  --   1.02609174E+02  3.47502213E+01 -1.79458197E+00  8.38392164E+00
  38   38   38     Sr   38  --   1.02449495E+02  3.79587274E+01  3.44209961E+00  8.38680827E+00
  39   39   39     Sr   38  --   1.03088417E+02  3.47908088E+01 -1.55005341E-01  8.38003796E+00
  40   40   40     Sr   38  --   1.02607145E+02  4.10045839E+01  8.50926442E-01  8.38174978E+00
  41   41   41     Sr   38  --   1.02262234E+02  3.48627927E+01 -1.87502101E+00  8.38262163E+00
  42   42   42     Hg   80  --   1.15257814E+02  7.17919673E+01 -9.34626693E-01  1.89088141E+01
  43   43   43     Hg   80  --   1.15074535E+02  7.50381706E+01  3.63870993E+00  1.89041650E+01
  44   44   44     Hg   80  --   1.14782952E+02  7.59960227E+01 -5.47164889E-01  1.89121563E+01
  45   45   45     Pb   82  --   1.22766666E+02  7.54640496E+01 -1.82942082E+00  1.45689338E+01
------------------------------------------------------------------------------------------------
  Sum                            3.56116481E+03  9.07820969E+02  5.48516788E-12  3.95999999E+02
```

critic2 took 3.7 s, reading the grids included, with 16 threads (AMD EPYC).

Then they were found with those settings in the hybrid HSE06.

```
       N       E                     dE             d eps       ncg     rms          rms(c)
DAV:   1    -0.457314145591E+03   -0.45731E+03   -0.99238E+00  3144   0.276E+01    0.724E+00
DAV:   2    -0.457229957923E+03    0.84188E-01   -0.80542E-01  3588   0.666E+00    0.864E+00
DAV:   3    -0.457108555543E+03    0.12140E+00   -0.24868E-01  3324   0.415E+00    0.855E+00
DAV:   4    -0.457091605938E+03    0.16950E-01   -0.87428E-02  3464   0.238E+00    0.734E+00
DAV:   5    -0.457084871185E+03    0.67348E-02   -0.24409E-02  2716   0.115E+00    0.577E+00
DAV:   6    -0.457081897354E+03    0.29738E-02   -0.99479E-03  2488   0.655E-01    0.443E+00
DAV:   7    -0.457081075570E+03    0.82178E-03   -0.30445E-03  1544   0.395E-01    0.335E+00
DAV:   8    -0.457080722514E+03    0.35306E-03   -0.16583E-03  1384   0.325E-01    0.252E+00
DAV:   9    -0.457080569305E+03    0.15321E-03   -0.88158E-04  1256   0.294E-01    0.190E+00
DAV:  10    -0.457080533870E+03    0.35434E-04   -0.77592E-04  1252   0.254E-01    0.143E+00
DAV:  11    -0.457080553152E+03   -0.19282E-04   -0.67760E-04  1192   0.252E-01    0.108E+00
DAV:  12    -0.457080588067E+03   -0.34914E-04   -0.52433E-04  1156   0.212E-01    0.819E-01
DAV:  13    -0.457080622154E+03   -0.34088E-04   -0.40254E-04  1120   0.210E-01    0.622E-01
DAV:  14    -0.457080653685E+03   -0.31530E-04   -0.32510E-04  1116   0.167E-01
   1 F= -.45708065E+03 E0= -.45708065E+03  d E =-.440513E-52
```

```
* Integrated atomic properties
# Integrable properties 1 to 4
# Id   cp   ncp   Name  Z   mult     Volume            Pop             Lap          electrons
  1    1    1      O    8   --   8.05025956E+01  9.29799247E+00 -3.28133521E+00  7.27031386E+00
  2    2    2      O    8   --   7.96517966E+01  9.22903636E+00  5.22954054E-01  7.29360580E+00
  3    3    3      O    8   --   8.01716590E+01  9.26149509E+00  1.63638814E+00  7.27058865E+00
  4    4    4      O    8   --   8.05589425E+01  9.18351698E+00  6.59363117E-01  7.24780512E+00
  5    5    5      O    8   --   8.10095886E+01  9.30764386E+00  3.60013381E-01  7.31573958E+00
  6    6    6      O    8   --   8.04636321E+01  9.33900496E+00  5.56457833E-01  7.29929438E+00
  7    7    7      O    8   --   8.27769301E+01  9.27560718E+00  3.26270463E-01  7.30419119E+00
  8    8    8      O    8   --   7.88803400E+01  9.30374941E+00  5.64657452E-01  7.30114955E+00
  9    9    9      O    8   --   8.33080428E+01  9.35406140E+00 -5.31568161E-01  7.33705961E+00
  10   10   10     O    8   --   7.95877703E+01  9.25026856E+00  7.53956076E-02  7.28312254E+00
  11   11   11     O    8   --   8.23952054E+01  9.27817259E+00 -2.53338311E+00  7.29800027E+00
  12   12   12     O    8   --   8.32396201E+01  9.31310818E+00  7.12538896E+00  7.32851861E+00
  13   13   13     O    8   --   7.98023498E+01  9.26485892E+00 -5.65516565E-01  7.28990021E+00
  14   14   14     O    8   --   8.00260834E+01  9.26489904E+00  1.03509461E+00  7.24800343E+00
  15   15   15     O    8   --   8.00840098E+01  9.22189566E+00  3.05370334E+00  7.28247075E+00
  16   16   16     O    8   --   7.92308164E+01  9.34454174E+00 -9.54519937E-01  7.28513034E+00
  17   17   17     O    8   --   8.10735497E+01  9.22307973E+00  2.55373156E-01  7.26431308E+00
  18   18   18     O    8   --   8.06584483E+01  9.24491392E+00 -1.93954356E+00  7.26881621E+00
  19   19   19     O    8   --   8.10993321E+01  9.22288496E+00  2.11043392E-01  7.26153561E+00
  20   20   20     O    8   --   8.06864516E+01  9.21620604E+00  6.08253590E-01  7.24564821E+00
  21   21   21     O    8   --   7.95496724E+01  9.23017538E+00  2.96001651E+00  7.27265325E+00
  22   22   22     O    8   --   7.95489987E+01  9.27332886E+00 -1.53083975E+00  7.28082426E+00
  23   23   23     O    8   --   8.08932526E+01  9.29572404E+00  6.53117926E-01  7.28814507E+00
  24   24   24     O    8   --   8.19473698E+01  9.23235237E+00  6.56631022E-01  7.27769263E+00
  25   25   25     O    8   --   8.05311205E+01  9.26528380E+00  8.70356956E-01  7.25505374E+00
  26   26   26     O    8   --   8.00909211E+01  9.21586131E+00  4.31905537E+00  7.25629390E+00
  27   27   27     O    8   --   7.92950554E+01  9.24110123E+00  3.87960378E+00  7.27483498E+00
  28   28   28     Ti   22  --   4.51510808E+01  2.08259512E+01 -7.01937768E+00  9.60834783E+00
  29   29   29     Ti   22  --   4.56389137E+01  1.88578902E+01 -2.72500002E-01  9.61226622E+00
  30   30   30     Ti   22  --   4.55607102E+01  1.91739817E+01 -3.72544857E+00  9.59531595E+00
  31   31   31     Ti   22  --   4.61406788E+01  2.00959997E+01 -1.15037154E+00  9.60156630E+00
  32   32   32     Ti   22  --   4.58117386E+01  1.85548592E+01 -6.12332703E-01  9.58855055E+00
  33   33   33     Ti   22  --   4.62441672E+01  1.96705488E+01 -1.45570237E+00  9.60641505E+00
  34   34   34     Ti   22  --   4.59981098E+01  1.88978931E+01  6.46024180E-01  9.59993245E+00
  35   35   35     Ti   22  --   4.57614571E+01  1.96978529E+01 -5.17753330E+00  9.61303602E+00
  36   36   36     Ti   22  --   4.56978480E+01  2.04859998E+01 -5.52859578E+00  9.60750213E+00
  37   37   37     Sr   38  --   1.02198828E+02  3.47417360E+01 -1.96266473E+00  8.37545987E+00
  38   38   38     Sr   38  --   1.02059985E+02  3.79499670E+01  4.81647687E+00  8.37804539E+00
  39   39   39     Sr   38  --   1.02685448E+02  3.47820492E+01 -2.62563091E-01  8.37146469E+00
  40   40   40     Sr   38  --   1.02198225E+02  4.09961470E+01  1.85023182E+00  8.37362576E+00
  41   41   41     Sr   38  --   1.01853708E+02  3.48544274E+01 -1.95191921E+00  8.37454940E+00
  42   42   42     Hg   80  --   1.13658456E+02  7.17359024E+01 -5.37668643E-01  1.88538659E+01
  43   43   43     Hg   80  --   1.13456832E+02  7.49811519E+01  4.22036977E+00  1.88481930E+01
  44   44   44     Hg   80  --   1.13223704E+02  7.59424517E+01  7.18800282E-01  1.88597376E+01
  45   45   45     Pb   82  --   1.20761365E+02  7.54261675E+01 -1.58765766E+00  1.45314199E+01
------------------------------------------------------------------------------------------------
  Sum                            3.56116481E+03  9.07821741E+02 -8.55293614E-12  3.95999999E+02
```

The error bar is the root of the sum of the squares of the two changes in each element's mean. It covers the settings and the choice between these two functionals, and not the choice of how to divide space.

| Element | First run (e) | Lighter settings (e) | HSE06 (e) | ± |
| --- | --- | --- | --- | --- |
| Sr | +1.616 | +1.617 | +1.625 | 0.008 |
| Ti | +2.320 | +2.318 | +2.396 | 0.078 |
| Hg | +1.089 | +1.092 | +1.146 | 0.055 |
| Pb | +1.425 | +1.431 | +1.469 | 0.038 |
| O | -1.246 | -1.247 | -1.282 | 0.035 |

Hirshfeld's rule divides space otherwise. It shares the density at each point among the atoms in proportion to their free, neutral densities, and usually gives smaller charges. Here it was applied to the smooth valence density of the first run.

```
* Integrated atomic properties
# Integrable properties 1 to 4
# Id   cp   ncp   Name  Z   mult     Volume            Pop             Lap          electrons
  1    1    1      O    8   --   5.15440269E+01  8.35706517E+00 -2.46470809E+00  6.35109748E+00
  2    2    2      O    8   --   5.07390691E+01  8.36782538E+00 -2.53644350E+00  6.34685044E+00
  3    3    3      O    8   --   5.11878268E+01  8.33688096E+00 -2.47435494E+00  6.33969297E+00
  4    4    4      O    8   --   5.15563669E+01  8.32006213E+00 -2.47436063E+00  6.32379595E+00
  5    5    5      O    8   --   5.10218564E+01  8.31500564E+00 -2.60318425E+00  6.34599749E+00
  6    6    6      O    8   --   5.09430092E+01  8.32296480E+00 -2.57151927E+00  6.33955020E+00
  7    7    7      O    8   --   5.17385235E+01  8.32312227E+00 -2.59875876E+00  6.34352095E+00
  8    8    8      O    8   --   5.02346485E+01  8.33892405E+00 -2.55544942E+00  6.34919400E+00
  9    9    9      O    8   --   5.11081739E+01  8.31092310E+00 -2.69414409E+00  6.33114536E+00
  10   10   10     O    8   --   5.10378930E+01  8.36057474E+00 -2.52365234E+00  6.35161187E+00
  11   11   11     O    8   --   5.17240191E+01  8.34363286E+00 -2.53959857E+00  6.34662688E+00
  12   12   12     O    8   --   5.15526545E+01  8.30718080E+00 -2.62375336E+00  6.34076568E+00
  13   13   13     O    8   --   5.09158444E+01  8.36667809E+00 -2.53587178E+00  6.34719965E+00
  14   14   14     O    8   --   5.12473102E+01  8.36406943E+00 -2.46057244E+00  6.32739400E+00
  15   15   15     O    8   --   5.10518702E+01  8.36146600E+00 -2.50649478E+00  6.34225866E+00
  16   16   16     O    8   --   5.05348332E+01  8.32427489E+00 -2.56808649E+00  6.33611474E+00
  17   17   17     O    8   --   5.18371933E+01  8.34361909E+00 -2.44646202E+00  6.34890595E+00
  18   18   18     O    8   --   5.14019674E+01  8.31881436E+00 -2.47638256E+00  6.33612371E+00
  19   19   19     O    8   --   5.14261119E+01  8.31651693E+00 -2.51728417E+00  6.32240720E+00
  20   20   20     O    8   --   5.14588425E+01  8.28542999E+00 -2.45909975E+00  6.32332836E+00
  21   21   21     O    8   --   5.11965403E+01  8.31969245E+00 -2.45291815E+00  6.35070915E+00
  22   22   22     O    8   --   5.09652546E+01  8.34437640E+00 -2.51028801E+00  6.34659899E+00
  23   23   23     O    8   --   5.11187251E+01  8.30977314E+00 -2.56944203E+00  6.33599750E+00
  24   24   24     O    8   --   5.18281950E+01  8.33383765E+00 -2.49225072E+00  6.33454364E+00
  25   25   25     O    8   --   5.15315357E+01  8.36502819E+00 -2.48009782E+00  6.32701254E+00
  26   26   26     O    8   --   5.06770151E+01  8.31959152E+00 -2.51408583E+00  6.31416593E+00
  27   27   27     O    8   --   5.10729746E+01  8.31269467E+00 -2.45942742E+00  6.35105450E+00
  28   28   28     Ti   22  --   1.00298619E+02  2.32680612E+01  4.67843001E+00  1.14865026E+01
  29   29   29     Ti   22  --   1.01478265E+02  2.08853411E+01  4.76324701E+00  1.14866432E+01
  30   30   30     Ti   22  --   1.01726501E+02  2.14674820E+01  4.83907589E+00  1.14872709E+01
  31   31   31     Ti   22  --   1.03224267E+02  2.21890584E+01  4.84839634E+00  1.14923434E+01
  32   32   32     Ti   22  --   1.03226216E+02  2.07106838E+01  4.97487778E+00  1.14923198E+01
  33   33   33     Ti   22  --   1.03736818E+02  2.08332994E+01  4.93367571E+00  1.14980306E+01
  34   34   34     Ti   22  --   1.03164502E+02  2.11322310E+01  4.81934594E+00  1.14800347E+01
  35   35   35     Ti   22  --   1.01938149E+02  2.10468570E+01  4.75583213E+00  1.14832849E+01
  36   36   36     Ti   22  --   1.01503103E+02  2.08806452E+01  4.83405148E+00  1.14927097E+01
  37   37   37     Sr   38  --   1.45130334E+02  3.60699439E+01  4.15419008E+00  9.64815963E+00
  38   38   38     Sr   38  --   1.44716148E+02  3.83327090E+01  4.10140816E+00  9.64543501E+00
  39   39   39     Sr   38  --   1.46097191E+02  3.61565857E+01  4.24247680E+00  9.66266978E+00
  40   40   40     Sr   38  --   1.47057642E+02  3.73414136E+01  4.34729870E+00  9.68967477E+00
  41   41   41     Sr   38  --   1.46465045E+02  3.63354578E+01  4.31438629E+00  9.68328938E+00
  42   42   42     Hg   80  --   1.26584765E+02  7.57473573E+01  4.58367682E-01  1.92573075E+01
  43   43   43     Hg   80  --   1.26370552E+02  7.71405434E+01  4.21950037E-01  1.92452797E+01
  44   44   44     Hg   80  --   1.26111909E+02  8.33930749E+01  4.48276127E-01  1.92656371E+01
  45   45   45     Pb   82  --   1.49682501E+02  7.85217432E+01  2.17340500E+00  1.53497443E+01
------------------------------------------------------------------------------------------------
  Sum                            3.56116481E+03  9.16442513E+02  6.53761489E-11  3.96000001E+02
```

critic2 took 19.2 s, reading the grids included, with 16 threads (AMD EPYC).

| Element | Valence | Mean N | Hirshfeld charge (e) | Bader charge (e) |
| --- | --- | --- | --- | --- |
| Sr | 10 | 9.666 | +0.334 | +1.616 |
| Ti | 12 | 11.489 | +0.511 | +2.320 |
| Hg | 20 | 19.256 | +0.744 | +1.089 |
| Pb | 16 | 15.350 | +0.650 | +1.425 |
| O | 6 | 6.339 | -0.339 | -1.246 |

The nominal charges are oxidation states that were assumed with the composition, and not calculated, so they need not be this structure's. Against them the mean Bader charges are Sr +1.62 for +2 (81%), Ti +2.32 for +4 (58%), Hg +1.09 for +2 (54%), Pb +1.42 for +2 (71%) and O -1.25 for -2 (62%).

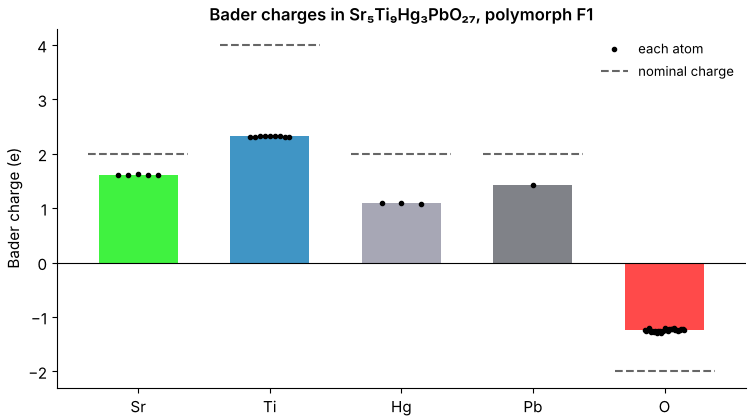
Ordering F1-200 (P1). The Bader charge of each atom (dots) and each element's mean (bars), with the assumed nominal charges (dashed).

Neighbours are pairs with no third atom in the sphere that they span, and within 1.2 times either atom's nearest distance, with each distance scaled by the two covalent radii. A contact with under a fifth of the density of the densest one between the same elements is left out, as is one whose line dips twice. Along each pair's straight line the density of all electrons was interpolated, and its least value found. That lies close to the bond critical point of an unbent bond. It is low where closed shells touch, and higher where electrons are shared. Its place divides the distance into two radii.

| Pair | Distance (Å) | In the cell | Least density (e/Å³) | First radius (Å) | Second radius (Å) |
| --- | --- | --- | --- | --- | --- |
| Ti9–O10 | 1.845 | 1 | 0.948 | 0.94 | 0.90 |
| Ti2–O16 | 1.854 | 1 | 0.928 | 0.95 | 0.91 |
| Ti1–O13 | 1.861 | 1 | 0.907 | 0.95 | 0.91 |
| Ti6–O17 | 1.866 | 1 | 0.897 | 0.95 | 0.91 |
| Ti8–O7 | 1.872 | 1 | 0.882 | 0.95 | 0.92 |
| Ti8–O23 | 1.874 | 1 | 0.877 | 0.96 | 0.92 |
| Ti4–O15 | 1.891 | 1 | 0.844 | 0.96 | 0.93 |
| Ti6–O21 | 1.896 | 1 | 0.829 | 0.97 | 0.93 |
| Ti7–O20 | 1.905 | 1 | 0.820 | 0.95 | 0.95 |
| Ti4–O22 | 1.906 | 1 | 0.811 | 0.95 | 0.95 |
| Ti1–O6 | 1.909 | 1 | 0.797 | 0.95 | 0.95 |
| Ti2–O5 | 1.912 | 1 | 0.795 | 0.96 | 0.96 |
| Ti6–O1 | 1.914 | 1 | 0.792 | 0.96 | 0.96 |
| Ti8–O27 | 1.915 | 1 | 0.786 | 0.96 | 0.96 |
| Ti5–O14 | 1.917 | 1 | 0.792 | 0.96 | 0.96 |
| Ti4–O11 | 1.918 | 1 | 0.784 | 0.96 | 0.96 |
| Ti1–O2 | 1.921 | 1 | 0.770 | 0.96 | 0.96 |
| Ti5–O18 | 1.927 | 1 | 0.767 | 0.96 | 0.96 |
| Ti7–O4 | 1.928 | 1 | 0.771 | 0.96 | 0.96 |
| Ti3–O8 | 1.931 | 1 | 0.757 | 0.97 | 0.97 |
| Ti3–O19 | 1.944 | 1 | 0.742 | 0.97 | 0.97 |
| Ti3–O12 | 1.945 | 1 | 0.730 | 0.97 | 0.97 |
| Ti9–O2 | 1.945 | 1 | 0.730 | 0.97 | 0.97 |
| Ti9–O3 | 1.947 | 1 | 0.729 | 0.97 | 0.97 |
| Ti5–O27 | 1.948 | 1 | 0.721 | 0.97 | 0.97 |
| Ti7–O24 | 1.953 | 1 | 0.719 | 0.98 | 0.98 |
| Ti2–O9 | 1.956 | 1 | 0.712 | 0.98 | 0.98 |
| Ti2–O8 | 1.960 | 1 | 0.699 | 0.98 | 0.98 |
| Ti7–O6 | 1.960 | 1 | 0.699 | 0.98 | 0.98 |
| Ti3–O11 | 1.977 | 1 | 0.667 | 0.99 | 0.99 |
| Ti3–O21 | 1.979 | 1 | 0.664 | 0.99 | 0.99 |
| Ti5–O1 | 1.979 | 1 | 0.667 | 0.99 | 0.99 |
| Ti9–O26 | 1.979 | 1 | 0.678 | 0.99 | 0.99 |
| Ti6–O3 | 1.985 | 1 | 0.657 | 0.99 | 0.99 |
| Ti1–O5 | 1.991 | 1 | 0.644 | 1.00 | 1.00 |
| Ti5–O25 | 1.991 | 1 | 0.655 | 1.00 | 1.00 |
| Ti3–O22 | 1.994 | 1 | 0.641 | 1.00 | 1.00 |
| Ti1–O15 | 2.005 | 1 | 0.619 | 1.00 | 1.00 |
| Ti7–O23 | 2.008 | 1 | 0.618 | 1.00 | 1.00 |
| Ti2–O18 | 2.010 | 1 | 0.616 | 1.00 | 1.00 |
| Ti8–O9 | 2.010 | 1 | 0.615 | 1.00 | 1.00 |
| Ti4–O25 | 2.018 | 1 | 0.608 | 1.01 | 1.01 |
| Ti9–O12 | 2.021 | 1 | 0.600 | 1.01 | 1.01 |
| Ti5–O17 | 2.029 | 1 | 0.584 | 1.01 | 1.01 |
| Ti1–O16 | 2.035 | 1 | 0.571 | 1.02 | 1.02 |
| Ti4–O24 | 2.048 | 1 | 0.561 | 1.02 | 1.02 |
| Ti7–O7 | 2.049 | 1 | 0.557 | 1.02 | 1.02 |
| Ti8–O10 | 2.049 | 1 | 0.553 | 1.02 | 1.02 |
| Ti4–O14 | 2.050 | 1 | 0.558 | 1.02 | 1.02 |
| Ti9–O13 | 2.052 | 1 | 0.550 | 1.03 | 1.03 |
| Ti6–O4 | 2.064 | 1 | 0.537 | 1.03 | 1.03 |
| Ti8–O26 | 2.073 | 1 | 0.527 | 1.04 | 1.04 |
| Ti2–O19 | 2.087 | 1 | 0.507 | 1.04 | 1.04 |
| Ti6–O20 | 2.114 | 1 | 0.474 | 1.04 | 1.08 |
| Hg1–O26 | 2.282 | 1 | 0.463 | 1.21 | 1.07 |
| Hg3–O25 | 2.295 | 1 | 0.451 | 1.22 | 1.08 |
| Hg3–O20 | 2.297 | 1 | 0.446 | 1.22 | 1.08 |
| Hg2–O19 | 2.320 | 1 | 0.427 | 1.23 | 1.09 |
| Hg1–O4 | 2.326 | 1 | 0.421 | 1.23 | 1.09 |
| Hg2–O14 | 2.334 | 1 | 0.412 | 1.24 | 1.10 |
| Hg3–O24 | 2.373 | 1 | 0.380 | 1.26 | 1.12 |
| Hg2–O18 | 2.415 | 1 | 0.347 | 1.28 | 1.14 |
| Hg1–O3 | 2.416 | 1 | 0.346 | 1.28 | 1.14 |
| Hg1–O1 | 2.606 | 1 | 0.229 | 1.38 | 1.22 |
| Hg3–O21 | 2.615 | 1 | 0.225 | 1.39 | 1.23 |
| Hg2–O15 | 2.620 | 1 | 0.223 | 1.39 | 1.23 |
| Hg3–O22 | 2.633 | 1 | 0.216 | 1.40 | 1.24 |
| Hg2–O16 | 2.709 | 1 | 0.187 | 1.44 | 1.27 |
| Hg2–O17 | 2.724 | 1 | 0.181 | 1.44 | 1.28 |
| Pb–O8 | 2.528 | 1 | 0.286 | 1.34 | 1.19 |
| Pb–O9 | 2.533 | 1 | 0.283 | 1.34 | 1.19 |
| Pb–O12 | 2.618 | 1 | 0.240 | 1.39 | 1.23 |
| Pb–O26 | 2.696 | 1 | 0.205 | 1.43 | 1.27 |
| Pb–O11 | 2.727 | 1 | 0.195 | 1.45 | 1.28 |
| Pb–O13 | 2.729 | 1 | 0.192 | 1.45 | 1.28 |
| Pb–O2 | 2.736 | 1 | 0.193 | 1.45 | 1.29 |
| Pb–O12 | 2.851 | 1 | 0.155 | 1.51 | 1.34 |
| Pb–O22 | 2.885 | 1 | 0.143 | 1.53 | 1.36 |
| Pb–O10 | 2.892 | 1 | 0.141 | 1.53 | 1.36 |
| Pb–O15 | 2.929 | 1 | 0.135 | 1.55 | 1.38 |
| Sr4–O1 | 2.493 | 1 | 0.250 | 1.30 | 1.20 |
| Sr5–O17 | 2.514 | 1 | 0.238 | 1.31 | 1.21 |
| Sr3–O22 | 2.546 | 1 | 0.223 | 1.32 | 1.22 |
| Sr5–O7 | 2.546 | 1 | 0.223 | 1.32 | 1.22 |
| Sr4–O8 | 2.552 | 1 | 0.219 | 1.33 | 1.22 |
| Sr1–O23 | 2.554 | 1 | 0.219 | 1.33 | 1.23 |
| Sr2–O10 | 2.571 | 1 | 0.211 | 1.34 | 1.23 |
| Sr4–O11 | 2.572 | 1 | 0.210 | 1.34 | 1.23 |
| Sr5–O27 | 2.579 | 1 | 0.207 | 1.34 | 1.24 |
| Sr4–O21 | 2.583 | 1 | 0.205 | 1.34 | 1.24 |
| Sr2–O16 | 2.593 | 1 | 0.201 | 1.35 | 1.24 |
| Sr2–O7 | 2.600 | 1 | 0.197 | 1.35 | 1.25 |
| Sr1–O3 | 2.605 | 1 | 0.196 | 1.35 | 1.25 |
| Sr1–O6 | 2.612 | 1 | 0.193 | 1.36 | 1.25 |
| Sr3–O2 | 2.623 | 1 | 0.187 | 1.36 | 1.26 |
| Sr3–O15 | 2.626 | 1 | 0.187 | 1.37 | 1.26 |
| Sr5–O14 | 2.642 | 1 | 0.180 | 1.37 | 1.27 |
| Sr5–O10 | 2.644 | 1 | 0.179 | 1.37 | 1.27 |
| Sr1–O20 | 2.661 | 1 | 0.173 | 1.38 | 1.28 |
| Sr3–O13 | 2.661 | 1 | 0.174 | 1.38 | 1.28 |
| Sr2–O5 | 2.663 | 1 | 0.173 | 1.38 | 1.28 |
| Sr1–O13 | 2.673 | 1 | 0.169 | 1.39 | 1.28 |
| Sr2–O12 | 2.683 | 1 | 0.167 | 1.40 | 1.29 |
| Sr3–O18 | 2.694 | 1 | 0.163 | 1.40 | 1.29 |
| Sr5–O24 | 2.698 | 1 | 0.160 | 1.40 | 1.30 |
| Sr2–O6 | 2.702 | 1 | 0.158 | 1.41 | 1.30 |
| Sr1–O5 | 2.710 | 1 | 0.159 | 1.41 | 1.30 |
| Sr2–O9 | 2.717 | 1 | 0.155 | 1.41 | 1.30 |
| Sr3–O5 | 2.717 | 1 | 0.155 | 1.39 | 1.33 |
| Sr4–O4 | 2.727 | 1 | 0.152 | 1.42 | 1.31 |
| Sr1–O2 | 2.736 | 1 | 0.148 | 1.42 | 1.31 |
| Sr3–O25 | 2.741 | 1 | 0.148 | 1.40 | 1.34 |
| Sr2–O23 | 2.751 | 1 | 0.141 | 1.40 | 1.35 |
| Sr4–O19 | 2.758 | 1 | 0.141 | 1.41 | 1.35 |
| Sr2–O19 | 2.760 | 1 | 0.142 | 1.41 | 1.35 |
| Sr2–O9 | 2.764 | 1 | 0.140 | 1.41 | 1.35 |
| Sr1–O16 | 2.773 | 1 | 0.136 | 1.41 | 1.36 |
| Sr4–O24 | 2.800 | 1 | 0.131 | 1.43 | 1.37 |
| Sr5–O26 | 2.809 | 1 | 0.128 | 1.43 | 1.38 |
| Sr5–O25 | 2.819 | 1 | 0.124 | 1.44 | 1.38 |
| Sr3–O16 | 2.824 | 1 | 0.123 | 1.44 | 1.38 |
| Sr3–O15 | 2.843 | 1 | 0.118 | 1.45 | 1.39 |
| Sr1–O4 | 2.846 | 1 | 0.116 | 1.45 | 1.39 |
| Sr1–O6 | 2.855 | 1 | 0.115 | 1.46 | 1.40 |
| Sr4–O18 | 2.857 | 1 | 0.113 | 1.46 | 1.40 |
| Sr3–O12 | 2.878 | 1 | 0.109 | 1.47 | 1.41 |
| Sr5–O27 | 2.886 | 1 | 0.108 | 1.47 | 1.41 |
| Sr4–O21 | 2.887 | 1 | 0.108 | 1.47 | 1.41 |
| Sr3–O11 | 2.907 | 1 | 0.103 | 1.48 | 1.42 |
| Sr4–O20 | 2.915 | 1 | 0.103 | 1.49 | 1.43 |
| Sr1–O7 | 2.942 | 1 | 0.097 | 1.50 | 1.44 |
| Sr5–O3 | 2.944 | 1 | 0.097 | 1.50 | 1.44 |
| Sr5–O23 | 2.944 | 1 | 0.096 | 1.50 | 1.44 |
| Sr4–O22 | 2.959 | 1 | 0.094 | 1.51 | 1.45 |
| Sr1–O9 | 2.983 | 1 | 0.090 | 1.52 | 1.46 |
| Sr2–O8 | 3.009 | 1 | 0.086 | 1.53 | 1.47 |
| Ti8–Hg3 | 3.340 | 1 | 0.090 | 1.57 | 1.77 |
| Ti1–Hg1 | 3.381 | 1 | 0.085 | 1.62 | 1.76 |
| Sr3–Ti2 | 3.304 | 1 | 0.083 | 1.62 | 1.69 |

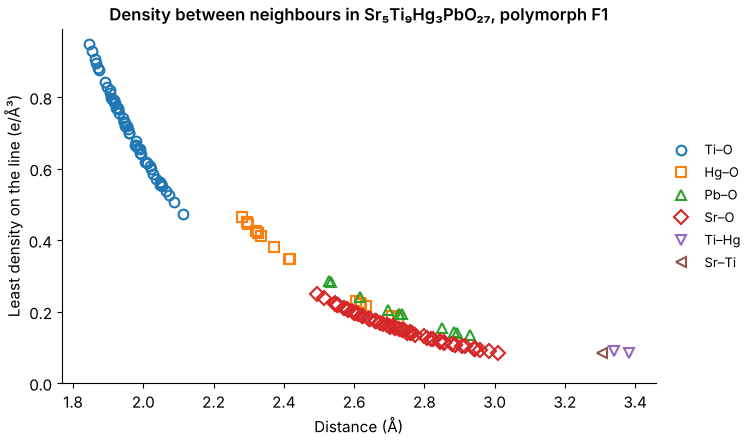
Ordering F1-200 (P1). The least electron density on the straight line between each pair of neighbours, against their distance.

This is the density in e/Å³ along the densest contact of each pair of elements, against the share of the way from the first atom to the second.

| Share | Ti–O, 1.85 Å | Hg–O, 2.28 Å | Pb–O, 2.53 Å | Sr–O, 2.49 Å | Ti–Hg, 3.34 Å | Sr–Ti, 3.30 Å |
| --- | --- | --- | --- | --- | --- | --- |
| 0.15 | 16 | 44.3 | 30.4 | 17 | 5.91 | 5.14 |
| 0.20 | 9.98 | 17.2 | 13.4 | 5.03 | 2.15 | 2.56 |
| 0.25 | 7.24 | 8.83 | 6.04 | 2.91 | 0.697 | 1.3 |
| 0.30 | 4.56 | 4.36 | 2.7 | 1.8 | 0.263 | 0.593 |
| 0.35 | 2.69 | 2.15 | 1.29 | 1.04 | 0.144 | 0.264 |
| 0.40 | 1.63 | 1.13 | 0.679 | 0.587 | 0.106 | 0.133 |
| 0.45 | 1.11 | 0.67 | 0.41 | 0.349 | 0.0919 | 0.0897 |
| 0.50 | 0.95 | 0.491 | 0.301 | 0.257 | 0.0923 | 0.0833 |
| 0.55 | 1.03 | 0.471 | 0.293 | 0.265 | 0.114 | 0.0929 |
| 0.60 | 1.31 | 0.574 | 0.37 | 0.361 | 0.179 | 0.114 |
| 0.65 | 1.81 | 0.824 | 0.555 | 0.569 | 0.341 | 0.158 |
| 0.70 | 2.6 | 1.3 | 0.932 | 0.976 | 0.753 | 0.286 |
| 0.75 | 3.74 | 2.13 | 1.65 | 1.73 | 1.84 | 0.749 |
| 0.80 | 5.24 | 3.48 | 2.91 | 3.03 | 4.93 | 2.26 |
| 0.85 | 7.16 | 5.38 | 4.91 | 5.06 | 13.1 | 6.05 |

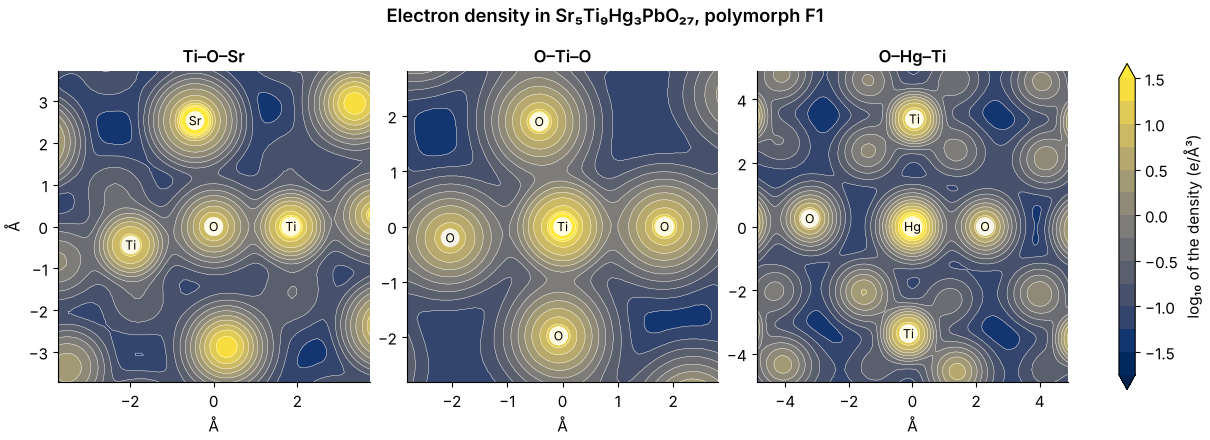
Ordering F1-200 (P1). The density of all electrons in planes through Ti–O–Sr, O–Ti–O and O–Hg–Ti, with contours a quarter of a decade apart. Atoms within 0.35 Å of a plane are labelled.

The electron localisation function, ELF, is near 1 where electrons pair, 0.5 in a uniform gas, and near 0 between closed shells. It was found from the smooth valence orbitals on a grid of 36×60×70 points, so it is only qualitative near a nucleus, and means nothing inside the cores. These are its values along the same lines.

| Share | Ti–O | Hg–O | Pb–O | Sr–O | Ti–Hg | Sr–Ti |
| --- | --- | --- | --- | --- | --- | --- |
| 0.25 | 0.82 | 0.59 | 0.16 | 0.88 | 0.29 | 0.86 |
| 0.30 | 0.79 | 0.53 | 0.25 | 0.87 | 0.06 | 0.73 |
| 0.35 | 0.66 | 0.43 | 0.37 | 0.79 | 0.03 | 0.34 |
| 0.40 | 0.42 | 0.30 | 0.37 | 0.54 | 0.04 | 0.08 |
| 0.45 | 0.24 | 0.18 | 0.24 | 0.21 | 0.05 | 0.03 |
| 0.50 | 0.23 | 0.14 | 0.14 | 0.08 | 0.05 | 0.03 |
| 0.55 | 0.40 | 0.21 | 0.16 | 0.12 | 0.07 | 0.04 |
| 0.60 | 0.64 | 0.42 | 0.34 | 0.36 | 0.14 | 0.04 |
| 0.65 | 0.79 | 0.66 | 0.60 | 0.66 | 0.26 | 0.04 |
| 0.70 | 0.82 | 0.79 | 0.78 | 0.81 | 0.38 | 0.07 |
| 0.75 | 0.80 | 0.82 | 0.83 | 0.84 | 0.48 | 0.32 |

| Pair | Mean ELF where the density is least |
| --- | --- |
| Ti–O | 0.20 |
| Hg–O | 0.12 |
| Pb–O | 0.10 |
| Sr–O | 0.05 |
| Ti–Hg | 0.05 |
| Sr–Ti | 0.03 |

Its maxima above 0.6 that lie over 0.45 Å from every nucleus mark bonding pairs, lone pairs, or the closed outer shell of an anion or a cation. One this close to a heavy atom can lie inside its core. In a void with almost no density the function is unreliable. Those over 0.5 Å beyond the nearest atom's covalent radius aren't listed. This is the highest beside each site.

| Nearest site | ELF | Fractional position | Distance (Å) | Next nearest | Its distance (Å) |
| --- | --- | --- | --- | --- | --- |
| Sr5 | 0.89 | 0.917 0.217 0.029 | 0.70 | O7 | 2.23 |
| Sr4 | 0.89 | 0.250 0.900 0.271 | 0.70 | O1 | 2.19 |
| Sr3 | 0.89 | 0.528 0.467 0.543 | 0.69 | O16 | 2.16 |
| Sr1 | 0.89 | 0.417 0.550 0.857 | 0.71 | O4 | 2.28 |
| Sr2 | 0.89 | 0.750 0.133 0.743 | 0.67 | O7 | 2.29 |
| O20 | 0.86 | 0.778 0.700 0.086 | 0.61 | Ti6 | 1.55 |
| O19 | 0.86 | 0.083 0.050 0.486 | 0.59 | Ti2 | 1.54 |
| O4 | 0.85 | 0.306 0.733 0.100 | 0.60 | Ti6 | 1.94 |
| O25 | 0.85 | 0.694 0.417 0.314 | 0.59 | Ti4 | 1.61 |
| O14 | 0.85 | 0.111 0.367 0.314 | 0.59 | Ti4 | 1.53 |
| O26 | 0.85 | 0.500 0.033 0.900 | 0.60 | Ti8 | 1.85 |
| O24 | 0.85 | 0.056 0.550 0.214 | 0.60 | Ti4 | 1.68 |
| O3 | 0.85 | 0.667 0.750 0.914 | 0.60 | Ti9 | 2.00 |
| O18 | 0.85 | 0.333 0.117 0.343 | 0.61 | Ti5 | 1.66 |
| Ti2 | 0.85 | 0.250 0.133 0.543 | 0.53 | O19 | 1.56 |
| Ti4 | 0.85 | 0.000 0.517 0.300 | 0.52 | O24 | 1.57 |
| Ti6 | 0.85 | 0.722 0.800 0.100 | 0.54 | O20 | 1.61 |
| Ti7 | 0.85 | 0.917 0.467 0.000 | 0.51 | O7 | 1.57 |
| O13 | 0.85 | 0.444 0.700 0.729 | 0.59 | Ti9 | 1.48 |
| Ti8 | 0.85 | 0.250 0.133 0.886 | 0.52 | O10 | 1.54 |
| Ti1 | 0.85 | 0.917 0.467 0.657 | 0.52 | O16 | 1.52 |
| O17 | 0.85 | 0.444 0.033 0.186 | 0.63 | Ti5 | 1.52 |
| O8 | 0.85 | 0.389 0.950 0.443 | 0.58 | Sr4 | 1.97 |
| O16 | 0.85 | 0.778 0.367 0.629 | 0.59 | Ti1 | 1.46 |
| O10 | 0.85 | 0.972 0.067 0.814 | 0.61 | Sr2 | 1.99 |
| Ti9 | 0.85 | 0.611 0.783 0.771 | 0.53 | O13 | 1.56 |
| O7 | 0.85 | 0.722 0.267 0.886 | 0.62 | Sr2 | 1.99 |
| O2 | 0.85 | 0.778 0.633 0.657 | 0.61 | Ti1 | 2.03 |
| O12 | 0.85 | 0.722 0.917 0.629 | 0.58 | Ti3 | 1.96 |
| O1 | 0.85 | 0.056 0.950 0.200 | 0.59 | Sr4 | 1.91 |
| O22 | 0.84 | 0.361 0.600 0.414 | 0.62 | Sr3 | 1.95 |
| O11 | 0.84 | 0.778 0.700 0.414 | 0.58 | Ti3 | 1.51 |
| O23 | 0.84 | 0.111 0.367 0.957 | 0.57 | Ti7 | 1.52 |
| O15 | 0.84 | 0.028 0.467 0.529 | 0.60 | Ti1 | 1.58 |
| O21 | 0.84 | 0.694 0.800 0.300 | 0.60 | Ti3 | 1.60 |
| O5 | 0.84 | 0.083 0.350 0.629 | 0.59 | Ti1 | 1.54 |
| O9 | 0.84 | 0.444 0.150 0.714 | 0.62 | Ti2 | 2.01 |
| O27 | 0.84 | 0.194 0.167 0.071 | 0.62 | Ti5 | 1.91 |
| Ti3 | 0.84 | 0.583 0.800 0.443 | 0.47 | O22 | 1.55 |
| Ti5 | 0.84 | 0.389 0.133 0.214 | 0.53 | O17 | 1.50 |
| O6 | 0.84 | 0.861 0.483 0.829 | 0.63 | Sr1 | 2.01 |
| Hg1 | 0.61 | 0.194 0.800 0.957 | 0.50 | O4 | 1.85 |
| Hg3 | 0.61 | 0.528 0.483 0.200 | 0.51 | O25 | 1.80 |
| Hg2 | 0.61 | 0.889 0.200 0.371 | 0.50 | O14 | 1.83 |

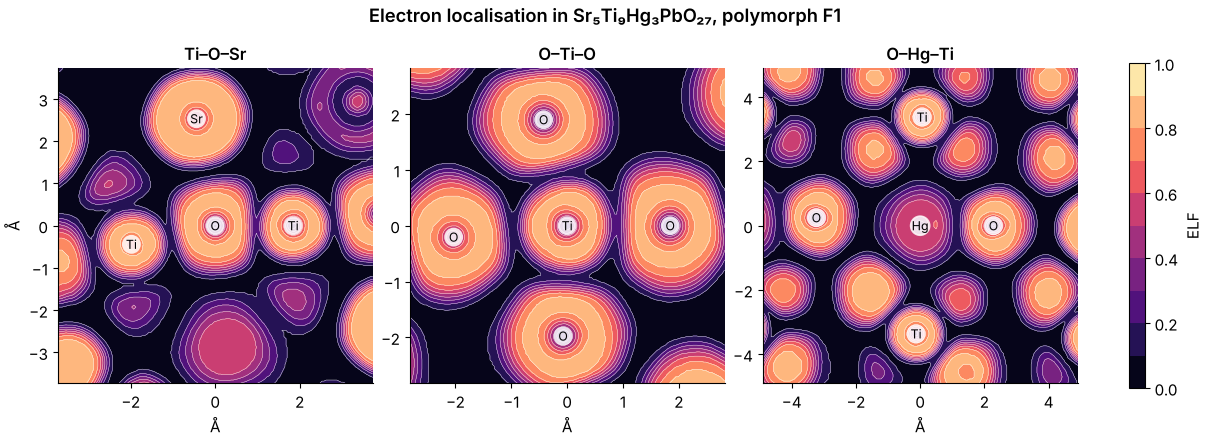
Ordering F1-200 (P1). The electron localisation function of the valence electrons in planes through Ti–O–Sr, O–Ti–O and O–Hg–Ti. Atoms within 0.35 Å of a plane are labelled, and values inside their cores mean nothing. Any specks or ragged edges where the density is low are numerical noise.

VASP averages an electron's electrostatic energy in the smooth density over a small sphere round each nucleus. Between atoms of one element, a lower energy tends to bind the core electrons more tightly. It isn't a core level, which also feels exchange and correlation, and the true shape of the atom's own shells inside its sphere. So calculated core levels can split by more or less. These are VASP's values in eV, with the atoms in order of atomic number.

```
 average (electrostatic) potential at core
       1-117.1634       2-117.0754       3-117.1984       4-117.3176       5-116.9590
       6-117.0563       7-117.0597       8-117.0443       9-117.0403      10-117.0587
      11-117.1393      12-117.0675      13-117.0536      14-117.3045      15-117.1113
      16-117.0642      17-117.1870      18-117.2131      19-117.2332      20-117.2718
      21-117.1163      22-117.0936      23-117.1016      24-117.2258      25-117.2441
      26-117.2542      27-117.1103      28-103.6074      29-103.6505      30-103.8116
      31-103.8111      32-103.8690      33-103.7434      34-103.8230      35-103.6430
      36-103.7051      37 -57.7023      38 -57.6558      39 -57.7485      40 -57.6387
      41 -57.6187      42 -93.7060      43 -93.7057      44 -93.6082      45 -54.2657
```

| Site | Energy at the core (eV) | Below the element's mean (eV) | Madelung potential of the Bader charges (V) | Of the nominal charges (V) |
| --- | --- | --- | --- | --- |
| Sr1 | -57.702 | +0.03 | -15.08 | -20.38 |
| Sr2 | -57.656 | -0.02 | -15.12 | -20.58 |
| Sr3 | -57.748 | +0.08 | -15.01 | -20.07 |
| Sr4 | -57.639 | -0.03 | -15.22 | -20.05 |
| Sr5 | -57.619 | -0.05 | -15.23 | -20.21 |
| Ti1 | -103.607 | -0.13 | -26.99 | -45.57 |
| Ti2 | -103.650 | -0.09 | -26.91 | -45.37 |
| Ti3 | -103.812 | +0.07 | -27.00 | -45.24 |
| Ti4 | -103.811 | +0.07 | -26.79 | -45.05 |
| Ti5 | -103.869 | +0.13 | -27.06 | -45.22 |
| Ti6 | -103.743 | 0.00 | -26.91 | -45.12 |
| Ti7 | -103.823 | +0.08 | -26.88 | -45.33 |
| Ti8 | -103.643 | -0.10 | -26.93 | -45.48 |
| Ti9 | -103.705 | -0.04 | -26.82 | -45.17 |
| Hg1 | -93.706 | +0.03 | -12.43 | -21.02 |
| Hg2 | -93.706 | +0.03 | -12.50 | -21.14 |
| Hg3 | -93.608 | -0.07 | -12.54 | -21.33 |
| Pb | -54.266 | 0.00 | -13.63 | -19.84 |
| O1 | -117.163 | +0.02 | +14.47 | +24.27 |
| O2 | -117.075 | -0.06 | +15.13 | +24.38 |
| O3 | -117.198 | +0.06 | +14.30 | +24.07 |
| O4 | -117.318 | +0.18 | +13.88 | +23.62 |
| O5 | -116.959 | -0.18 | +15.20 | +23.88 |
| O6 | -117.056 | -0.08 | +15.06 | +23.85 |
| O7 | -117.060 | -0.08 | +15.15 | +23.79 |
| O8 | -117.044 | -0.10 | +14.96 | +24.08 |
| O9 | -117.040 | -0.10 | +15.28 | +23.42 |
| O10 | -117.059 | -0.08 | +14.95 | +24.14 |
| O11 | -117.139 | 0.00 | +15.05 | +24.26 |
| O12 | -117.067 | -0.07 | +15.16 | +23.64 |
| O13 | -117.054 | -0.09 | +15.00 | +24.16 |
| O14 | -117.305 | +0.17 | +13.98 | +23.77 |
| O15 | -117.111 | -0.03 | +14.75 | +24.06 |
| O16 | -117.064 | -0.08 | +14.91 | +23.93 |
| O17 | -117.187 | +0.05 | +14.40 | +24.22 |
| O18 | -117.213 | +0.07 | +14.20 | +23.93 |
| O19 | -117.233 | +0.09 | +14.07 | +23.51 |
| O20 | -117.272 | +0.13 | +13.83 | +23.53 |
| O21 | -117.116 | -0.02 | +14.47 | +24.29 |
| O22 | -117.094 | -0.05 | +14.68 | +24.04 |
| O23 | -117.102 | -0.04 | +14.90 | +23.83 |
| O24 | -117.226 | +0.09 | +14.20 | +23.75 |
| O25 | -117.244 | +0.10 | +13.87 | +23.51 |
| O26 | -117.254 | +0.11 | +13.81 | +23.29 |
| O27 | -117.110 | -0.03 | +14.53 | +24.32 |

The Madelung potentials are Ewald sums over point charges at the other nuclei. A higher one binds electrons more tightly, but it leaves out the atom's own charge and the shapes of its neighbours, so it need not follow small shifts. Their energy, E = ½ Σ qV, is -13.73 eV per atom with the Bader charges and -36.56 with the nominal ones.

### Means over the orderings

The weights are scaled to add to one: 0.862 and 0.138. The spread is the weighted standard deviation.

| Element | Bader charge (e) | Spread between orderings (e) | Volume (Å³) |
| --- | --- | --- | --- |
| Sr | +1.613 | 0.001 | 15.11 |
| Ti | +2.322 | 0.001 | 6.86 |
| Hg | +1.088 | 0.000 | 17.14 |
| Pb | +1.425 | 0.000 | 18.25 |
| O | -1.246 | 0.000 | 11.88 |

| Pair | Distance (Å) | Least density (e/Å³) | Orderings that have it |
| --- | --- | --- | --- |
| Ti–O | 1.966 | 0.701 | F1-45 (P1) and F1-200 (P1) |
| Hg–O | 2.383 | 0.393 | F1-45 (P1) and F1-200 (P1) |
| Pb–O | 2.664 | 0.227 | F1-45 (P1) and F1-200 (P1) |
| Sr–O | 2.727 | 0.158 | F1-45 (P1) and F1-200 (P1) |
| Ti–Pb | 3.358 | 0.090 | F1-45 (P1) |
| Sr–Ti | 3.293 | 0.082 | F1-45 (P1) and F1-200 (P1) |
| Ti–Hg | 3.389 | 0.080 | F1-45 (P1) and F1-200 (P1) |

## Thermal expansion and heat capacity of polymorph F1

The phonons here are calculated in the learned interatomic potential that was used for the structure search.

A harmonic crystal doesn't expand. A real one does because its frequencies change with strain, so that straining it can lower the phonons' free energy at the cost of some elastic energy. Two routes are taken. The first expands to first order about the static structure, which gives every direction. The second finds the least of the free energy over several volumes, which also gives the bulk modulus against temperature, but it keeps the static shape of the cell at each volume. Neither includes the change of frequency that the phonons' own amplitudes bring.

Polymorph F1 is an ensemble of orderings. The values are for ordering F1-45 (P1, 45 atoms), ordering F1-200 (P1, 45 atoms) and ordering F1-146 (P1, 45 atoms), which stand for 81%, 12% and 7% of its weight at 300 K, each for itself and for any uncalculated orderings that are assigned to it. Its values are their averages with those weights, scaled to add up to one, at every temperature, and a spread is their weighted standard deviation. Each is a periodic ordering, so disorder within a crystal isn't included. The structure F1-1 wasn't calculated here. Its share is assigned to F1-45, which has nearly the same energy and volume in DFT.

### Ordering F1-45

The ordering (P1, 45 atoms) was taken from DFT and relaxed again in the learned potential, since phonons need a structure at rest in the forces that are used. Its volume went from 11.723 to 11.697 Å³ per atom, a change of −0.2%, and the furthest that an atom moved within the cell was 0.129 Å. The conventional cell is then a = 5.463, b = 9.575 and c = 11.558 Å, with α = 66.3°, β = 76.9° and γ = 73.5°.

The force constants come from moving each of the 45 atoms of the primitive cell by ±0.02 Å along three axes, in a supercell of 3510 atoms whose shortest repeat is 37.0 Å. On a mesh of 10×6×6 wave vectors, which avoids Γ, the frequencies reach 26.02 THz and average 9.76 THz. The lowest is 0.17 THz, so none on this mesh is imaginary.

The softest interpolated modes were calculated again in supercells that hold their wave vectors, which are given in the conventional cell's reciprocal axes.

| q | Atoms in the supercell | Lowest mode as interpolated (THz) | Calculated directly (THz) |
| --- | --- | --- | --- |
| (−1/25, −2/25, 0) | 1125 | 0.10i | 0.34 |
| (0, 0, −1/8) | 360 | 0.19i | 0.42 |

The mesh's modes are spread as follows, per atom of the crystal. Each mode is divided among the elements by their shares of its kinetic energy.

| Frequency (THz) | All | Hg | Ti | O | Sr | Pb |
| --- | --- | --- | --- | --- | --- | --- |
| 0.00 to 0.87 | 0.0023 | 0.0008 | 0.0004 | 0.0004 | 0.0004 | 0.0003 |
| 0.87 to 1.73 | 0.1012 | 0.0620 | 0.0056 | 0.0034 | 0.0031 | 0.0270 |
| 1.73 to 2.60 | 0.1672 | 0.0986 | 0.0097 | 0.0131 | 0.0127 | 0.0331 |
| 2.60 to 3.47 | 0.1616 | 0.0227 | 0.0221 | 0.0291 | 0.0854 | 0.0023 |
| 3.47 to 4.34 | 0.2126 | 0.0044 | 0.0290 | 0.0358 | 0.1426 | 0.0008 |
| 4.34 to 5.20 | 0.1395 | 0.0020 | 0.0370 | 0.0634 | 0.0366 | 0.0006 |
| 5.20 to 6.07 | 0.1659 | 0.0017 | 0.0515 | 0.0933 | 0.0191 | 0.0004 |
| 6.07 to 6.94 | 0.1651 | 0.0013 | 0.0464 | 0.1052 | 0.0118 | 0.0003 |
| 6.94 to 7.81 | 0.1749 | 0.0011 | 0.0513 | 0.1151 | 0.0071 | 0.0003 |
| 7.81 to 8.67 | 0.1679 | 0.0011 | 0.0496 | 0.1128 | 0.0042 | 0.0003 |
| 8.67 to 9.54 | 0.1610 | 0.0008 | 0.0468 | 0.1104 | 0.0027 | 0.0002 |
| 9.54 to 10.41 | 0.1673 | 0.0007 | 0.0466 | 0.1176 | 0.0022 | 0.0002 |
| 10.41 to 11.27 | 0.1520 | 0.0005 | 0.0429 | 0.1070 | 0.0014 | 0.0002 |
| 11.27 to 12.14 | 0.1214 | 0.0004 | 0.0330 | 0.0868 | 0.0010 | 0.0001 |
| 12.14 to 13.01 | 0.1026 | 0.0003 | 0.0215 | 0.0800 | 0.0007 | 0.0001 |
| 13.01 to 13.88 | 0.0823 | 0.0004 | 0.0099 | 0.0717 | 0.0003 | 0.0000 |
| 13.88 to 14.74 | 0.1521 | 0.0004 | 0.0175 | 0.1336 | 0.0005 | 0.0001 |
| 14.74 to 15.61 | 0.1328 | 0.0003 | 0.0195 | 0.1125 | 0.0005 | 0.0000 |
| 15.61 to 16.48 | 0.1010 | 0.0001 | 0.0135 | 0.0871 | 0.0002 | 0.0000 |
| 16.48 to 17.35 | 0.1148 | 0.0001 | 0.0180 | 0.0964 | 0.0003 | 0.0000 |
| 17.35 to 18.21 | 0.0522 | 0.0000 | 0.0113 | 0.0407 | 0.0002 | 0.0000 |
| 18.21 to 19.08 | 0.0026 | 0.0000 | 0.0007 | 0.0019 | 0.0000 | 0.0000 |
| 19.08 to 19.95 | 0.0001 | 0.0000 | 0.0000 | 0.0001 | 0.0000 | 0.0000 |
| 20.82 to 21.68 | 0.0025 | 0.0000 | 0.0002 | 0.0023 | 0.0000 | 0.0000 |
| 21.68 to 22.55 | 0.0227 | 0.0000 | 0.0017 | 0.0209 | 0.0001 | 0.0000 |
| 22.55 to 23.42 | 0.0369 | 0.0000 | 0.0034 | 0.0334 | 0.0001 | 0.0000 |
| 23.42 to 24.28 | 0.0540 | 0.0000 | 0.0049 | 0.0489 | 0.0002 | 0.0000 |
| 24.28 to 25.15 | 0.0506 | 0.0000 | 0.0040 | 0.0464 | 0.0001 | 0.0000 |
| 25.15 to 26.02 | 0.0328 | 0.0000 | 0.0020 | 0.0308 | 0.0000 | 0.0000 |

#### Heat capacity and entropy

With x = hν/kT, a mode adds k·x²eˣ/(eˣ − 1)² to the heat capacity, k[x/(eˣ − 1) − ln(1 − e⁻ˣ)] to the entropy, and hν/2 + kT ln(1 − e⁻ˣ) to the free energy. These are averaged over the mesh, and given per atom. The mean square frequency is 130.29 THz², which corresponds to a Debye temperature of (h/k)·√(5⟨ν²⟩/3) = 707 K.

| T (K) | Free energy (meV) | Energy (meV) | Entropy (k) | Cv (k) | Cv (J/(g K)) |
| --- | --- | --- | --- | --- | --- |
| 0 | 60.57 | 60.57 | 0.0000 | 0.0000 | 0.0000 |
| 30 | 60.52 | 60.72 | 0.0777 | 0.1917 | 0.0340 |
| 40 | 60.42 | 60.94 | 0.1498 | 0.3169 | 0.0562 |
| 50 | 60.26 | 61.27 | 0.2344 | 0.4462 | 0.0791 |
| 75 | 59.50 | 62.58 | 0.4766 | 0.7688 | 0.1363 |
| 100 | 58.19 | 64.57 | 0.7401 | 1.0732 | 0.1903 |
| 125 | 56.30 | 67.18 | 1.0095 | 1.3461 | 0.2387 |
| 150 | 53.84 | 70.34 | 1.2764 | 1.5823 | 0.2806 |
| 200 | 47.23 | 78.00 | 1.7851 | 1.9505 | 0.3459 |
| 250 | 38.52 | 86.99 | 2.2497 | 2.2080 | 0.3915 |
| 300 | 27.91 | 96.91 | 2.6692 | 2.3887 | 0.4236 |
| 350 | 15.58 | 107.50 | 3.0477 | 2.5178 | 0.4465 |
| 400 | 1.70 | 118.56 | 3.3903 | 2.6119 | 0.4632 |
| 450 | −13.59 | 129.97 | 3.7022 | 2.6821 | 0.4756 |
| 500 | −30.17 | 141.65 | 3.9877 | 2.7355 | 0.4851 |
| 600 | −66.77 | 165.57 | 4.4935 | 2.8095 | 0.4982 |
| 700 | −107.41 | 189.99 | 4.9304 | 2.8568 | 0.5066 |
| 800 | −151.59 | 214.76 | 5.3141 | 2.8887 | 0.5123 |
| 900 | −198.88 | 239.75 | 5.6557 | 2.9111 | 0.5162 |
| 1000 | −248.97 | 264.91 | 5.9633 | 2.9275 | 0.5191 |

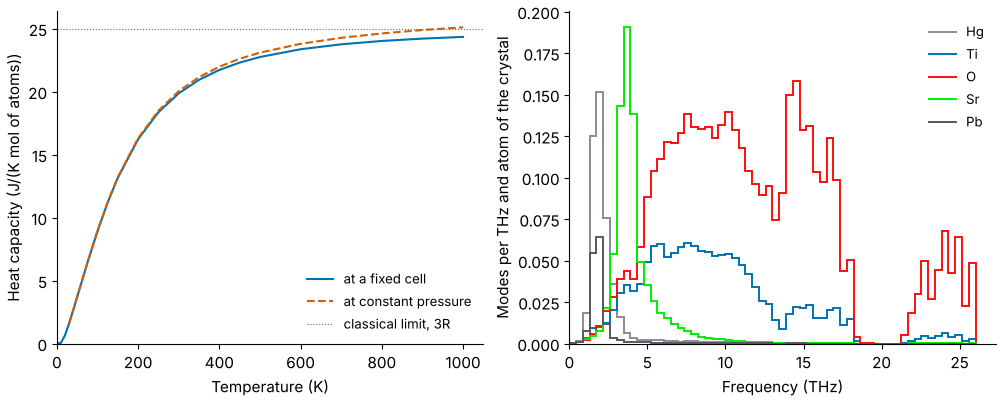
The lattice's heat capacity in ordering F1-45 (left), and the density of the phonons from which it comes, divided among the elements by their shares of each mode's kinetic energy (right).

#### Stiffness

The cell was strained by ±0.6% in each of the six Voigt directions, with shears as engineering strains, and its atoms were relaxed each time. x, y and z are the Cartesian axes in which the conventional cell's unit vectors are a = (1.000, 0.000, 0.005), b = (0.284, −0.959, 0.009), c = (0.232, −0.358, −0.904). Stresses are in GPa, and positive in tension.

| Strain | xx | yy | zz | yz | xz | xy | Energy (meV/atom) | Largest shift (Å) |
| --- | --- | --- | --- | --- | --- | --- | --- | --- |
| +xx | 1.540 | 0.445 | 0.636 | −0.090 | −0.094 | 0.095 | 0.348 | 0.031 |
| −xx | −1.727 | −0.474 | −0.679 | 0.049 | 0.061 | −0.087 | 0.374 | 0.022 |
| +yy | 0.430 | 1.528 | 0.536 | 0.016 | 0.012 | 0.036 | 0.341 | 0.024 |
| −yy | −0.479 | −1.658 | −0.566 | −0.025 | −0.012 | −0.048 | 0.361 | 0.019 |
| +zz | 0.643 | 0.531 | 1.649 | 0.199 | −0.072 | −0.021 | 0.366 | 0.016 |
| −zz | −0.671 | −0.569 | −1.782 | −0.184 | 0.068 | 0.017 | 0.386 | 0.016 |
| +yz | −0.077 | 0.020 | 0.180 | 0.529 | −0.003 | 0.057 | 0.118 | 0.011 |
| −yz | 0.053 | −0.030 | −0.202 | −0.530 | 0.001 | −0.051 | 0.118 | 0.008 |
| +xz | −0.089 | 0.016 | −0.079 | −0.007 | 0.622 | −0.005 | 0.138 | 0.010 |
| −xz | 0.060 | −0.018 | 0.060 | −0.001 | −0.633 | 0.004 | 0.140 | 0.009 |
| +xy | 0.090 | 0.005 | −0.023 | 0.056 | 0.006 | 0.437 | 0.099 | 0.014 |
| −xy | −0.106 | −0.066 | 0.010 | −0.052 | 0.009 | −0.454 | 0.100 | 0.009 |

Each column of the stiffness is the difference between two such stresses over 0.012. So C₁₁ = (1.540 − (−1.727))/0.012 = 272.2 GPa. Making the matrix symmetric and giving it the relaxed structure's symmetry changes no entry by more than 0.6 GPa.

| C (GPa) | xx | yy | zz | yz | xz | xy |
| --- | --- | --- | --- | --- | --- | --- |
| xx | 272.2 | 76.2 | 109.6 | −11.2 | −12.7 | 15.8 |
| yy | 76.2 | 265.5 | 91.8 | 3.7 | 2.4 | 6.4 |
| zz | 109.6 | 91.8 | 285.9 | 31.8 | −11.6 | −2.9 |
| yz | −11.2 | 3.7 | 31.8 | 88.3 | −0.4 | 9.0 |
| xz | −12.7 | 2.4 | −11.6 | −0.4 | 104.5 | −0.5 |
| xy | 15.8 | 6.4 | −2.9 | 9.0 | −0.5 | 74.2 |

Its least eigenvalue is 62.6 GPa, so it resists every strain. Its inverse is the compliance S, and one over the sum of S's upper left nine entries is the static bulk modulus under even pressure, 150.8 GPa.

#### Grüneisen parameters

The force constants were calculated again in each of the twelve strained cells. A mode with eigenvector e and angular frequency ω then has γᵢ = −⟨e|∂D/∂εᵢ|e⟩/(2ω²) = −∂ln ω/∂εᵢ, where D is the dynamical matrix, and its volume parameter is the mean of γ along x, y and z. The optical modes at Γ are these. Modes within 0.005 THz share their mean. No separate long-range electric term is added to the phonons, so the splitting of longitudinal from transverse optical modes is missing at Γ and rough near it.

| Mode | THz | Mostly | γ xx | γ yy | γ zz | γ volume |
| --- | --- | --- | --- | --- | --- | --- |
| 4 | 1.24 | Hg 46% | 11.90 | 2.91 | 1.43 | 5.41 |
| 5 | 1.42 | Hg 60% | 6.21 | 1.81 | 3.88 | 3.97 |
| 6 | 1.54 | Hg 87% | 4.76 | 6.93 | 2.83 | 4.84 |
| 7 | 1.74 | Hg 77% | 6.51 | 2.57 | 0.84 | 3.30 |
| 8 | 1.83 | Pb 65% | 2.02 | 1.33 | −0.66 | 0.90 |
| 9 | 1.90 | Hg 75% | 1.49 | 3.52 | 0.58 | 1.86 |
| 10 | 2.00 | Hg 46% | 4.67 | 1.23 | 1.80 | 2.57 |
| 11 | 2.19 | Pb 41% | 0.37 | 0.48 | 0.69 | 0.51 |
| 12 | 2.21 | Hg 65% | 3.45 | 0.38 | 2.77 | 2.20 |
| 13 | 2.45 | Hg 73% | 1.07 | 1.59 | 1.63 | 1.43 |
| 14 | 2.53 | Hg 55% | 5.13 | −1.59 | 0.48 | 1.34 |
| 15 | 2.70 | Hg 31% | 4.23 | −0.44 | −0.60 | 1.06 |
| 16 | 2.88 | Sr 52% | 0.14 | 0.41 | 0.05 | 0.20 |
| 17 | 2.97 | Hg 44% | 1.91 | 0.07 | 2.19 | 1.39 |
| 18 | 3.12 | Sr 74% | 4.68 | 0.08 | 0.96 | 1.91 |
| 19 | 3.24 | Sr 61% | 2.37 | 0.53 | −0.29 | 0.87 |
| 20 | 3.31 | Sr 71% | 1.98 | 1.62 | 0.90 | 1.50 |
| 21 | 3.34 | O 65% | 2.98 | −0.92 | 0.89 | 0.98 |
| 22 | 3.36 | O 49% | 1.20 | 0.40 | 1.43 | 1.01 |
| 23 | 3.60 | O 45% | 1.71 | −0.26 | 1.96 | 1.14 |
| 24 | 3.67 | Sr 71% | −0.10 | 1.62 | 1.36 | 0.96 |
| 25 | 3.76 | Sr 71% | 0.03 | 2.34 | 2.08 | 1.48 |
| 26 | 3.85 | Sr 49% | −0.56 | 1.58 | −0.07 | 0.32 |
| 27 | 3.92 | Sr 66% | 1.50 | 0.36 | 1.46 | 1.11 |
| 28 | 4.09 | Sr 75% | 3.60 | 0.72 | 1.01 | 1.78 |
| 29 | 4.15 | Sr 63% | 1.97 | 1.81 | 0.80 | 1.53 |
| 30 | 4.26 | Sr 65% | 1.78 | 1.64 | 0.55 | 1.32 |
| 31 | 4.34 | Sr 66% | 1.81 | 0.36 | 1.61 | 1.26 |
| 32 | 4.44 | Sr 59% | 1.25 | 1.20 | 1.52 | 1.32 |
| 33 | 4.66 | Sr 51% | 0.56 | 2.70 | 1.21 | 1.49 |
| 34 | 4.79 | O 53% | 0.15 | 1.88 | 1.18 | 1.07 |
| 35 | 4.80 | Ti 58% | 2.51 | 0.91 | 0.12 | 1.18 |
| 36 | 5.03 | O 42% | 1.00 | 1.39 | 1.71 | 1.37 |
| 37 | 5.22 | O 51% | 0.47 | 0.64 | 1.19 | 0.77 |
| 38 | 5.30 | O 60% | 1.22 | 0.81 | 1.64 | 1.23 |
| 39 | 5.40 | O 64% | −1.01 | 0.53 | 0.33 | −0.05 |
| 40 | 5.43 | Ti 52% | −3.38 | −1.55 | −0.41 | −1.78 |
| 41 | 5.62 | Ti 63% | −0.05 | −1.66 | −2.55 | −1.42 |
| 42 | 5.73 | Ti 46% | 0.13 | 0.54 | −0.73 | −0.02 |
| 43 | 5.81 | O 38% | 2.06 | 1.12 | 1.15 | 1.44 |
| 44 | 5.87 | O 52% | 1.52 | 1.24 | −0.02 | 0.91 |
| 45 | 6.05 | O 61% | 1.17 | 1.81 | 0.89 | 1.29 |
| 46 | 6.24 | O 71% | −1.22 | 2.77 | 1.66 | 1.07 |
| 47 | 6.36 | O 75% | 0.12 | 1.11 | 0.63 | 0.62 |
| 48 | 6.43 | O 72% | −0.35 | 1.10 | −0.83 | −0.03 |
| 49 | 6.61 | O 68% | 0.29 | −0.45 | 0.95 | 0.26 |
| 50 | 6.70 | O 82% | 1.68 | 1.29 | 1.04 | 1.34 |
| 51 | 6.85 | O 61% | 1.04 | 0.79 | 1.30 | 1.04 |
| 52 | 6.89 | O 75% | 1.10 | 0.52 | 0.11 | 0.58 |
| 53 | 7.02 | O 65% | 0.24 | −0.08 | 1.80 | 0.65 |
| 54 | 7.11 | O 52% | −0.57 | 0.48 | 0.29 | 0.07 |
| 55 | 7.18 | O 67% | 0.64 | 0.72 | 1.19 | 0.85 |
| 56 | 7.33 | O 56% | −0.52 | −1.24 | −2.46 | −1.40 |
| 57 | 7.35 | O 73% | 0.59 | 0.35 | 0.85 | 0.60 |
| 58 | 7.56 | O 68% | −0.32 | −0.01 | 0.24 | −0.03 |
| 59 | 7.67 | O 70% | 0.60 | 1.16 | 0.85 | 0.87 |
| 60 | 7.76 | O 70% | 0.96 | 1.08 | 0.88 | 0.97 |
| 61 | 7.91 | O 58% | 1.22 | 0.59 | 1.14 | 0.98 |
| 62 | 8.09 | O 62% | 1.02 | 1.00 | −0.13 | 0.63 |
| 63 | 8.18 | O 52% | 0.76 | 1.51 | 0.88 | 1.05 |
| 64 | 8.27 | O 84% | 0.42 | 1.17 | 0.59 | 0.73 |
| 65 | 8.32 | O 53% | 1.32 | 0.82 | 0.82 | 0.99 |
| 66 | 8.45 | O 65% | −0.02 | 1.23 | 0.75 | 0.65 |
| 67 | 8.58 | O 78% | 0.36 | 1.39 | 0.97 | 0.91 |
| 68 | 8.66 | O 77% | 0.53 | 0.42 | 0.00 | 0.32 |
| 69 | 8.82 | O 56% | 1.20 | 0.71 | 0.39 | 0.76 |
| 70 | 8.96 | O 85% | 0.42 | −0.20 | 0.43 | 0.21 |
| 71 | 9.10 | O 67% | −0.06 | −0.66 | 1.64 | 0.31 |
| 72 | 9.23 | O 84% | 0.73 | 0.61 | 0.64 | 0.66 |
| 73 | 9.42 | O 75% | 0.48 | −0.07 | 0.71 | 0.38 |
| 74 | 9.56 | O 66% | 0.26 | 0.07 | 1.51 | 0.61 |
| 75 | 9.61 | O 54% | 0.78 | 1.06 | 2.91 | 1.58 |
| 76 | 9.75 | O 69% | 0.60 | 0.89 | 1.74 | 1.08 |
| 77 | 9.80 | O 54% | 1.04 | 1.49 | 3.17 | 1.90 |
| 78 | 9.90 | O 55% | 0.53 | 2.11 | 2.79 | 1.81 |
| 79 | 10.01 | O 70% | 0.64 | 1.29 | 1.98 | 1.31 |
| 80 | 10.13 | O 73% | 0.61 | 1.00 | 1.67 | 1.09 |
| 81 | 10.29 | O 61% | 0.54 | 1.49 | 2.34 | 1.46 |
| 82 | 10.50 | O 71% | 0.26 | 1.09 | 1.30 | 0.88 |
| 83 | 10.60 | O 63% | 0.74 | 1.12 | 1.59 | 1.15 |
| 84 | 10.94 | O 69% | 1.68 | 1.16 | 0.74 | 1.19 |
| 85 | 11.05 | O 56% | 1.60 | 0.89 | 1.42 | 1.30 |
| 86 | 11.14 | O 81% | 0.56 | 0.99 | 0.86 | 0.80 |
| 87 | 11.20 | O 69% | 0.79 | 1.71 | 1.01 | 1.17 |
| 88 | 11.36 | O 53% | 2.78 | 1.78 | 1.07 | 1.88 |
| 89 | 11.45 | O 66% | 1.64 | 1.26 | 0.91 | 1.27 |
| 90 | 11.59 | O 74% | 1.37 | 1.22 | 0.58 | 1.06 |
| 91 | 11.71 | O 71% | 1.61 | 1.15 | 0.54 | 1.10 |
| 92 | 11.76 | O 65% | 1.07 | 0.96 | 1.02 | 1.02 |
| 93 | 12.05 | O 63% | 0.87 | 1.17 | 0.86 | 0.97 |
| 94 | 12.14 | O 62% | 0.86 | 1.92 | 0.61 | 1.13 |
| 95 | 12.22 | O 62% | 1.80 | 1.03 | 1.09 | 1.31 |
| 96 | 12.58 | O 85% | 0.96 | 0.56 | 0.81 | 0.78 |
| 97 | 12.74 | O 87% | 0.87 | 1.65 | 0.82 | 1.11 |
| 98 | 12.89 | O 72% | 0.77 | 0.15 | 1.35 | 0.76 |
| 99 | 13.07 | O 92% | 1.04 | 1.10 | 0.84 | 0.99 |
| 100 | 13.23 | O 90% | 1.01 | 1.09 | 0.95 | 1.02 |
| 101 | 13.52 | O 93% | 1.41 | 1.05 | 1.29 | 1.25 |
| 102 | 13.66 | O 92% | 1.10 | 1.12 | 1.30 | 1.17 |
| 103 | 14.00 | O 89% | 1.38 | 1.14 | 1.10 | 1.20 |
| 104 | 14.02 | O 85% | 1.00 | 0.79 | 1.25 | 1.01 |
| 105 | 14.21 | O 90% | 1.23 | 0.76 | 1.40 | 1.13 |
| 106 | 14.33 | O 85% | 0.90 | 0.95 | 0.95 | 0.93 |
| 107 | 14.51 | O 88% | 0.97 | 1.01 | 1.53 | 1.17 |
| 108 | 14.71 | O 86% | 1.08 | 0.68 | 1.70 | 1.15 |
| 109 | 14.85 | O 87% | −0.18 | 1.50 | 1.19 | 0.83 |
| 110 | 15.02 | O 87% | 1.28 | 0.39 | 1.32 | 1.00 |
| 111 | 15.15 | O 86% | 0.96 | 0.90 | 1.35 | 1.07 |
| 112 | 15.29 | O 85% | 0.28 | 0.70 | 1.40 | 0.79 |
| 113 | 15.39 | O 88% | −0.01 | 0.63 | 0.77 | 0.46 |
| 114 | 15.58 | O 83% | 0.57 | 0.26 | 0.78 | 0.54 |
| 115 | 15.70 | O 93% | 1.44 | 0.23 | 0.63 | 0.77 |
| 116 | 15.86 | O 93% | 0.32 | 0.87 | 0.40 | 0.53 |
| 117 | 16.09 | O 85% | 0.52 | 0.58 | 0.81 | 0.64 |
| 118 | 16.15 | O 91% | 0.45 | 1.00 | 0.37 | 0.61 |
| 119 | 16.32 | O 85% | 1.34 | −0.47 | 0.62 | 0.50 |
| 120 | 16.51 | O 92% | 0.84 | 0.63 | 0.55 | 0.68 |
| 121 | 16.72 | O 86% | 0.28 | 0.56 | 0.33 | 0.39 |
| 122 | 16.89 | O 83% | 0.00 | 0.44 | −0.59 | −0.05 |
| 123 | 16.94 | O 85% | 0.03 | −0.52 | 0.17 | −0.11 |
| 124 | 17.10 | O 83% | 0.00 | 0.29 | 0.07 | 0.12 |
| 125 | 17.29 | O 86% | −0.12 | −0.49 | −0.06 | −0.23 |
| 126 | 17.66 | O 86% | −0.21 | −0.06 | −0.10 | −0.12 |
| 127 | 17.79 | O 79% | −0.11 | −0.73 | −0.38 | −0.41 |
| 128 | 22.62 | O 93% | 1.18 | 0.80 | 0.96 | 0.98 |
| 129 | 23.01 | O 92% | 0.89 | 0.82 | 0.80 | 0.83 |
| 130 | 23.92 | O 89% | 0.93 | 0.54 | 0.96 | 0.81 |
| 131 | 24.21 | O 89% | 0.36 | 0.33 | 0.74 | 0.48 |
| 132 | 24.38 | O 91% | 0.72 | 0.68 | 1.14 | 0.85 |
| 133 | 24.61 | O 91% | 0.76 | 0.57 | 0.75 | 0.69 |
| 134 | 25.35 | O 94% | 0.95 | 0.61 | 1.12 | 0.89 |
| 135 | 25.94 | O 95% | 0.95 | 0.82 | 0.77 | 0.85 |

Over the whole mesh, with the branches numbered by frequency at each wave vector:

| Branch | Range (THz) | Mean γ | Its standard deviation | Heat capacity at 300 K (k) | Mostly |
| --- | --- | --- | --- | --- | --- |
| 1 | 0.17 to 1.40 | 5.41 | 3.17 | 0.997 | Hg 71% |
| 2 | 0.40 to 1.50 | 4.39 | 1.41 | 0.996 | Hg 72% |
| 3 | 0.75 to 1.66 | 2.51 | 1.65 | 0.995 | Pb 48% |
| 4 | 1.36 to 1.78 | 3.41 | 0.77 | 0.994 | Hg 58% |
| 5 | 1.47 to 1.83 | 2.88 | 0.64 | 0.994 | Hg 58% |
| 6 | 1.54 to 1.91 | 2.15 | 1.01 | 0.993 | Hg 62% |
| 7 | 1.75 to 1.94 | 1.71 | 0.52 | 0.993 | Hg 67% |
| 8 | 1.82 to 2.01 | 1.49 | 0.38 | 0.992 | Hg 69% |
| 9 | 1.89 to 2.17 | 1.61 | 0.46 | 0.991 | Hg 65% |
| 10 | 2.02 to 2.29 | 1.33 | 0.44 | 0.990 | Hg 55% |
| 11 | 2.12 to 2.42 | 1.32 | 0.37 | 0.989 | Hg 62% |
| 12 | 2.26 to 2.87 | 1.24 | 0.41 | 0.986 | Hg 38% |
| 13 | 2.35 to 2.95 | 1.22 | 0.37 | 0.985 | Hg 37% |
| 14 | 2.45 to 3.11 | 1.30 | 0.44 | 0.983 | Sr 41% |
| 15 | 2.59 to 3.19 | 1.45 | 0.36 | 0.981 | Sr 49% |
| 16 | 2.71 to 3.29 | 1.48 | 0.30 | 0.980 | Sr 54% |
| 17 | 2.85 to 3.36 | 1.47 | 0.29 | 0.979 | Sr 59% |
| 18 | 2.98 to 3.41 | 1.51 | 0.30 | 0.977 | Sr 62% |
| 19 | 3.13 to 3.57 | 1.52 | 0.24 | 0.976 | Sr 65% |
| 20 | 3.22 to 3.63 | 1.49 | 0.21 | 0.975 | Sr 67% |
| 21 | 3.35 to 3.66 | 1.47 | 0.21 | 0.973 | Sr 68% |
| 22 | 3.48 to 3.73 | 1.45 | 0.16 | 0.972 | Sr 68% |
| 23 | 3.55 to 3.83 | 1.40 | 0.21 | 0.971 | Sr 69% |
| 24 | 3.64 to 3.90 | 1.41 | 0.20 | 0.970 | Sr 69% |
| 25 | 3.77 to 3.96 | 1.37 | 0.21 | 0.969 | Sr 69% |
| 26 | 3.83 to 4.04 | 1.43 | 0.24 | 0.967 | Sr 68% |
| 27 | 3.93 to 4.16 | 1.41 | 0.22 | 0.966 | Sr 68% |
| 28 | 4.02 to 4.28 | 1.38 | 0.26 | 0.964 | Sr 67% |
| 29 | 4.14 to 4.45 | 1.28 | 0.24 | 0.962 | Sr 54% |
| 30 | 4.27 to 4.69 | 1.26 | 0.32 | 0.959 | Sr 41% |
| 31 | 4.36 to 4.81 | 1.13 | 0.47 | 0.956 | O 43% |
| 32 | 4.46 to 5.00 | 0.92 | 0.66 | 0.954 | O 46% |
| 33 | 4.63 to 5.08 | 0.64 | 0.88 | 0.951 | O 48% |
| 34 | 4.73 to 5.20 | 0.81 | 0.67 | 0.949 | O 53% |
| 35 | 4.85 to 5.43 | 0.78 | 0.72 | 0.946 | O 52% |
| 36 | 4.98 to 5.50 | 0.98 | 0.52 | 0.943 | O 53% |
| 37 | 5.04 to 5.70 | 0.93 | 0.51 | 0.941 | O 54% |
| 38 | 5.12 to 5.85 | 0.86 | 0.60 | 0.938 | O 55% |
| 39 | 5.24 to 6.04 | 0.82 | 0.56 | 0.936 | O 56% |
| 40 | 5.39 to 6.05 | 0.81 | 0.51 | 0.934 | O 56% |
| 41 | 5.50 to 6.21 | 0.90 | 0.46 | 0.931 | O 58% |
| 42 | 5.62 to 6.29 | 0.90 | 0.54 | 0.928 | O 58% |
| 43 | 5.75 to 6.39 | 0.86 | 0.51 | 0.925 | O 61% |
| 44 | 5.86 to 6.45 | 0.90 | 0.54 | 0.923 | O 60% |
| 45 | 5.89 to 6.58 | 0.96 | 0.47 | 0.920 | O 63% |
| 46 | 6.00 to 6.72 | 0.94 | 0.42 | 0.917 | O 63% |
| 47 | 6.18 to 6.81 | 0.90 | 0.37 | 0.914 | O 65% |
| 48 | 6.22 to 6.93 | 0.83 | 0.35 | 0.912 | O 65% |
| 49 | 6.34 to 7.03 | 0.75 | 0.33 | 0.908 | O 64% |
| 50 | 6.54 to 7.12 | 0.67 | 0.34 | 0.905 | O 64% |
| 51 | 6.67 to 7.24 | 0.64 | 0.33 | 0.903 | O 64% |
| 52 | 6.83 to 7.35 | 0.69 | 0.34 | 0.900 | O 64% |
| 53 | 6.97 to 7.47 | 0.72 | 0.32 | 0.897 | O 66% |
| 54 | 7.07 to 7.55 | 0.74 | 0.32 | 0.894 | O 65% |
| 55 | 7.16 to 7.70 | 0.71 | 0.34 | 0.890 | O 66% |
| 56 | 7.26 to 7.78 | 0.70 | 0.39 | 0.887 | O 66% |
| 57 | 7.43 to 7.87 | 0.69 | 0.37 | 0.884 | O 67% |
| 58 | 7.47 to 8.00 | 0.72 | 0.42 | 0.881 | O 67% |
| 59 | 7.62 to 8.09 | 0.79 | 0.34 | 0.878 | O 67% |
| 60 | 7.71 to 8.23 | 0.80 | 0.36 | 0.875 | O 67% |
| 61 | 7.82 to 8.30 | 0.78 | 0.37 | 0.871 | O 68% |
| 62 | 7.92 to 8.44 | 0.75 | 0.34 | 0.868 | O 66% |
| 63 | 8.03 to 8.62 | 0.74 | 0.38 | 0.865 | O 66% |
| 64 | 8.17 to 8.66 | 0.76 | 0.34 | 0.861 | O 67% |
| 65 | 8.27 to 8.79 | 0.80 | 0.31 | 0.858 | O 68% |
| 66 | 8.40 to 8.92 | 0.74 | 0.28 | 0.854 | O 69% |
| 67 | 8.54 to 9.05 | 0.78 | 0.28 | 0.851 | O 69% |
| 68 | 8.66 to 9.20 | 0.83 | 0.29 | 0.847 | O 69% |
| 69 | 8.71 to 9.26 | 0.84 | 0.26 | 0.844 | O 69% |
| 70 | 8.79 to 9.40 | 0.80 | 0.28 | 0.840 | O 69% |
| 71 | 8.97 to 9.48 | 0.84 | 0.25 | 0.836 | O 70% |
| 72 | 9.08 to 9.63 | 0.90 | 0.27 | 0.832 | O 69% |
| 73 | 9.26 to 9.77 | 0.89 | 0.27 | 0.828 | O 68% |
| 74 | 9.44 to 9.84 | 0.90 | 0.29 | 0.824 | O 68% |
| 75 | 9.57 to 9.93 | 0.93 | 0.30 | 0.820 | O 69% |
| 76 | 9.68 to 10.03 | 0.97 | 0.30 | 0.816 | O 70% |
| 77 | 9.83 to 10.16 | 0.97 | 0.28 | 0.812 | O 70% |
| 78 | 9.94 to 10.26 | 1.03 | 0.26 | 0.809 | O 71% |
| 79 | 10.04 to 10.40 | 1.04 | 0.32 | 0.805 | O 70% |
| 80 | 10.13 to 10.55 | 1.06 | 0.29 | 0.801 | O 71% |
| 81 | 10.19 to 10.61 | 1.09 | 0.28 | 0.797 | O 70% |
| 82 | 10.32 to 10.79 | 1.09 | 0.24 | 0.793 | O 70% |
| 83 | 10.45 to 10.93 | 1.11 | 0.22 | 0.789 | O 71% |
| 84 | 10.54 to 11.02 | 1.17 | 0.25 | 0.785 | O 69% |
| 85 | 10.68 to 11.18 | 1.12 | 0.23 | 0.781 | O 71% |
| 86 | 10.82 to 11.28 | 1.13 | 0.22 | 0.776 | O 70% |
| 87 | 10.94 to 11.41 | 1.11 | 0.27 | 0.771 | O 71% |
| 88 | 11.07 to 11.52 | 1.12 | 0.25 | 0.767 | O 69% |
| 89 | 11.16 to 11.63 | 1.09 | 0.27 | 0.762 | O 70% |
| 90 | 11.31 to 11.79 | 1.08 | 0.24 | 0.756 | O 71% |
| 91 | 11.52 to 11.97 | 1.03 | 0.20 | 0.751 | O 71% |
| 92 | 11.67 to 12.23 | 1.01 | 0.20 | 0.744 | O 74% |
| 93 | 11.88 to 12.49 | 1.05 | 0.19 | 0.738 | O 75% |
| 94 | 12.03 to 12.69 | 1.01 | 0.18 | 0.731 | O 77% |
| 95 | 12.24 to 12.81 | 1.05 | 0.18 | 0.724 | O 79% |
| 96 | 12.38 to 12.97 | 1.10 | 0.20 | 0.719 | O 79% |
| 97 | 12.64 to 13.08 | 1.11 | 0.18 | 0.711 | O 78% |
| 98 | 12.83 to 13.23 | 1.04 | 0.19 | 0.705 | O 79% |
| 99 | 13.07 to 13.59 | 1.09 | 0.12 | 0.695 | O 86% |
| 100 | 13.21 to 13.74 | 1.19 | 0.15 | 0.685 | O 91% |
| 101 | 13.51 to 13.92 | 1.24 | 0.14 | 0.678 | O 91% |
| 102 | 13.67 to 14.06 | 1.18 | 0.10 | 0.671 | O 89% |
| 103 | 13.94 to 14.18 | 1.19 | 0.12 | 0.666 | O 90% |
| 104 | 14.05 to 14.34 | 1.12 | 0.13 | 0.662 | O 87% |
| 105 | 14.19 to 14.46 | 1.06 | 0.12 | 0.657 | O 87% |
| 106 | 14.32 to 14.57 | 1.08 | 0.12 | 0.653 | O 88% |
| 107 | 14.41 to 14.69 | 1.09 | 0.13 | 0.648 | O 87% |
| 108 | 14.57 to 14.83 | 1.02 | 0.14 | 0.643 | O 86% |
| 109 | 14.66 to 14.98 | 0.98 | 0.11 | 0.638 | O 86% |
| 110 | 14.83 to 15.11 | 0.98 | 0.11 | 0.633 | O 85% |
| 111 | 14.97 to 15.32 | 0.91 | 0.15 | 0.627 | O 84% |
| 112 | 15.11 to 15.40 | 0.87 | 0.10 | 0.622 | O 84% |
| 113 | 15.26 to 15.50 | 0.83 | 0.14 | 0.617 | O 85% |
| 114 | 15.48 to 15.68 | 0.71 | 0.10 | 0.611 | O 83% |
| 115 | 15.63 to 15.85 | 0.66 | 0.09 | 0.605 | O 86% |
| 116 | 15.77 to 16.09 | 0.68 | 0.09 | 0.598 | O 88% |
| 117 | 15.94 to 16.23 | 0.60 | 0.09 | 0.592 | O 84% |
| 118 | 16.17 to 16.51 | 0.42 | 0.14 | 0.582 | O 88% |
| 119 | 16.26 to 16.63 | 0.33 | 0.12 | 0.577 | O 86% |
| 120 | 16.40 to 16.86 | 0.30 | 0.19 | 0.572 | O 85% |
| 121 | 16.63 to 16.99 | 0.28 | 0.13 | 0.566 | O 85% |
| 122 | 16.80 to 17.17 | 0.15 | 0.15 | 0.560 | O 83% |
| 123 | 16.98 to 17.32 | −0.06 | 0.14 | 0.554 | O 82% |
| 124 | 17.15 to 17.60 | −0.12 | 0.13 | 0.546 | O 81% |
| 125 | 17.33 to 17.96 | −0.44 | 0.13 | 0.533 | O 78% |
| 126 | 17.71 to 18.27 | −0.47 | 0.08 | 0.521 | O 76% |
| 127 | 18.19 to 22.74 | 1.05 | 0.14 | 0.388 | O 92% |
| 128 | 22.16 to 23.17 | 0.87 | 0.07 | 0.369 | O 91% |
| 129 | 22.76 to 23.89 | 0.82 | 0.06 | 0.355 | O 89% |
| 130 | 23.44 to 24.16 | 0.82 | 0.12 | 0.338 | O 90% |
| 131 | 23.85 to 24.57 | 0.70 | 0.12 | 0.328 | O 91% |
| 132 | 24.12 to 24.97 | 0.66 | 0.10 | 0.321 | O 91% |
| 133 | 24.62 to 25.27 | 0.78 | 0.05 | 0.309 | O 92% |
| 134 | 24.89 to 25.65 | 0.78 | 0.07 | 0.300 | O 93% |
| 135 | 25.58 to 26.02 | 0.83 | 0.02 | 0.284 | O 94% |

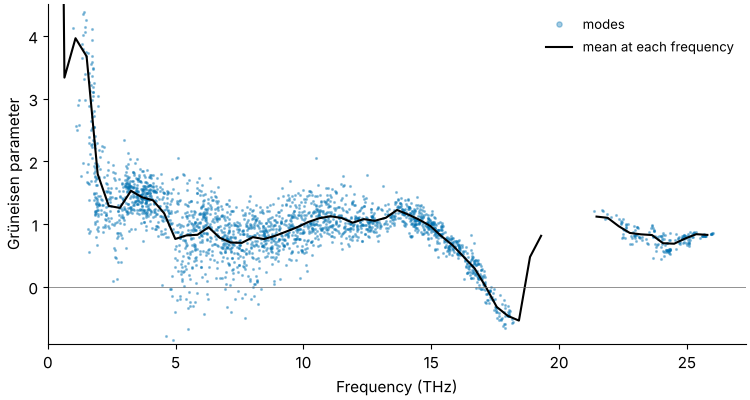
The volume Grüneisen parameters of 2,500 modes of ordering F1-45 picked at random from the mesh, of which 22 lie outside the plot. A positive one softens as the crystal swells. Modes with a negative one hold 3.5% of the heat capacity at 300 K.

#### Expansion to first order

Warming at a fixed cell builds up a thermal pressure, positive in compression, whose slope with temperature is Σ c·γᵢ/V over the modes, where c is a mode's heat capacity. Letting the cell yield turns that into α = S·Σ c·γ/V. At 300 K, Cv = 2.3887 k per atom and V = 11.697 Å³ per atom, so Cv/V = 2.8195 MPa/K.

| Direction | γ, weighted by heat capacity | Thermal pressure's slope (MPa/K) | α (10⁻⁶/K) |
| --- | --- | --- | --- |
| xx | 1.266 | 3.571 | 9.61 |
| yy | 1.031 | 2.908 | 6.43 |
| zz | 1.062 | 2.994 | 4.04 |
| yz | 0.297 | 0.837 | 8.03 |
| xz | 0.052 | 0.146 | 2.94 |
| xy | 0.336 | 0.948 | 9.37 |

The first three add up to a volume coefficient of 20.1×10⁻⁶/K, and the shears are engineering strains. The tensor's principal values are 0.6, 5.2, 14.3×10⁻⁶/K. Zero-point motion alone swells the static cell by 0.45% in volume. The heat capacity at constant pressure adds T·V·α·C·α, which is 0.0206 k per atom at 300 K.

| T (K) | γ = αBV/Cv | α along a (10⁻⁶/K) | along b | along c | α volume | Volume over the static one (%) | Cp (J/(K mol of atoms)) |
| --- | --- | --- | --- | --- | --- | --- | --- |
| 30 | 2.376 | 2.37 | 1.42 | 0.48 | 3.56 | 0.450 | 1.594 |
| 40 | 2.052 | 3.32 | 1.77 | 0.76 | 5.09 | 0.454 | 2.636 |
| 50 | 1.836 | 4.09 | 1.98 | 1.04 | 6.41 | 0.460 | 3.713 |
| 75 | 1.518 | 5.45 | 2.30 | 1.78 | 9.13 | 0.480 | 6.401 |
| 100 | 1.357 | 6.40 | 2.60 | 2.52 | 11.40 | 0.505 | 8.942 |
| 125 | 1.265 | 7.14 | 2.91 | 3.22 | 13.33 | 0.536 | 11.224 |
| 150 | 1.206 | 7.74 | 3.19 | 3.83 | 14.94 | 0.572 | 13.205 |
| 200 | 1.137 | 8.62 | 3.61 | 4.77 | 17.36 | 0.653 | 16.303 |
| 250 | 1.098 | 9.22 | 3.89 | 5.41 | 18.98 | 0.744 | 18.486 |
| 300 | 1.075 | 9.63 | 4.07 | 5.86 | 20.09 | 0.842 | 20.032 |
| 350 | 1.059 | 9.91 | 4.21 | 6.17 | 20.87 | 0.944 | 21.150 |
| 400 | 1.048 | 10.12 | 4.30 | 6.40 | 21.43 | 1.050 | 21.976 |
| 450 | 1.041 | 10.28 | 4.37 | 6.57 | 21.84 | 1.158 | 22.603 |
| 500 | 1.035 | 10.39 | 4.42 | 6.70 | 22.16 | 1.268 | 23.090 |
| 600 | 1.028 | 10.55 | 4.50 | 6.88 | 22.59 | 1.492 | 23.791 |
| 700 | 1.023 | 10.66 | 4.54 | 6.99 | 22.87 | 1.720 | 24.268 |
| 800 | 1.020 | 10.73 | 4.57 | 7.07 | 23.05 | 1.949 | 24.616 |
| 900 | 1.018 | 10.77 | 4.60 | 7.12 | 23.18 | 2.181 | 24.884 |
| 1000 | 1.016 | 10.81 | 4.61 | 7.16 | 23.28 | 2.413 | 25.102 |

Under 30 K the mesh is too coarse for the few modes that count.

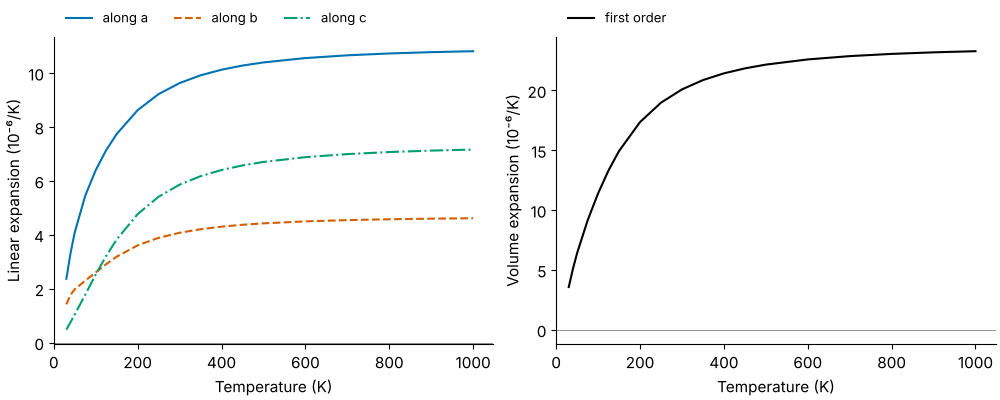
The coefficients of thermal expansion of ordering F1-45, along the conventional cell's axes to first order (left) and of its volume (right).

#### The quasi-harmonic approximation over volume

At each of these volumes the cell's shape and the atoms were relaxed in the static potential, and the phonons were calculated again. Energies are in meV per atom, the static one being measured from the static minimum.

| Change (%) | Volume (Å³/atom) | Static energy | Static pressure (GPa) | Lowest mode (THz) | Mean (THz) | Phonons' free energy at 0 K | 300 K | 600 K | 900 K | In the fit |
| --- | --- | --- | --- | --- | --- | --- | --- | --- | --- | --- |
| −3.5 | 11.287 | 7.49 | 6.141 | 0.28 | 10.064 | 62.43 | 31.07 | −61.30 | −190.94 | no |
| −2.0 | 11.463 | 2.35 | 3.303 | 0.24 | 9.931 | 61.61 | 29.75 | −63.54 | −194.18 | no |
| −1.0 | 11.580 | 0.57 | 1.584 | 0.21 | 9.848 | 61.09 | 28.88 | −65.06 | −196.38 | no |
| 0.0 | 11.697 | 0.00 | 0.000 | 0.17 | 9.764 | 60.57 | 27.91 | −66.77 | −198.88 | no |
| 1.0 | 11.814 | 0.53 | −1.435 | 0.09i | 9.690 | 60.11 | 27.04 | −68.30 | −201.11 | no |
| 2.0 | 11.931 | 2.07 | −2.750 | 0.21i | 9.622 | 59.69 | 26.27 | −69.67 | −203.11 | no |
| 3.5 | 12.106 | 6.07 | −4.510 | 0.30i | 9.526 | 59.10 | 25.12 | −71.73 | −206.13 | no |
| 5.0 | 12.282 | 11.87 | −6.046 | 0.40i | 9.438 | 58.55 | 24.01 | −73.74 | −209.09 | no |
| 7.0 | 12.516 | 21.98 | −7.745 | 0.55i | 9.326 | 57.86 | 22.39 | −76.74 | −213.51 | no |
| 9.5 | 12.808 | 32.90 | −5.631 | 0.32i | 9.481 | 58.81 | 23.01 | −76.11 | −212.75 | no |

Modes that are imaginary or under 0.1 THz are left out of the sums, and take their entropy with them. So the fit uses the longest run of volumes round the static one in which a real lowest mode keeps a third of its frequency, the share that is left out changes by under 0.05%, the cell relaxed, and the results lie on smooth curves.

Fewer than five volumes remain, or the least free energy lies outside them even at 0 K, so this route gives no value.

#### Error bars

The first-order calculation was repeated with a supercell of 1530 atoms, a mesh of 8×4×4 and strains of ±1.0%. Its lowest mode is 0.31 THz. At 300 K the two runs give the following.

| Run | α along a (10⁻⁶/K) | along b | along c | α volume | γ = αBV/Cv | Static B (GPa) | Cp (J/(K mol of atoms)) | Entropy (J/(K mol of atoms)) |
| --- | --- | --- | --- | --- | --- | --- | --- | --- |
| Main | 9.63 | 4.07 | 5.86 | 20.09 | 1.07 | 150.84 | 20.03 | 22.19 |
| Repeated | 7.98 | 4.15 | 5.93 | 18.21 | 0.97 | 150.79 | 19.99 | 22.20 |

| Value | Source | Arithmetic | Change |
| --- | --- | --- | --- |
| Volume expansion, first order (10⁻⁶/K) | supercell, mesh and strain | 18.21 − 20.09 | −1.88 |
| Grüneisen parameter, αBV/Cv | supercell, mesh and strain | 0.97 − 1.07 | −0.10 |
| Cp (J/(K mol of atoms)) | supercell, mesh and strain | 19.99 − 20.03 | −0.04 |
| Cp (J/(K mol of atoms)) | the expansion's bar | 2 × 1.88/20.09 × 0.17, which is Cp − Cv | 0.03 |
| Vibrational entropy (J/(K mol of atoms)) | supercell, mesh and strain | 22.20 − 22.19 | 0.01 |
| Static bulk modulus (GPa) | supercell, mesh and strain | 150.79 − 150.84 | −0.05 |

A value's bar is the root of the sum of the squares of its changes, and at least one in the last place that is printed.

### Ordering F1-200

The ordering (P1, 45 atoms) was taken from DFT and relaxed again in the learned potential, since phonons need a structure at rest in the forces that are used. Its volume went from 11.727 to 11.668 Å³ per atom, a change of −0.5%, and the furthest that an atom moved within the cell was 0.041 Å. The conventional cell is then a = 5.451, b = 9.479 and c = 11.656 Å, with α = 66.5°, β = 89.8° and γ = 73.4°.

The force constants come from moving each of the 45 atoms of the primitive cell by ±0.02 Å along three axes, in a supercell of 3510 atoms whose shortest repeat is 36.7 Å. On a mesh of 10×6×6 wave vectors, which avoids Γ, the frequencies reach 25.66 THz and average 9.70 THz. The lowest is 0.32 THz, so none on this mesh is imaginary.

The softest interpolated modes were calculated again in supercells that hold their wave vectors, which are given in the conventional cell's reciprocal axes.

| q | Atoms in the supercell | Lowest mode as interpolated (THz) | Calculated directly (THz) |
| --- | --- | --- | --- |
| (1/26, −1/13, 1/13) | 1170 | 0.06i | 0.57 |

The mesh's modes are spread as follows, per atom of the crystal. Each mode is divided among the elements by their shares of its kinetic energy.

| Frequency (THz) | All | Hg | Ti | O | Sr | Pb |
| --- | --- | --- | --- | --- | --- | --- |
| 0.00 to 0.86 | 0.0016 | 0.0005 | 0.0003 | 0.0003 | 0.0003 | 0.0002 |
| 0.86 to 1.71 | 0.0993 | 0.0624 | 0.0053 | 0.0033 | 0.0036 | 0.0247 |
| 1.71 to 2.57 | 0.1804 | 0.1128 | 0.0099 | 0.0126 | 0.0091 | 0.0360 |
| 2.57 to 3.42 | 0.1717 | 0.0109 | 0.0215 | 0.0314 | 0.1057 | 0.0022 |
| 3.42 to 4.28 | 0.1805 | 0.0044 | 0.0213 | 0.0312 | 0.1230 | 0.0007 |
| 4.28 to 5.13 | 0.1422 | 0.0016 | 0.0490 | 0.0602 | 0.0309 | 0.0005 |
| 5.13 to 5.99 | 0.1746 | 0.0013 | 0.0518 | 0.0972 | 0.0238 | 0.0004 |
| 5.99 to 6.84 | 0.1678 | 0.0013 | 0.0470 | 0.1058 | 0.0134 | 0.0003 |
| 6.84 to 7.70 | 0.1626 | 0.0010 | 0.0442 | 0.1096 | 0.0075 | 0.0002 |
| 7.70 to 8.55 | 0.1794 | 0.0010 | 0.0467 | 0.1263 | 0.0051 | 0.0002 |
| 8.55 to 9.41 | 0.1385 | 0.0007 | 0.0410 | 0.0939 | 0.0028 | 0.0002 |
| 9.41 to 10.27 | 0.1610 | 0.0005 | 0.0443 | 0.1140 | 0.0020 | 0.0002 |
| 10.27 to 11.12 | 0.1565 | 0.0004 | 0.0466 | 0.1077 | 0.0016 | 0.0002 |
| 11.12 to 11.98 | 0.1300 | 0.0003 | 0.0370 | 0.0915 | 0.0011 | 0.0001 |
| 11.98 to 12.83 | 0.1090 | 0.0002 | 0.0252 | 0.0827 | 0.0007 | 0.0001 |
| 12.83 to 13.69 | 0.0642 | 0.0001 | 0.0128 | 0.0509 | 0.0004 | 0.0001 |
| 13.69 to 14.54 | 0.1362 | 0.0002 | 0.0162 | 0.1191 | 0.0005 | 0.0001 |
| 14.54 to 15.40 | 0.1425 | 0.0001 | 0.0185 | 0.1234 | 0.0004 | 0.0001 |
| 15.40 to 16.25 | 0.1342 | 0.0001 | 0.0171 | 0.1167 | 0.0003 | 0.0000 |
| 16.25 to 17.11 | 0.1007 | 0.0001 | 0.0160 | 0.0844 | 0.0002 | 0.0000 |
| 17.11 to 17.96 | 0.0649 | 0.0000 | 0.0121 | 0.0526 | 0.0002 | 0.0000 |
| 17.96 to 18.82 | 0.0026 | 0.0000 | 0.0006 | 0.0020 | 0.0000 | 0.0000 |
| 19.68 to 20.53 | 0.0001 | 0.0000 | 0.0000 | 0.0001 | 0.0000 | 0.0000 |
| 20.53 to 21.39 | 0.0002 | 0.0000 | 0.0000 | 0.0002 | 0.0000 | 0.0000 |
| 21.39 to 22.24 | 0.0002 | 0.0000 | 0.0000 | 0.0002 | 0.0000 | 0.0000 |
| 22.24 to 23.10 | 0.0438 | 0.0001 | 0.0038 | 0.0397 | 0.0002 | 0.0000 |
| 23.10 to 23.95 | 0.0722 | 0.0001 | 0.0060 | 0.0660 | 0.0002 | 0.0000 |
| 23.95 to 24.81 | 0.0521 | 0.0000 | 0.0037 | 0.0483 | 0.0001 | 0.0000 |
| 24.81 to 25.66 | 0.0309 | 0.0000 | 0.0019 | 0.0289 | 0.0000 | 0.0000 |

#### Heat capacity and entropy

With x = hν/kT, a mode adds k·x²eˣ/(eˣ − 1)² to the heat capacity, k[x/(eˣ − 1) − ln(1 − e⁻ˣ)] to the entropy, and hν/2 + kT ln(1 − e⁻ˣ) to the free energy. These are averaged over the mesh, and given per atom. The mean square frequency is 128.84 THz², which corresponds to a Debye temperature of (h/k)·√(5⟨ν²⟩/3) = 703 K.

| T (K) | Free energy (meV) | Energy (meV) | Entropy (k) | Cv (k) | Cv (J/(g K)) |
| --- | --- | --- | --- | --- | --- |
| 0 | 60.19 | 60.19 | 0.0000 | 0.0000 | 0.0000 |
| 30 | 60.13 | 60.34 | 0.0775 | 0.1966 | 0.0349 |
| 40 | 60.04 | 60.56 | 0.1516 | 0.3250 | 0.0576 |
| 50 | 59.87 | 60.90 | 0.2381 | 0.4559 | 0.0809 |
| 75 | 59.10 | 62.23 | 0.4846 | 0.7799 | 0.1383 |
| 100 | 57.77 | 64.24 | 0.7513 | 1.0838 | 0.1922 |
| 125 | 55.86 | 66.88 | 1.0230 | 1.3559 | 0.2404 |
| 150 | 53.36 | 70.06 | 1.2916 | 1.5913 | 0.2822 |
| 200 | 46.68 | 77.75 | 1.8026 | 1.9578 | 0.3472 |
| 250 | 37.89 | 86.77 | 2.2687 | 2.2140 | 0.3926 |
| 300 | 27.20 | 96.72 | 2.6892 | 2.3937 | 0.4245 |
| 350 | 14.78 | 107.32 | 3.0684 | 2.5220 | 0.4472 |
| 400 | 0.81 | 118.40 | 3.4116 | 2.6155 | 0.4638 |
| 450 | −14.58 | 129.83 | 3.7239 | 2.6851 | 0.4762 |
| 500 | −31.24 | 141.52 | 4.0096 | 2.7381 | 0.4856 |
| 600 | −68.03 | 165.45 | 4.5159 | 2.8114 | 0.4986 |
| 700 | −108.88 | 189.90 | 4.9530 | 2.8583 | 0.5069 |
| 800 | −153.25 | 214.67 | 5.3369 | 2.8899 | 0.5125 |
| 900 | −200.73 | 239.68 | 5.6786 | 2.9121 | 0.5164 |
| 1000 | −251.02 | 264.84 | 5.9863 | 2.9282 | 0.5193 |

#### Stiffness

The cell was strained by ±0.6% in each of the six Voigt directions, with shears as engineering strains, and its atoms were relaxed each time. x, y and z are the Cartesian axes in which the conventional cell's unit vectors are a = (−1.000, 0.000, −0.002), b = (−0.286, 0.958, 0.003), c = (−0.001, 0.418, −0.909). Stresses are in GPa, and positive in tension.

| Strain | xx | yy | zz | yz | xz | xy | Energy (meV/atom) | Largest shift (Å) |
| --- | --- | --- | --- | --- | --- | --- | --- | --- |
| +xx | 1.671 | 0.507 | 0.612 | −0.154 | −0.064 | −0.094 | 0.372 | 0.027 |
| −xx | −1.801 | −0.549 | −0.619 | 0.146 | 0.058 | 0.066 | 0.389 | 0.022 |
| +yy | 0.507 | 1.719 | 0.582 | −0.190 | −0.022 | 0.039 | 0.381 | 0.012 |
| −yy | −0.550 | −1.805 | −0.608 | 0.184 | 0.018 | −0.035 | 0.393 | 0.013 |
| +zz | 0.590 | 0.568 | 1.400 | 0.066 | −0.031 | 0.003 | 0.312 | 0.024 |
| −zz | −0.629 | −0.624 | −1.599 | 0.001 | 0.026 | −0.010 | 0.342 | 0.027 |
| +yz | −0.152 | −0.194 | 0.020 | 0.547 | −0.030 | −0.039 | 0.120 | 0.013 |
| −yz | 0.148 | 0.178 | −0.064 | −0.527 | 0.032 | 0.050 | 0.117 | 0.016 |
| +xz | −0.068 | −0.023 | −0.034 | −0.028 | 0.511 | −0.149 | 0.111 | 0.016 |
| −xz | 0.054 | 0.014 | 0.015 | 0.035 | −0.508 | 0.149 | 0.111 | 0.016 |
| +xy | −0.106 | 0.017 | 0.015 | −0.048 | −0.154 | 0.431 | 0.096 | 0.017 |
| −xy | 0.051 | −0.057 | −0.016 | 0.041 | 0.146 | −0.441 | 0.097 | 0.017 |

Each column of the stiffness is the difference between two such stresses over 0.012. So C₁₁ = (1.671 − (−1.801))/0.012 = 289.4 GPa. Making the matrix symmetric and giving it the relaxed structure's symmetry changes no entry by more than 0.9 GPa.

| C (GPa) | xx | yy | zz | yz | xz | xy |
| --- | --- | --- | --- | --- | --- | --- |
| xx | 289.4 | 88.0 | 102.1 | −25.0 | −10.2 | −13.2 |
| yy | 88.0 | 293.7 | 99.3 | −31.1 | −3.2 | 6.2 |
| zz | 102.1 | 99.3 | 249.9 | 6.2 | −4.4 | 1.8 |
| yz | −25.0 | −31.1 | 6.2 | 89.4 | −5.2 | −7.4 |
| xz | −10.2 | −3.2 | −4.4 | −5.2 | 84.9 | −24.9 |
| xy | −13.2 | 6.2 | 1.8 | −7.4 | −24.9 | 72.7 |

Its least eigenvalue is 48.2 GPa, so it resists every strain. Its inverse is the compliance S, and one over the sum of S's upper left nine entries is the static bulk modulus under even pressure, 152.8 GPa.

#### Grüneisen parameters

The force constants were calculated again in each of the twelve strained cells. A mode with eigenvector e and angular frequency ω then has γᵢ = −⟨e|∂D/∂εᵢ|e⟩/(2ω²) = −∂ln ω/∂εᵢ, where D is the dynamical matrix, and its volume parameter is the mean of γ along x, y and z. The optical modes at Γ are these. Modes within 0.005 THz share their mean. No separate long-range electric term is added to the phonons, so the splitting of longitudinal from transverse optical modes is missing at Γ and rough near it.

| Mode | THz | Mostly | γ xx | γ yy | γ zz | γ volume |
| --- | --- | --- | --- | --- | --- | --- |
| 4 | 1.47 | Pb 48% | 4.80 | 4.18 | −5.58 | 1.13 |
| 5 | 1.60 | Hg 51% | 2.53 | 0.79 | 3.68 | 2.34 |
| 6 | 1.62 | Hg 93% | 2.52 | 2.17 | 4.85 | 3.18 |
| 7 | 1.80 | Hg 55% | 1.21 | 3.01 | 4.17 | 2.80 |
| 8 | 1.86 | Pb 48% | −0.45 | 0.36 | 0.95 | 0.28 |
| 9 | 1.98 | Hg 76% | 5.15 | 1.59 | 3.10 | 3.28 |
| 10 | 2.03 | Hg 81% | 3.83 | 2.00 | 3.59 | 3.14 |
| 11 | 2.16 | Hg 66% | 1.02 | 3.82 | −3.98 | 0.29 |
| 12 | 2.19 | Hg 42% | −0.87 | 0.38 | 2.77 | 0.76 |
| 13 | 2.25 | Hg 85% | −0.02 | 2.87 | 0.13 | 0.99 |
| 14 | 2.36 | O 58% | 2.28 | 1.59 | 4.69 | 2.85 |
| 15 | 2.55 | Hg 47% | 2.87 | 1.52 | 0.24 | 1.54 |
| 16 | 2.64 | Hg 35% | 1.27 | 1.08 | 0.80 | 1.05 |
| 17 | 2.90 | Sr 55% | 1.44 | 3.27 | 2.95 | 2.55 |
| 18 | 3.02 | Sr 62% | 0.75 | 2.34 | 1.16 | 1.42 |
| 19 | 3.14 | Sr 67% | 2.92 | 2.70 | 1.64 | 2.42 |
| 20 | 3.20 | Sr 69% | 0.67 | 1.81 | 1.24 | 1.24 |
| 21 | 3.28 | Sr 65% | 0.77 | 1.04 | −0.62 | 0.39 |
| 22 | 3.36 | Sr 60% | 2.39 | 1.33 | −0.15 | 1.19 |
| 23 | 3.50 | Sr 69% | 1.24 | 2.35 | 1.41 | 1.67 |
| 24 | 3.59 | Sr 42% | 3.40 | 1.25 | 0.41 | 1.68 |
| 25 | 3.64 | Sr 55% | 2.19 | 1.20 | 0.81 | 1.40 |
| 26 | 3.68 | Sr 60% | 2.74 | 0.64 | 1.50 | 1.63 |
| 27 | 3.76 | Sr 34% | 1.25 | 1.23 | −1.66 | 0.27 |
| 28 | 3.90 | Sr 60% | 1.35 | 0.55 | −5.07 | −1.06 |
| 29 | 4.07 | Sr 66% | 1.23 | 0.27 | −2.74 | −0.41 |
| 30 | 4.16 | O 58% | 4.26 | 1.15 | −5.84 | −0.15 |
| 31 | 4.20 | Sr 45% | 0.98 | 0.19 | −0.25 | 0.31 |
| 32 | 4.27 | Ti 48% | 0.83 | −0.04 | −7.58 | −2.26 |
| 33 | 4.35 | Sr 47% | 0.30 | 0.47 | −5.61 | −1.61 |
| 34 | 4.56 | O 44% | 1.92 | 0.60 | −0.07 | 0.82 |
| 35 | 4.61 | Ti 42% | 1.02 | −1.07 | −5.43 | −1.83 |
| 36 | 4.79 | O 44% | 0.10 | −0.26 | −7.01 | −2.39 |
| 37 | 5.10 | O 40% | 2.47 | 1.03 | 1.15 | 1.55 |
| 38 | 5.15 | O 79% | 2.39 | 0.76 | 1.21 | 1.45 |
| 39 | 5.36 | O 47% | 2.35 | 0.75 | −3.90 | −0.27 |
| 40 | 5.39 | O 61% | 0.87 | 1.62 | 1.17 | 1.22 |
| 41 | 5.52 | O 40% | −3.46 | −1.51 | −6.56 | −3.84 |
| 42 | 5.55 | O 45% | 1.41 | 1.70 | 0.96 | 1.36 |
| 43 | 5.60 | O 43% | 1.05 | −2.07 | 0.25 | −0.25 |
| 44 | 5.86 | O 63% | 1.34 | 2.00 | 1.16 | 1.50 |
| 45 | 6.00 | O 56% | 1.56 | 1.42 | 1.39 | 1.45 |
| 46 | 6.04 | O 52% | 1.45 | 0.58 | 0.39 | 0.80 |
| 47 | 6.06 | O 82% | 1.38 | 1.27 | 0.96 | 1.20 |
| 48 | 6.20 | O 58% | 1.48 | −0.28 | −0.16 | 0.35 |
| 49 | 6.24 | O 59% | 0.83 | 1.55 | 1.21 | 1.20 |
| 50 | 6.39 | O 74% | 1.98 | 2.16 | −0.53 | 1.20 |
| 51 | 6.65 | O 65% | 2.64 | 1.42 | 0.75 | 1.60 |
| 52 | 6.80 | O 74% | 0.13 | −0.03 | 0.22 | 0.11 |
| 53 | 6.92 | O 65% | −0.73 | 0.89 | −0.29 | −0.04 |
| 54 | 7.15 | O 73% | 1.35 | 0.99 | 1.12 | 1.15 |
| 55 | 7.20 | O 58% | 0.49 | 0.94 | 0.83 | 0.76 |
| 56 | 7.28 | O 69% | 1.34 | 0.60 | 0.58 | 0.84 |
| 57 | 7.47 | O 71% | 1.97 | 0.97 | 1.68 | 1.54 |
| 58 | 7.59 | O 68% | 0.93 | 0.45 | 1.04 | 0.80 |
| 59 | 7.62 | O 73% | 1.58 | 0.57 | 0.60 | 0.92 |
| 60 | 7.70 | O 69% | 1.14 | 0.87 | 1.13 | 1.05 |
| 61 | 7.89 | O 78% | 1.13 | 0.90 | 0.33 | 0.79 |
| 62 | 7.98 | O 63% | 2.12 | 1.80 | 0.71 | 1.54 |
| 63 | 8.11 | O 84% | 0.45 | 0.83 | −0.16 | 0.37 |
| 64 | 8.15 | O 76% | 0.57 | 0.86 | 0.79 | 0.74 |
| 65 | 8.23 | O 86% | 1.65 | 1.37 | 0.23 | 1.08 |
| 66 | 8.40 | O 63% | 1.10 | 1.19 | 0.32 | 0.87 |
| 67 | 8.49 | O 80% | 0.79 | 0.33 | 0.87 | 0.66 |
| 68 | 8.67 | O 52% | 1.07 | 1.68 | 1.56 | 1.44 |
| 69 | 8.75 | O 63% | 0.48 | 1.13 | 1.50 | 1.04 |
| 70 | 8.94 | O 75% | 1.33 | 1.19 | 0.93 | 1.15 |
| 71 | 9.08 | O 66% | −0.45 | −0.39 | 0.24 | −0.20 |
| 72 | 9.25 | O 68% | 0.48 | 0.71 | 0.08 | 0.43 |
| 73 | 9.41 | O 66% | 1.17 | 0.89 | 1.65 | 1.24 |
| 74 | 9.52 | O 74% | 0.57 | 0.35 | 2.07 | 1.00 |
| 75 | 9.68 | O 79% | 0.93 | 1.01 | 1.49 | 1.14 |
| 76 | 9.75 | O 65% | 0.95 | 1.71 | 2.77 | 1.81 |
| 77 | 9.92 | O 57% | 0.28 | 0.74 | 2.33 | 1.12 |
| 78 | 10.13 | O 82% | 1.27 | 1.23 | 1.17 | 1.22 |
| 79 | 10.20 | Ti 51% | 1.20 | 1.92 | 3.13 | 2.09 |
| 80 | 10.39 | O 70% | 1.72 | 1.57 | 1.16 | 1.48 |
| 81 | 10.42 | O 53% | 0.80 | 1.44 | 3.87 | 2.04 |
| 82 | 10.52 | Ti 52% | 1.95 | 2.04 | 3.98 | 2.66 |
| 83 | 10.63 | O 77% | 1.17 | 1.55 | 0.62 | 1.11 |
| 84 | 10.71 | O 58% | 1.14 | 1.41 | 2.79 | 1.78 |
| 85 | 11.03 | O 73% | 0.78 | 0.62 | 0.56 | 0.65 |
| 86 | 11.11 | O 59% | 1.58 | 1.45 | 1.01 | 1.34 |
| 87 | 11.14 | Ti 52% | 2.86 | 1.92 | 1.23 | 2.00 |
| 88 | 11.32 | O 71% | 1.30 | 1.14 | 0.73 | 1.06 |
| 89 | 11.44 | O 77% | 0.74 | 0.51 | 1.71 | 0.98 |
| 90 | 11.48 | O 79% | 0.95 | 1.02 | 0.95 | 0.97 |
| 91 | 11.53 | O 55% | 1.66 | 1.96 | 0.08 | 1.23 |
| 92 | 11.66 | O 62% | 1.25 | 1.31 | 0.32 | 0.96 |
| 93 | 11.76 | O 66% | 1.25 | 1.08 | 0.54 | 0.96 |
| 94 | 11.90 | O 62% | 1.65 | 1.03 | 0.62 | 1.10 |
| 95 | 12.05 | O 72% | 1.61 | 1.21 | 0.73 | 1.18 |
| 96 | 12.09 | O 54% | 1.85 | 2.12 | 0.74 | 1.57 |
| 97 | 12.61 | O 89% | 1.21 | 1.40 | 0.61 | 1.07 |
| 98 | 12.99 | O 90% | 1.13 | 0.94 | 0.83 | 0.97 |
| 99 | 13.14 | O 82% | 0.85 | 1.34 | 0.07 | 0.75 |
| 100 | 13.18 | O 90% | 1.12 | 0.91 | 0.51 | 0.85 |
| 101 | 13.49 | O 94% | 1.12 | 1.06 | 0.60 | 0.93 |
| 102 | 13.54 | O 87% | 1.27 | 1.06 | 0.34 | 0.89 |
| 103 | 14.14 | O 88% | 0.47 | 1.23 | 1.04 | 0.91 |
| 104 | 14.29 | O 89% | 1.19 | 1.27 | 2.48 | 1.65 |
| 105 | 14.45 | O 89% | 0.90 | 1.22 | 1.36 | 1.16 |
| 106 | 14.62 | O 87% | 0.72 | 0.76 | 0.46 | 0.65 |
| 107 | 14.71 | O 84% | 0.92 | 0.81 | 0.48 | 0.73 |
| 108 | 14.77 | O 81% | 0.74 | 0.44 | −0.21 | 0.32 |
| 109 | 14.84 | O 84% | 1.04 | 0.80 | 0.54 | 0.79 |
| 110 | 14.97 | O 83% | 0.45 | 0.40 | 0.03 | 0.29 |
| 111 | 15.15 | O 90% | 0.64 | 1.07 | 1.40 | 1.03 |
| 112 | 15.27 | O 88% | 0.86 | 0.83 | −0.47 | 0.41 |
| 113 | 15.34 | O 82% | 0.36 | 0.89 | −0.03 | 0.41 |
| 114 | 15.38 | O 89% | 0.61 | 1.08 | 0.37 | 0.69 |
| 115 | 15.68 | O 85% | 0.66 | 0.86 | −0.53 | 0.33 |
| 116 | 15.71 | O 87% | 0.57 | 0.12 | −0.02 | 0.22 |
| 117 | 16.00 | O 90% | 0.51 | 0.55 | −0.67 | 0.13 |
| 118 | 16.09 | O 89% | 0.35 | 0.83 | 1.20 | 0.80 |
| 119 | 16.16 | O 91% | 0.29 | 0.71 | 1.00 | 0.67 |
| 120 | 16.27 | O 91% | 0.97 | 0.42 | 0.94 | 0.78 |
| 121 | 16.43 | O 86% | 0.91 | −0.10 | −0.60 | 0.07 |
| 122 | 16.57 | O 87% | 0.34 | −0.32 | 0.41 | 0.14 |
| 123 | 16.70 | O 91% | 0.70 | 0.26 | −0.76 | 0.06 |
| 124 | 16.92 | O 80% | −0.05 | −0.21 | −0.35 | −0.21 |
| 125 | 17.41 | O 91% | 0.02 | 0.38 | 0.07 | 0.16 |
| 126 | 17.64 | O 80% | −0.67 | −0.13 | 0.47 | −0.11 |
| 127 | 17.85 | O 80% | −0.62 | −0.17 | 0.48 | −0.10 |
| 128 | 22.77 | O 90% | 1.07 | 1.10 | 0.71 | 0.96 |
| 129 | 23.07 | O 92% | 0.84 | 1.02 | 0.65 | 0.84 |
| 130 | 23.66 | O 91% | 0.91 | 1.09 | 0.97 | 0.99 |
| 131 | 23.87 | O 93% | 1.08 | 0.80 | 0.81 | 0.90 |
| 132 | 24.14 | O 91% | 0.89 | 0.80 | 0.78 | 0.82 |
| 133 | 24.39 | O 94% | 1.06 | 0.87 | 0.90 | 0.94 |
| 134 | 24.80 | O 95% | 0.98 | 0.90 | 0.97 | 0.95 |
| 135 | 25.59 | O 95% | 1.00 | 0.98 | 0.91 | 0.97 |

Over the whole mesh, with the branches numbered by frequency at each wave vector:

| Branch | Range (THz) | Mean γ | Its standard deviation | Heat capacity at 300 K (k) | Mostly |
| --- | --- | --- | --- | --- | --- |
| 1 | 0.32 to 1.50 | 2.92 | 1.98 | 0.996 | Hg 48% |
| 2 | 0.49 to 1.54 | 3.20 | 1.13 | 0.996 | Hg 55% |
| 3 | 0.82 to 1.62 | 2.55 | 0.65 | 0.995 | Hg 70% |
| 4 | 1.50 to 1.68 | 2.35 | 0.48 | 0.994 | Hg 76% |
| 5 | 1.56 to 1.80 | 2.12 | 0.63 | 0.994 | Hg 48% |
| 6 | 1.62 to 1.89 | 1.72 | 0.63 | 0.993 | Hg 49% |
| 7 | 1.68 to 2.05 | 2.16 | 0.56 | 0.992 | Hg 64% |
| 8 | 1.80 to 2.07 | 2.19 | 0.55 | 0.992 | Hg 65% |
| 9 | 1.87 to 2.18 | 1.82 | 0.72 | 0.991 | Hg 67% |
| 10 | 1.93 to 2.26 | 1.76 | 0.64 | 0.990 | Hg 69% |
| 11 | 2.00 to 2.32 | 1.60 | 0.42 | 0.989 | Hg 74% |
| 12 | 2.16 to 2.45 | 1.35 | 0.31 | 0.989 | Hg 77% |
| 13 | 2.25 to 2.90 | 1.54 | 0.53 | 0.986 | Sr 32% |
| 14 | 2.34 to 3.03 | 1.55 | 0.47 | 0.984 | Sr 46% |
| 15 | 2.52 to 3.09 | 1.50 | 0.45 | 0.982 | Sr 55% |
| 16 | 2.64 to 3.15 | 1.50 | 0.43 | 0.981 | Sr 60% |
| 17 | 2.81 to 3.25 | 1.59 | 0.44 | 0.980 | Sr 66% |
| 18 | 2.99 to 3.31 | 1.63 | 0.38 | 0.979 | Sr 68% |
| 19 | 3.10 to 3.38 | 1.67 | 0.32 | 0.978 | Sr 69% |
| 20 | 3.16 to 3.49 | 1.57 | 0.31 | 0.976 | Sr 69% |
| 21 | 3.29 to 3.54 | 1.59 | 0.37 | 0.975 | Sr 71% |
| 22 | 3.35 to 3.63 | 1.57 | 0.35 | 0.974 | Sr 71% |
| 23 | 3.43 to 3.71 | 1.54 | 0.35 | 0.973 | Sr 72% |
| 24 | 3.51 to 3.80 | 1.44 | 0.33 | 0.972 | Sr 71% |
| 25 | 3.62 to 3.88 | 1.51 | 0.37 | 0.970 | Sr 71% |
| 26 | 3.68 to 4.04 | 1.44 | 0.41 | 0.969 | Sr 70% |
| 27 | 3.78 to 4.13 | 1.28 | 0.56 | 0.967 | Sr 65% |
| 28 | 3.93 to 4.37 | 1.03 | 0.87 | 0.964 | Sr 56% |
| 29 | 4.08 to 4.61 | 0.38 | 1.39 | 0.962 | Sr 41% |
| 30 | 4.18 to 4.70 | −0.41 | 1.30 | 0.959 | O 41% |
| 31 | 4.29 to 4.84 | −0.28 | 1.27 | 0.956 | O 41% |
| 32 | 4.40 to 4.98 | −0.25 | 1.27 | 0.954 | O 41% |
| 33 | 4.53 to 5.27 | 0.26 | 0.91 | 0.951 | O 45% |
| 34 | 4.64 to 5.35 | 0.28 | 0.89 | 0.949 | O 46% |
| 35 | 4.75 to 5.48 | 0.48 | 0.82 | 0.947 | O 47% |
| 36 | 4.83 to 5.64 | 0.68 | 0.66 | 0.944 | O 52% |
| 37 | 4.92 to 5.73 | 0.85 | 0.65 | 0.941 | O 54% |
| 38 | 5.00 to 5.83 | 0.79 | 0.72 | 0.939 | O 52% |
| 39 | 5.07 to 5.93 | 0.99 | 0.57 | 0.937 | O 56% |
| 40 | 5.19 to 6.06 | 0.96 | 0.49 | 0.935 | O 56% |
| 41 | 5.32 to 6.13 | 0.83 | 0.59 | 0.932 | O 57% |
| 42 | 5.47 to 6.20 | 0.93 | 0.50 | 0.930 | O 59% |
| 43 | 5.53 to 6.37 | 0.90 | 0.45 | 0.928 | O 60% |
| 44 | 5.60 to 6.41 | 0.82 | 0.47 | 0.925 | O 61% |
| 45 | 5.66 to 6.56 | 0.82 | 0.54 | 0.923 | O 61% |
| 46 | 5.80 to 6.64 | 0.77 | 0.52 | 0.920 | O 63% |
| 47 | 5.88 to 6.73 | 0.73 | 0.55 | 0.917 | O 64% |
| 48 | 6.04 to 6.85 | 0.60 | 0.51 | 0.914 | O 64% |
| 49 | 6.17 to 6.90 | 0.59 | 0.50 | 0.912 | O 65% |
| 50 | 6.32 to 7.05 | 0.62 | 0.46 | 0.908 | O 64% |
| 51 | 6.43 to 7.12 | 0.64 | 0.45 | 0.906 | O 65% |
| 52 | 6.64 to 7.22 | 0.67 | 0.42 | 0.902 | O 66% |
| 53 | 6.79 to 7.38 | 0.66 | 0.45 | 0.899 | O 68% |
| 54 | 6.89 to 7.50 | 0.65 | 0.52 | 0.896 | O 68% |
| 55 | 7.10 to 7.62 | 0.69 | 0.46 | 0.893 | O 68% |
| 56 | 7.19 to 7.70 | 0.70 | 0.43 | 0.889 | O 69% |
| 57 | 7.31 to 7.83 | 0.76 | 0.38 | 0.886 | O 69% |
| 58 | 7.44 to 7.93 | 0.76 | 0.38 | 0.883 | O 68% |
| 59 | 7.51 to 8.03 | 0.85 | 0.34 | 0.880 | O 69% |
| 60 | 7.68 to 8.16 | 0.92 | 0.32 | 0.877 | O 69% |
| 61 | 7.74 to 8.21 | 0.93 | 0.34 | 0.874 | O 71% |
| 62 | 7.88 to 8.31 | 0.89 | 0.30 | 0.871 | O 71% |
| 63 | 7.96 to 8.45 | 0.95 | 0.33 | 0.868 | O 71% |
| 64 | 8.05 to 8.52 | 0.90 | 0.33 | 0.865 | O 71% |
| 65 | 8.17 to 8.79 | 0.94 | 0.36 | 0.861 | O 70% |
| 66 | 8.21 to 8.86 | 0.91 | 0.36 | 0.858 | O 70% |
| 67 | 8.38 to 8.97 | 0.94 | 0.39 | 0.855 | O 70% |
| 68 | 8.52 to 9.14 | 1.01 | 0.39 | 0.850 | O 68% |
| 69 | 8.63 to 9.22 | 1.01 | 0.38 | 0.846 | O 66% |
| 70 | 8.78 to 9.32 | 1.01 | 0.36 | 0.842 | O 66% |
| 71 | 8.89 to 9.48 | 0.89 | 0.35 | 0.837 | O 67% |
| 72 | 9.07 to 9.56 | 0.87 | 0.33 | 0.833 | O 69% |
| 73 | 9.20 to 9.67 | 0.94 | 0.34 | 0.829 | O 71% |
| 74 | 9.34 to 9.76 | 1.02 | 0.33 | 0.825 | O 71% |
| 75 | 9.55 to 9.90 | 1.08 | 0.34 | 0.820 | O 70% |
| 76 | 9.69 to 10.01 | 1.13 | 0.30 | 0.817 | O 71% |
| 77 | 9.79 to 10.07 | 1.15 | 0.31 | 0.813 | O 71% |
| 78 | 9.94 to 10.32 | 1.19 | 0.28 | 0.809 | O 72% |
| 79 | 10.02 to 10.41 | 1.21 | 0.29 | 0.805 | O 71% |
| 80 | 10.13 to 10.53 | 1.29 | 0.34 | 0.801 | O 70% |
| 81 | 10.25 to 10.66 | 1.28 | 0.29 | 0.797 | O 71% |
| 82 | 10.34 to 10.74 | 1.31 | 0.33 | 0.793 | O 69% |
| 83 | 10.46 to 10.88 | 1.38 | 0.32 | 0.790 | O 69% |
| 84 | 10.59 to 10.97 | 1.37 | 0.36 | 0.785 | O 68% |
| 85 | 10.70 to 11.10 | 1.33 | 0.36 | 0.781 | O 68% |
| 86 | 10.80 to 11.21 | 1.37 | 0.38 | 0.777 | O 66% |
| 87 | 10.92 to 11.33 | 1.27 | 0.33 | 0.772 | O 68% |
| 88 | 11.05 to 11.54 | 1.19 | 0.26 | 0.767 | O 71% |
| 89 | 11.19 to 11.62 | 1.17 | 0.21 | 0.762 | O 70% |
| 90 | 11.35 to 11.75 | 1.19 | 0.21 | 0.757 | O 69% |
| 91 | 11.46 to 11.99 | 1.11 | 0.22 | 0.752 | O 71% |
| 92 | 11.60 to 12.23 | 1.15 | 0.22 | 0.746 | O 71% |
| 93 | 11.70 to 12.40 | 1.11 | 0.17 | 0.740 | O 75% |
| 94 | 11.82 to 12.49 | 1.08 | 0.17 | 0.735 | O 77% |
| 95 | 12.04 to 12.65 | 1.16 | 0.24 | 0.728 | O 75% |
| 96 | 12.12 to 12.77 | 1.21 | 0.26 | 0.722 | O 77% |
| 97 | 12.50 to 12.99 | 1.21 | 0.40 | 0.715 | O 78% |
| 98 | 12.69 to 13.30 | 1.07 | 0.21 | 0.708 | O 77% |
| 99 | 12.81 to 13.51 | 1.12 | 0.15 | 0.701 | O 72% |
| 100 | 13.14 to 13.78 | 1.18 | 0.18 | 0.684 | O 89% |
| 101 | 13.41 to 14.01 | 1.17 | 0.15 | 0.675 | O 90% |
| 102 | 13.56 to 14.08 | 1.18 | 0.19 | 0.670 | O 88% |
| 103 | 14.01 to 14.25 | 1.11 | 0.18 | 0.665 | O 87% |
| 104 | 14.15 to 14.34 | 1.06 | 0.21 | 0.660 | O 87% |
| 105 | 14.24 to 14.58 | 1.09 | 0.24 | 0.656 | O 87% |
| 106 | 14.30 to 14.63 | 1.11 | 0.27 | 0.651 | O 86% |
| 107 | 14.47 to 14.73 | 0.97 | 0.30 | 0.647 | O 85% |
| 108 | 14.58 to 14.85 | 0.87 | 0.24 | 0.642 | O 86% |
| 109 | 14.72 to 14.96 | 0.80 | 0.22 | 0.638 | O 86% |
| 110 | 14.88 to 15.11 | 0.70 | 0.20 | 0.632 | O 87% |
| 111 | 15.01 to 15.27 | 0.61 | 0.19 | 0.627 | O 88% |
| 112 | 15.14 to 15.38 | 0.50 | 0.24 | 0.622 | O 88% |
| 113 | 15.25 to 15.51 | 0.58 | 0.18 | 0.617 | O 89% |
| 114 | 15.40 to 15.63 | 0.56 | 0.18 | 0.613 | O 89% |
| 115 | 15.55 to 15.84 | 0.36 | 0.21 | 0.607 | O 87% |
| 116 | 15.67 to 15.92 | 0.39 | 0.20 | 0.602 | O 86% |
| 117 | 15.80 to 16.08 | 0.36 | 0.18 | 0.597 | O 85% |
| 118 | 15.97 to 16.29 | 0.30 | 0.26 | 0.590 | O 86% |
| 119 | 16.07 to 16.43 | 0.24 | 0.27 | 0.585 | O 86% |
| 120 | 16.26 to 16.60 | 0.12 | 0.26 | 0.579 | O 86% |
| 121 | 16.35 to 16.75 | −0.01 | 0.18 | 0.573 | O 84% |
| 122 | 16.57 to 16.95 | 0.02 | 0.17 | 0.567 | O 84% |
| 123 | 16.81 to 17.15 | −0.13 | 0.08 | 0.559 | O 81% |
| 124 | 16.99 to 17.49 | −0.04 | 0.15 | 0.548 | O 84% |
| 125 | 17.27 to 17.66 | −0.12 | 0.09 | 0.541 | O 80% |
| 126 | 17.68 to 17.99 | −0.10 | 0.09 | 0.528 | O 78% |
| 127 | 17.87 to 23.01 | 0.81 | 0.13 | 0.374 | O 91% |
| 128 | 22.58 to 23.27 | 0.83 | 0.05 | 0.361 | O 91% |
| 129 | 22.80 to 23.64 | 0.89 | 0.04 | 0.352 | O 90% |
| 130 | 23.14 to 23.95 | 0.87 | 0.05 | 0.342 | O 91% |
| 131 | 23.62 to 24.36 | 0.87 | 0.04 | 0.336 | O 92% |
| 132 | 23.70 to 24.51 | 0.85 | 0.05 | 0.330 | O 92% |
| 133 | 24.08 to 24.82 | 0.91 | 0.04 | 0.322 | O 94% |
| 134 | 24.63 to 25.21 | 0.88 | 0.07 | 0.309 | O 93% |
| 135 | 25.10 to 25.66 | 0.95 | 0.02 | 0.294 | O 94% |

#### Expansion to first order

Warming at a fixed cell builds up a thermal pressure, positive in compression, whose slope with temperature is Σ c·γᵢ/V over the modes, where c is a mode's heat capacity. Letting the cell yield turns that into α = S·Σ c·γ/V. At 300 K, Cv = 2.3937 k per atom and V = 11.668 Å³ per atom, so Cv/V = 2.8324 MPa/K.

| Direction | γ, weighted by heat capacity | Thermal pressure's slope (MPa/K) | α (10⁻⁶/K) |
| --- | --- | --- | --- |
| xx | 1.339 | 3.791 | 9.71 |
| yy | 1.090 | 3.086 | 5.93 |
| zz | 0.733 | 2.077 | 2.14 |
| yz | −0.410 | −1.160 | −8.49 |
| xz | −0.125 | −0.354 | −3.10 |
| xy | 0.027 | 0.077 | 0.34 |

The first three add up to a volume coefficient of 17.8×10⁻⁶/K, and the shears are engineering strains. The tensor's principal values are −0.8, 8.1, 10.4×10⁻⁶/K. Zero-point motion alone swells the static cell by 0.42% in volume. The heat capacity at constant pressure adds T·V·α·C·α, which is 0.0179 k per atom at 300 K.

| T (K) | γ = αBV/Cv | α along a (10⁻⁶/K) | along b | along c | α volume | Volume over the static one (%) | Cp (J/(K mol of atoms)) |
| --- | --- | --- | --- | --- | --- | --- | --- |
| 30 | 1.806 | 0.99 | 0.85 | 1.71 | 2.75 | 0.424 | 1.635 |
| 40 | 1.618 | 1.70 | 1.27 | 2.23 | 4.07 | 0.428 | 2.703 |
| 50 | 1.470 | 2.43 | 1.62 | 2.54 | 5.19 | 0.433 | 3.793 |
| 75 | 1.243 | 4.09 | 2.38 | 3.03 | 7.51 | 0.449 | 6.491 |
| 100 | 1.137 | 5.43 | 3.08 | 3.50 | 9.55 | 0.470 | 9.027 |
| 125 | 1.080 | 6.49 | 3.73 | 3.97 | 11.34 | 0.496 | 11.300 |
| 150 | 1.044 | 7.32 | 4.29 | 4.41 | 12.87 | 0.526 | 13.271 |
| 200 | 1.001 | 8.48 | 5.15 | 5.13 | 15.18 | 0.597 | 16.352 |
| 250 | 0.975 | 9.22 | 5.73 | 5.65 | 16.73 | 0.677 | 18.519 |
| 300 | 0.959 | 9.71 | 6.13 | 6.02 | 17.79 | 0.763 | 20.051 |
| 350 | 0.949 | 10.04 | 6.41 | 6.29 | 18.53 | 0.854 | 21.157 |
| 400 | 0.941 | 10.28 | 6.62 | 6.49 | 19.07 | 0.948 | 21.973 |
| 450 | 0.936 | 10.45 | 6.77 | 6.64 | 19.47 | 1.045 | 22.590 |
| 500 | 0.932 | 10.59 | 6.88 | 6.75 | 19.77 | 1.143 | 23.068 |
| 600 | 0.927 | 10.76 | 7.04 | 6.91 | 20.19 | 1.343 | 23.753 |
| 700 | 0.924 | 10.88 | 7.14 | 7.01 | 20.45 | 1.546 | 24.217 |
| 800 | 0.922 | 10.95 | 7.21 | 7.08 | 20.63 | 1.752 | 24.552 |
| 900 | 0.920 | 11.01 | 7.26 | 7.13 | 20.76 | 1.959 | 24.809 |
| 1000 | 0.919 | 11.05 | 7.29 | 7.17 | 20.85 | 2.167 | 25.015 |

Under 30 K the mesh is too coarse for the few modes that count.

#### The quasi-harmonic approximation over volume

At each of these volumes the cell's shape and the atoms were relaxed in the static potential, and the phonons were calculated again. Energies are in meV per atom, the static one being measured from the static minimum.

| Change (%) | Volume (Å³/atom) | Static energy | Static pressure (GPa) | Lowest mode (THz) | Mean (THz) | Phonons' free energy at 0 K | 300 K | 600 K | 900 K | In the fit |
| --- | --- | --- | --- | --- | --- | --- | --- | --- | --- | --- |
| −3.5 | 11.260 | 7.51 | 6.304 | 0.43 | 10.024 | 62.19 | 30.57 | −62.20 | −192.26 | no |
| −2.0 | 11.435 | 2.35 | 3.304 | 0.40 | 9.851 | 61.11 | 28.74 | −65.37 | −196.87 | yes |
| −1.0 | 11.552 | 0.57 | 1.590 | 0.37 | 9.777 | 60.65 | 28.00 | −66.64 | −198.70 | yes |
| 0.0 | 11.668 | 0.00 | 0.000 | 0.33 | 9.702 | 60.19 | 27.20 | −68.04 | −200.74 | yes |
| 1.0 | 11.785 | 0.54 | −1.457 | 0.28 | 9.626 | 59.71 | 26.27 | −69.69 | −203.15 | yes |
| 2.0 | 11.902 | 2.09 | −2.788 | 0.17 | 9.557 | 59.29 | 25.48 | −71.08 | −205.20 | yes |
| 3.5 | 12.077 | 6.12 | −4.552 | 0.16i | 9.459 | 58.68 | 24.27 | −73.27 | −208.40 | no |
| 5.0 | 12.252 | 11.91 | −5.947 | 0.35i | 9.370 | 58.13 | 22.95 | −75.71 | −212.00 | no |
| 7.0 | 12.485 | 20.56 | −5.429 | 0.55i | 9.403 | 58.33 | 22.97 | −75.88 | −212.31 | no |
| 9.5 | 12.777 | 30.57 | −5.420 | 0.58i | 9.466 | 58.72 | 23.43 | −75.21 | −211.39 | no |

Modes that are imaginary or under 0.1 THz are left out of the sums, and take their entropy with them. So the fit uses the longest run of volumes round the static one in which a real lowest mode keeps a third of its frequency, the share that is left out changes by under 0.05%, the cell relaxed, and the results lie on smooth curves.

The static energy is fitted by a third-order Birch–Murnaghan curve, which gives the calculated pressures within 0.01 GPa, and the phonons' free energy by a parabola, which misses it at 300 K by at most 0.058 meV per atom. Their sum F is least at the equilibrium volume. There B = V·∂²F/∂V², α = (∂s/∂V)/B with s the entropy, and Cp = Cv + T·V·B·α².

| T (K) | Volume (Å³/atom) | B (GPa) | α volume (10⁻⁶/K) | The same to first order | Cp (J/(K mol of atoms)) |
| --- | --- | --- | --- | --- | --- |
| 0 | 11.7173 | 148.5 | 0.0 | 0.0 | 0.000 |
| 50 | 11.7186 | 148.2 | 5.5 | 5.2 | 3.819 |
| 75 | 11.7206 | 147.6 | 8.0 | 7.5 | 6.522 |
| 100 | 11.7233 | 146.8 | 10.2 | 9.5 | 9.062 |
| 125 | 11.7265 | 146.0 | 12.1 | 11.3 | 11.338 |
| 150 | 11.7303 | 145.1 | 13.8 | 12.9 | 13.307 |
| 200 | 11.7393 | 143.1 | 16.5 | 15.2 | 16.382 |
| 250 | 11.7496 | 141.0 | 18.5 | 16.7 | 18.540 |
| 300 | 11.7610 | 138.9 | 20.1 | 17.8 | 20.065 |
| 350 | 11.7732 | 136.7 | 21.3 | 18.5 | 21.165 |
| 400 | 11.7861 | 134.5 | 22.4 | 19.1 | 21.977 |
| 450 | 11.7996 | 132.2 | 23.4 | 19.5 | 22.593 |
| 500 | 11.8137 | 129.9 | 24.3 | 19.8 | 23.073 |
| 600 | 11.8435 | 125.3 | 26.1 | 20.2 | 23.770 |
| 700 | 11.8755 | 120.5 | 27.9 | 20.5 | 24.260 |

By 800 K the least free energy has left the volumes in the fit, and no value is given.

#### Error bars

The first-order calculation was repeated with a supercell of 1530 atoms, a mesh of 8×4×4 and strains of ±1.0%. Its lowest mode is 0.43 THz. At 300 K the two runs give the following.

| Run | α along a (10⁻⁶/K) | along b | along c | α volume | γ = αBV/Cv | Static B (GPa) | Cp (J/(K mol of atoms)) | Entropy (J/(K mol of atoms)) |
| --- | --- | --- | --- | --- | --- | --- | --- | --- |
| Main | 9.71 | 6.13 | 6.02 | 17.79 | 0.96 | 152.76 | 20.05 | 22.36 |
| Repeated | 9.84 | 6.39 | 5.14 | 18.18 | 0.98 | 153.05 | 20.05 | 22.37 |

The fit over volume was repeated without an outer volume.

| Fit | B (GPa) | α volume (10⁻⁶/K) |
| --- | --- | --- |
| All volumes | 138.88 | 20.08 |
| Without the smallest | 144.08 | 19.25 |
| Without the largest | 130.58 | 24.66 |

| Value | Source | Arithmetic | Change |
| --- | --- | --- | --- |
| Volume expansion, first order (10⁻⁶/K) | supercell, mesh and strain | 18.18 − 17.79 | 0.39 |
| Volume expansion, first order (10⁻⁶/K) | the two theories | 20.08 − 17.79 | 2.29 |
| Volume expansion, quasi-harmonic over volume (10⁻⁶/K) | the two theories | 17.79 − 20.08 | −2.29 |
| Volume expansion, quasi-harmonic over volume (10⁻⁶/K) | the fit's range | 24.66 − 20.08 | 4.58 |
| Grüneisen parameter, αBV/Cv | supercell, mesh and strain | 0.98 − 0.96 | 0.02 |
| Grüneisen parameter, αBV/Cv | the two theories | 2.29 × 0.0539, which is BV/Cv in 10⁶ K | 0.12 |
| Cp (J/(K mol of atoms)) | supercell, mesh and strain | 20.05 − 20.05 | 0.00 |
| Cp (J/(K mol of atoms)) | the expansion's bar | 2 × 2.32/19.29 × 0.15, which is Cp − Cv; 19.29 is the sum of the principal expansions without their signs | 0.04 |
| Vibrational entropy (J/(K mol of atoms)) | supercell, mesh and strain | 22.37 − 22.36 | 0.01 |
| Static bulk modulus (GPa) | supercell, mesh and strain | 153.05 − 152.76 | 0.29 |
| Bulk modulus, quasi-harmonic over volume (GPa) | the fit's range | 130.58 − 138.88 | −8.30 |

A value's bar is the root of the sum of the squares of its changes, and at least one in the last place that is printed.

### Ordering F1-146

The ordering (P1, 45 atoms) was taken from DFT and relaxed again in the learned potential, since phonons need a structure at rest in the forces that are used. Its volume went from 11.745 to 11.697 Å³ per atom, a change of −0.4%, and the furthest that an atom moved within the cell was 0.111 Å. The conventional cell is then a = 5.454, b = 9.475 and c = 11.697 Å, with α = 66.4°, β = 90.0° and γ = 73.4°.

The force constants come from moving each of the 45 atoms of the primitive cell by ±0.02 Å along three axes, in a supercell of 3240 atoms whose shortest repeat is 36.3 Å. On a mesh of 10×6×6 wave vectors, which avoids Γ, the frequencies reach 25.72 THz and average 9.75 THz. As interpolated, the lowest is imaginary, at 0.92i THz, and the 0.02% of the modes that are imaginary or under 0.1 THz are left out of every sum.

The softest interpolated modes were calculated again in supercells that hold their wave vectors, which are given in the conventional cell's reciprocal axes.

| q | Atoms in the supercell | Lowest mode as interpolated (THz) | Calculated directly (THz) |
| --- | --- | --- | --- |
| (0, 0, 1/2) | 90 | 1.28i | 1.07i |

The mesh's modes are spread as follows, per atom of the crystal. Each mode is divided among the elements by their shares of its kinetic energy.

| Frequency (THz) | All | Sr | Ti | O | Pb | Hg |
| --- | --- | --- | --- | --- | --- | --- |
| 0.00 to 0.86 | 0.0025 | 0.0003 | 0.0003 | 0.0007 | 0.0002 | 0.0009 |
| 0.86 to 1.71 | 0.1158 | 0.0036 | 0.0051 | 0.0058 | 0.0276 | 0.0738 |
| 1.71 to 2.57 | 0.1649 | 0.0100 | 0.0087 | 0.0152 | 0.0336 | 0.0975 |
| 2.57 to 3.43 | 0.1402 | 0.0840 | 0.0145 | 0.0273 | 0.0018 | 0.0126 |
| 3.43 to 4.29 | 0.2115 | 0.1535 | 0.0190 | 0.0341 | 0.0008 | 0.0041 |
| 4.29 to 5.14 | 0.1337 | 0.0298 | 0.0395 | 0.0621 | 0.0003 | 0.0020 |
| 5.14 to 6.00 | 0.1844 | 0.0213 | 0.0610 | 0.0998 | 0.0004 | 0.0019 |
| 6.00 to 6.86 | 0.1588 | 0.0104 | 0.0477 | 0.0990 | 0.0003 | 0.0014 |
| 6.86 to 7.72 | 0.1680 | 0.0059 | 0.0505 | 0.1101 | 0.0003 | 0.0012 |
| 7.72 to 8.57 | 0.1653 | 0.0039 | 0.0499 | 0.1103 | 0.0002 | 0.0011 |
| 8.57 to 9.43 | 0.1610 | 0.0026 | 0.0458 | 0.1116 | 0.0002 | 0.0008 |
| 9.43 to 10.29 | 0.1696 | 0.0021 | 0.0474 | 0.1193 | 0.0002 | 0.0006 |
| 10.29 to 11.15 | 0.1477 | 0.0015 | 0.0435 | 0.1019 | 0.0002 | 0.0005 |
| 11.15 to 12.00 | 0.1310 | 0.0011 | 0.0343 | 0.0951 | 0.0002 | 0.0004 |
| 12.00 to 12.86 | 0.1016 | 0.0007 | 0.0216 | 0.0790 | 0.0001 | 0.0002 |
| 12.86 to 13.72 | 0.0700 | 0.0004 | 0.0120 | 0.0575 | 0.0001 | 0.0001 |
| 13.72 to 14.58 | 0.1194 | 0.0005 | 0.0148 | 0.1038 | 0.0000 | 0.0002 |
| 14.58 to 15.43 | 0.1304 | 0.0005 | 0.0180 | 0.1117 | 0.0001 | 0.0001 |
| 15.43 to 16.29 | 0.1109 | 0.0002 | 0.0133 | 0.0973 | 0.0000 | 0.0001 |
| 16.29 to 17.15 | 0.1206 | 0.0003 | 0.0180 | 0.1022 | 0.0000 | 0.0001 |
| 17.15 to 18.01 | 0.0733 | 0.0002 | 0.0147 | 0.0584 | 0.0000 | 0.0000 |
| 18.01 to 18.86 | 0.0193 | 0.0001 | 0.0044 | 0.0148 | 0.0000 | 0.0000 |
| 19.72 to 20.58 | 0.0001 | 0.0000 | 0.0000 | 0.0001 | 0.0000 | 0.0000 |
| 20.58 to 21.44 | 0.0002 | 0.0000 | 0.0000 | 0.0002 | 0.0000 | 0.0000 |
| 21.44 to 22.29 | 0.0162 | 0.0000 | 0.0013 | 0.0148 | 0.0000 | 0.0000 |
| 22.29 to 23.15 | 0.0249 | 0.0001 | 0.0022 | 0.0226 | 0.0000 | 0.0000 |
| 23.15 to 24.01 | 0.0554 | 0.0002 | 0.0051 | 0.0501 | 0.0000 | 0.0000 |
| 24.01 to 24.87 | 0.0673 | 0.0002 | 0.0054 | 0.0617 | 0.0000 | 0.0000 |
| 24.87 to 25.72 | 0.0354 | 0.0001 | 0.0021 | 0.0333 | 0.0000 | 0.0000 |

#### Heat capacity and entropy

With x = hν/kT, a mode adds k·x²eˣ/(eˣ − 1)² to the heat capacity, k[x/(eˣ − 1) − ln(1 − e⁻ˣ)] to the entropy, and hν/2 + kT ln(1 − e⁻ˣ) to the free energy. These are averaged over the mesh, and given per atom. The mean square frequency is 130.31 THz², which corresponds to a Debye temperature of (h/k)·√(5⟨ν²⟩/3) = 707 K.

| T (K) | Free energy (meV) | Energy (meV) | Entropy (k) | Cv (k) | Cv (J/(g K)) |
| --- | --- | --- | --- | --- | --- |
| 0 | 60.48 | 60.48 | 0.0000 | 0.0000 | 0.0000 |
| 30 | 60.42 | 60.63 | 0.0828 | 0.1985 | 0.0352 |
| 40 | 60.32 | 60.86 | 0.1568 | 0.3233 | 0.0573 |
| 50 | 60.15 | 61.19 | 0.2428 | 0.4523 | 0.0802 |
| 75 | 59.37 | 62.52 | 0.4875 | 0.7750 | 0.1374 |
| 100 | 58.03 | 64.52 | 0.7527 | 1.0791 | 0.1914 |
| 125 | 56.12 | 67.14 | 1.0234 | 1.3509 | 0.2396 |
| 150 | 53.62 | 70.31 | 1.2910 | 1.5858 | 0.2812 |
| 200 | 46.95 | 77.98 | 1.8004 | 1.9519 | 0.3461 |
| 250 | 38.17 | 86.97 | 2.2652 | 2.2083 | 0.3916 |
| 300 | 27.49 | 96.90 | 2.6847 | 2.3886 | 0.4236 |
| 350 | 15.10 | 107.48 | 3.0632 | 2.5175 | 0.4464 |
| 400 | 1.15 | 118.54 | 3.4058 | 2.6115 | 0.4631 |
| 450 | −14.21 | 129.95 | 3.7176 | 2.6817 | 0.4756 |
| 500 | −30.85 | 141.63 | 4.0030 | 2.7350 | 0.4850 |
| 600 | −67.58 | 165.54 | 4.5088 | 2.8090 | 0.4981 |
| 700 | −108.36 | 189.97 | 4.9456 | 2.8563 | 0.5065 |
| 800 | −152.66 | 214.73 | 5.3292 | 2.8882 | 0.5122 |
| 900 | −200.08 | 239.72 | 5.6707 | 2.9106 | 0.5162 |
| 1000 | −250.30 | 264.87 | 5.9783 | 2.9269 | 0.5191 |

#### Stiffness

The cell was strained by ±0.6% in each of the six Voigt directions, with shears as engineering strains, and its atoms were relaxed each time. x, y and z are the Cartesian axes in which the conventional cell's unit vectors are a = (−1.000, 0.001, 0.000), b = (−0.288, −0.958, −0.001), c = (0.000, −0.418, 0.908). Stresses are in GPa, and positive in tension.

| Strain | xx | yy | zz | yz | xz | xy | Energy (meV/atom) | Largest shift (Å) |
| --- | --- | --- | --- | --- | --- | --- | --- | --- |
| +xx | 1.721 | 0.492 | 0.543 | −0.127 | −0.019 | 0.055 | 0.380 | 0.026 |
| −xx | −1.776 | −0.543 | −0.499 | 0.073 | 0.041 | −0.064 | 0.389 | 0.069 |
| +yy | 0.496 | 1.796 | 0.538 | −0.152 | −0.007 | 0.003 | 0.398 | 0.015 |
| −yy | −0.538 | −1.884 | −0.556 | 0.135 | 0.009 | −0.005 | 0.410 | 0.016 |
| +zz | 0.538 | 0.523 | 1.241 | 0.138 | −0.083 | 0.011 | 0.276 | 0.046 |
| −zz | −0.510 | −0.573 | −1.231 | −0.179 | 0.107 | −0.011 | 0.268 | 0.111 |
| +yz | −0.095 | −0.161 | 0.173 | 0.450 | 0.073 | 0.003 | 0.100 | 0.068 |
| −yz | 0.122 | 0.130 | −0.150 | −0.464 | −0.059 | −0.001 | 0.103 | 0.044 |
| +xz | −0.033 | −0.014 | −0.098 | 0.062 | 0.498 | −0.145 | 0.111 | 0.030 |
| −xz | 0.018 | 0.002 | 0.096 | −0.072 | −0.500 | 0.142 | 0.111 | 0.042 |
| +xy | 0.035 | −0.013 | 0.015 | −0.005 | −0.143 | 0.435 | 0.097 | 0.016 |
| −xy | −0.078 | −0.020 | −0.019 | −0.005 | 0.143 | −0.440 | 0.098 | 0.016 |

Each column of the stiffness is the difference between two such stresses over 0.012. So C₁₁ = (1.721 − (−1.776))/0.012 = 291.5 GPa. Making the matrix symmetric and giving it the relaxed structure's symmetry changes no entry by more than 0.8 GPa.

| C (GPa) | xx | yy | zz | yz | xz | xy |
| --- | --- | --- | --- | --- | --- | --- |
| xx | 291.5 | 86.2 | 87.1 | −17.4 | −4.7 | 9.6 |
| yy | 86.2 | 306.6 | 91.3 | −24.1 | −1.4 | 0.7 |
| zz | 87.1 | 91.3 | 206.1 | 26.7 | −16.0 | 2.3 |
| yz | −17.4 | −24.1 | 26.7 | 76.2 | 11.1 | 0.2 |
| xz | −4.7 | −1.4 | −16.0 | 11.1 | 83.2 | −23.9 |
| xy | 9.6 | 0.7 | 2.3 | 0.2 | −23.9 | 72.9 |

Its least eigenvalue is 44.8 GPa, so it resists every strain. Its inverse is the compliance S, and one over the sum of S's upper left nine entries is the static bulk modulus under even pressure, 142.8 GPa.

#### Grüneisen parameters

The force constants were calculated again in each of the twelve strained cells. A mode with eigenvector e and angular frequency ω then has γᵢ = −⟨e|∂D/∂εᵢ|e⟩/(2ω²) = −∂ln ω/∂εᵢ, where D is the dynamical matrix, and its volume parameter is the mean of γ along x, y and z. The optical modes at Γ are these. Modes within 0.005 THz share their mean. No separate long-range electric term is added to the phonons, so the splitting of longitudinal from transverse optical modes is missing at Γ and rough near it.

| Mode | THz | Mostly | γ xx | γ yy | γ zz | γ volume |
| --- | --- | --- | --- | --- | --- | --- |
| 4 | 1.09 | Hg 53% | −20.77 | 2.75 | 2.36 | −5.22 |
| 5 | 1.49 | Hg 56% | 0.44 | 3.36 | 0.43 | 1.41 |
| 6 | 1.55 | Hg 52% | 2.71 | 2.60 | 1.01 | 2.11 |
| 7 | 1.66 | Hg 67% | 3.25 | 1.90 | −0.17 | 1.66 |
| 8 | 1.73 | Pb 56% | 0.95 | 2.84 | −1.16 | 0.88 |
| 9 | 1.83 | Hg 44% | 3.33 | 1.51 | 3.09 | 2.64 |
| 10 | 1.89 | Hg 54% | 0.80 | 2.65 | 0.84 | 1.43 |
| 11 | 2.04 | Hg 79% | 1.36 | 0.89 | −1.64 | 0.21 |
| 12 | 2.14 | Hg 40% | 1.01 | 1.67 | 3.99 | 2.22 |
| 13 | 2.23 | Hg 57% | −0.44 | 0.93 | 0.25 | 0.25 |
| 14 | 2.31 | Hg 69% | 1.57 | 0.55 | 0.82 | 0.98 |
| 15 | 2.55 | Hg 58% | 0.94 | 0.30 | 0.67 | 0.64 |
| 16 | 2.66 | Hg 48% | 0.40 | 1.48 | −0.19 | 0.57 |
| 17 | 2.73 | O 68% | 0.74 | 0.63 | −6.51 | −1.71 |
| 18 | 3.04 | Sr 46% | 3.79 | 1.82 | 0.23 | 1.95 |
| 19 | 3.12 | Sr 66% | 0.24 | 2.39 | 0.87 | 1.17 |
| 20 | 3.31 | Sr 61% | 2.47 | 1.63 | 1.68 | 1.92 |
| 21 | 3.43 | Sr 72% | 0.61 | 2.32 | −0.51 | 0.81 |
| 22 | 3.46 | Sr 71% | 1.78 | 0.77 | 0.96 | 1.17 |
| 23 | 3.63 | Sr 77% | 2.15 | 1.66 | 1.41 | 1.74 |
| 24 | 3.71 | Sr 67% | 2.17 | 1.65 | 0.50 | 1.44 |
| 25 | 3.75 | Sr 65% | 1.96 | 1.56 | 1.11 | 1.55 |
| 26 | 3.87 | Sr 55% | 1.04 | 1.33 | −0.46 | 0.64 |
| 27 | 3.90 | Sr 77% | 0.70 | 1.28 | 1.21 | 1.06 |
| 28 | 4.10 | Sr 70% | 2.21 | 2.22 | −0.61 | 1.27 |
| 29 | 4.10 | Sr 55% | 2.21 | 2.22 | −0.61 | 1.27 |
| 30 | 4.32 | Sr 67% | 2.90 | 1.23 | 1.76 | 1.96 |
| 31 | 4.46 | O 47% | 1.64 | 2.02 | 1.22 | 1.63 |
| 32 | 4.49 | Sr 55% | 0.20 | 0.69 | 1.05 | 0.65 |
| 33 | 4.66 | O 53% | 2.32 | 0.48 | 0.70 | 1.17 |
| 34 | 4.85 | O 53% | 0.63 | 2.45 | −2.27 | 0.27 |
| 35 | 4.95 | O 61% | 1.55 | 0.92 | −2.68 | −0.07 |
| 36 | 5.02 | O 75% | 0.99 | 1.86 | 0.46 | 1.10 |
| 37 | 5.03 | Ti 55% | −0.46 | −0.23 | −2.96 | −1.22 |
| 38 | 5.21 | O 37% | 1.79 | 1.07 | −1.64 | 0.40 |
| 39 | 5.22 | Ti 52% | 0.11 | 0.78 | −5.00 | −1.37 |
| 40 | 5.43 | O 50% | 0.94 | 1.02 | −1.54 | 0.14 |
| 41 | 5.57 | O 48% | 0.28 | 0.68 | −4.06 | −1.03 |
| 42 | 5.62 | O 73% | 0.62 | 1.97 | −0.59 | 0.67 |
| 43 | 5.65 | Ti 51% | 1.51 | −0.26 | −0.46 | 0.26 |
| 44 | 5.76 | O 60% | 0.33 | 1.20 | 0.40 | 0.64 |
| 45 | 5.84 | O 49% | 0.69 | 1.17 | 0.50 | 0.79 |
| 46 | 5.92 | O 52% | 1.26 | 1.04 | 0.51 | 0.94 |
| 47 | 6.13 | O 62% | 0.42 | 1.50 | −0.58 | 0.44 |
| 48 | 6.22 | O 77% | 0.54 | 1.04 | −1.28 | 0.10 |
| 49 | 6.36 | O 60% | 0.58 | 1.04 | 1.66 | 1.09 |
| 50 | 6.58 | O 64% | 1.72 | 0.70 | 0.03 | 0.82 |
| 51 | 6.65 | O 56% | 0.38 | 1.19 | −1.69 | −0.04 |
| 52 | 6.76 | O 59% | 0.44 | 0.05 | 0.21 | 0.24 |
| 53 | 6.87 | O 61% | 1.79 | 1.04 | −0.39 | 0.81 |
| 54 | 7.05 | O 58% | −1.42 | −1.03 | −5.55 | −2.67 |
| 55 | 7.24 | O 70% | 0.14 | 0.37 | −0.49 | 0.00 |
| 56 | 7.33 | O 63% | 1.15 | 0.36 | 0.84 | 0.78 |
| 57 | 7.42 | O 73% | 1.13 | 1.63 | 0.21 | 0.99 |
| 58 | 7.59 | O 73% | 1.48 | 1.21 | 0.35 | 1.01 |
| 59 | 7.69 | O 70% | 0.57 | 0.85 | 0.57 | 0.66 |
| 60 | 7.80 | O 73% | 1.02 | 1.16 | −0.18 | 0.67 |
| 61 | 7.90 | O 65% | 1.51 | 0.99 | 1.09 | 1.19 |
| 62 | 8.06 | O 54% | 1.24 | 1.23 | 0.38 | 0.95 |
| 63 | 8.21 | O 77% | 1.25 | 1.03 | −0.41 | 0.63 |
| 64 | 8.24 | O 72% | 0.64 | 0.96 | 0.14 | 0.58 |
| 65 | 8.33 | O 79% | 1.34 | 1.20 | 0.80 | 1.11 |
| 66 | 8.49 | O 55% | 1.11 | 1.42 | −0.05 | 0.83 |
| 67 | 8.52 | O 49% | 1.61 | 1.56 | 1.32 | 1.50 |
| 68 | 8.71 | O 58% | 1.74 | 1.63 | 0.51 | 1.29 |
| 69 | 8.86 | O 81% | 1.13 | 0.89 | 0.45 | 0.83 |
| 70 | 8.94 | O 66% | 1.14 | 0.93 | 0.12 | 0.73 |
| 71 | 9.08 | O 73% | 0.80 | 1.11 | 1.15 | 1.02 |
| 72 | 9.15 | O 70% | 1.14 | 1.03 | 1.26 | 1.14 |
| 73 | 9.40 | O 74% | 0.68 | 0.54 | 1.69 | 0.97 |
| 74 | 9.47 | O 72% | −0.13 | 0.00 | 0.73 | 0.20 |
| 75 | 9.65 | Ti 62% | 0.79 | 1.51 | 4.92 | 2.41 |
| 76 | 9.70 | O 75% | 1.05 | 0.86 | 1.63 | 1.18 |
| 77 | 9.76 | O 57% | 1.03 | 1.21 | 4.23 | 2.16 |
| 78 | 9.88 | O 81% | 0.82 | 0.85 | 0.80 | 0.82 |
| 79 | 10.01 | O 70% | 1.34 | 1.25 | 1.22 | 1.27 |
| 80 | 10.26 | O 79% | 1.31 | 1.15 | 1.16 | 1.21 |
| 81 | 10.30 | O 69% | 0.63 | 0.72 | 1.31 | 0.89 |
| 82 | 10.35 | O 61% | 1.57 | 1.75 | 0.40 | 1.24 |
| 83 | 10.43 | O 71% | 0.58 | 0.90 | 1.50 | 0.99 |
| 84 | 10.60 | O 74% | 1.23 | 1.33 | 0.70 | 1.09 |
| 85 | 10.76 | O 71% | 1.21 | 0.84 | 1.57 | 1.21 |
| 86 | 10.83 | O 70% | 1.25 | 1.49 | 1.28 | 1.34 |
| 87 | 11.15 | O 64% | 1.26 | 1.16 | 0.72 | 1.05 |
| 88 | 11.39 | O 58% | 1.13 | 1.17 | 0.39 | 0.90 |
| 89 | 11.47 | O 63% | 1.04 | 1.17 | 0.28 | 0.83 |
| 90 | 11.50 | O 64% | 1.93 | 2.11 | 0.20 | 1.41 |
| 91 | 11.59 | O 68% | 1.08 | 0.92 | 1.34 | 1.11 |
| 92 | 11.72 | O 68% | 0.98 | 0.85 | 0.28 | 0.70 |
| 93 | 11.77 | O 69% | 0.74 | 1.22 | −0.24 | 0.57 |
| 94 | 11.91 | O 68% | 1.44 | 1.42 | 0.56 | 1.14 |
| 95 | 12.06 | O 68% | 1.05 | 1.29 | 0.06 | 0.80 |
| 96 | 12.24 | O 72% | 1.13 | 1.38 | 0.17 | 0.89 |
| 97 | 12.72 | O 90% | 1.22 | 1.30 | 0.38 | 0.97 |
| 98 | 12.96 | O 87% | 1.27 | 1.22 | 0.52 | 1.01 |
| 99 | 13.19 | O 86% | 0.93 | 1.22 | 0.54 | 0.90 |
| 100 | 13.34 | O 74% | 0.89 | 1.25 | −0.14 | 0.67 |
| 101 | 13.47 | O 88% | 1.14 | 1.11 | 0.37 | 0.87 |
| 102 | 13.75 | O 88% | 0.90 | 1.14 | 0.39 | 0.81 |
| 103 | 13.87 | O 92% | 1.23 | 1.21 | 1.80 | 1.41 |
| 104 | 14.15 | O 91% | 0.81 | 1.01 | 0.85 | 0.89 |
| 105 | 14.48 | O 85% | 0.83 | 1.01 | 0.64 | 0.83 |
| 106 | 14.64 | O 83% | 0.88 | 1.12 | 1.18 | 1.06 |
| 107 | 14.70 | O 85% | 0.95 | 0.96 | 1.57 | 1.16 |
| 108 | 14.90 | O 90% | 1.10 | 0.73 | 1.97 | 1.27 |
| 109 | 14.99 | O 85% | 0.77 | 0.92 | 0.68 | 0.79 |
| 110 | 15.16 | O 81% | 0.85 | 1.06 | −0.01 | 0.63 |
| 111 | 15.24 | O 91% | 1.02 | 1.18 | 0.99 | 1.07 |
| 112 | 15.43 | O 83% | 0.59 | 0.78 | 0.57 | 0.65 |
| 113 | 15.58 | O 86% | 0.60 | 0.71 | 0.64 | 0.65 |
| 114 | 15.74 | O 89% | 0.95 | 0.41 | 0.89 | 0.75 |
| 115 | 15.95 | O 91% | 0.64 | 1.13 | 0.10 | 0.62 |
| 116 | 15.98 | O 85% | 0.10 | 0.66 | 0.26 | 0.34 |
| 117 | 16.17 | O 89% | 0.59 | 1.13 | −0.10 | 0.54 |
| 118 | 16.40 | O 89% | 0.73 | 1.14 | 0.13 | 0.67 |
| 119 | 16.51 | O 84% | 0.16 | 0.36 | −0.09 | 0.14 |
| 120 | 16.67 | O 83% | −0.01 | 0.18 | −0.33 | −0.05 |
| 121 | 16.85 | O 90% | 1.17 | 0.62 | 0.22 | 0.67 |
| 122 | 16.99 | O 86% | 0.71 | 0.98 | −0.52 | 0.39 |
| 123 | 17.08 | O 88% | 0.40 | 0.63 | −0.64 | 0.13 |
| 124 | 17.10 | O 86% | 0.39 | 0.41 | 0.20 | 0.34 |
| 125 | 17.52 | O 82% | −0.03 | 0.09 | −1.97 | −0.64 |
| 126 | 17.72 | O 83% | −0.38 | −0.03 | −1.78 | −0.73 |
| 127 | 18.02 | O 79% | 0.35 | 0.01 | 0.47 | 0.28 |
| 128 | 22.54 | O 91% | 0.86 | 1.07 | 0.54 | 0.82 |
| 129 | 23.21 | O 92% | 0.76 | 0.96 | 0.39 | 0.70 |
| 130 | 23.57 | O 91% | 0.91 | 0.82 | 0.37 | 0.70 |
| 131 | 23.84 | O 91% | 0.74 | 1.02 | 0.47 | 0.74 |
| 132 | 24.62 | O 92% | 0.79 | 0.93 | 0.70 | 0.81 |
| 133 | 24.72 | O 92% | 0.98 | 0.96 | 0.65 | 0.86 |
| 134 | 24.88 | O 93% | 1.02 | 0.98 | 0.50 | 0.83 |
| 135 | 25.63 | O 97% | 0.92 | 1.03 | 0.44 | 0.80 |

Over the whole mesh, with the branches numbered by frequency at each wave vector:

| Branch | Range (THz) | Mean γ | Its standard deviation | Heat capacity at 300 K (k) | Mostly |
| --- | --- | --- | --- | --- | --- |
| 1 | 0.92i to 1.34 | 1.44 | 21.18 | 0.975 | Hg 74% |
| 2 | 0.45 to 1.46 | 2.10 | 1.89 | 0.996 | Hg 70% |
| 3 | 0.70 to 1.59 | 1.87 | 1.11 | 0.995 | Pb 50% |
| 4 | 1.21 to 1.63 | 1.70 | 0.63 | 0.995 | Hg 77% |
| 5 | 1.51 to 1.74 | 1.98 | 0.60 | 0.994 | Hg 62% |
| 6 | 1.60 to 1.84 | 1.68 | 0.61 | 0.994 | Hg 51% |
| 7 | 1.64 to 1.93 | 1.72 | 0.52 | 0.993 | Pb 49% |
| 8 | 1.72 to 2.05 | 1.20 | 0.61 | 0.992 | Hg 55% |
| 9 | 1.78 to 2.15 | 1.23 | 0.44 | 0.991 | Hg 66% |
| 10 | 1.92 to 2.30 | 0.94 | 0.51 | 0.990 | Hg 71% |
| 11 | 1.97 to 2.36 | 0.69 | 0.59 | 0.989 | Hg 67% |
| 12 | 2.14 to 2.47 | 0.61 | 0.45 | 0.988 | Hg 69% |
| 13 | 2.19 to 2.96 | −0.06 | 0.98 | 0.986 | Hg 35% |
| 14 | 2.33 to 3.08 | 1.14 | 0.80 | 0.984 | Sr 48% |
| 15 | 2.44 to 3.21 | 1.19 | 0.71 | 0.982 | Sr 52% |
| 16 | 2.61 to 3.30 | 1.27 | 0.66 | 0.981 | Sr 60% |
| 17 | 2.73 to 3.38 | 1.18 | 0.69 | 0.979 | Sr 65% |
| 18 | 3.00 to 3.45 | 1.52 | 0.50 | 0.978 | Sr 70% |
| 19 | 3.07 to 3.53 | 1.38 | 0.40 | 0.976 | Sr 70% |
| 20 | 3.22 to 3.58 | 1.29 | 0.42 | 0.975 | Sr 70% |
| 21 | 3.38 to 3.63 | 1.26 | 0.37 | 0.974 | Sr 73% |
| 22 | 3.48 to 3.71 | 1.36 | 0.44 | 0.973 | Sr 75% |
| 23 | 3.55 to 3.78 | 1.40 | 0.28 | 0.971 | Sr 76% |
| 24 | 3.63 to 3.85 | 1.40 | 0.35 | 0.970 | Sr 77% |
| 25 | 3.71 to 3.96 | 1.30 | 0.34 | 0.969 | Sr 74% |
| 26 | 3.80 to 4.07 | 1.34 | 0.38 | 0.968 | Sr 73% |
| 27 | 3.91 to 4.22 | 1.13 | 0.55 | 0.966 | Sr 69% |
| 28 | 4.00 to 4.38 | 1.07 | 0.58 | 0.964 | Sr 67% |
| 29 | 4.10 to 4.63 | 0.94 | 0.61 | 0.961 | Sr 45% |
| 30 | 4.20 to 4.78 | 0.98 | 0.69 | 0.958 | O 41% |
| 31 | 4.30 to 4.95 | 0.82 | 0.71 | 0.955 | O 45% |
| 32 | 4.49 to 5.07 | 0.71 | 0.65 | 0.952 | O 47% |
| 33 | 4.56 to 5.17 | 0.67 | 0.68 | 0.950 | O 47% |
| 34 | 4.70 to 5.28 | 0.53 | 0.69 | 0.948 | O 50% |
| 35 | 4.82 to 5.49 | 0.52 | 0.78 | 0.946 | O 49% |
| 36 | 4.97 to 5.54 | 0.62 | 0.78 | 0.943 | O 51% |
| 37 | 5.05 to 5.63 | 0.69 | 0.78 | 0.941 | O 52% |
| 38 | 5.16 to 5.77 | 0.66 | 0.68 | 0.939 | O 52% |
| 39 | 5.21 to 5.87 | 0.75 | 0.70 | 0.937 | O 55% |
| 40 | 5.30 to 6.02 | 0.73 | 0.72 | 0.934 | O 56% |
| 41 | 5.37 to 6.09 | 0.74 | 0.65 | 0.932 | O 56% |
| 42 | 5.48 to 6.20 | 0.82 | 0.49 | 0.930 | O 58% |
| 43 | 5.53 to 6.30 | 0.78 | 0.51 | 0.928 | O 58% |
| 44 | 5.61 to 6.37 | 0.71 | 0.50 | 0.925 | O 59% |
| 45 | 5.73 to 6.54 | 0.72 | 0.44 | 0.922 | O 61% |
| 46 | 5.83 to 6.62 | 0.68 | 0.37 | 0.920 | O 62% |
| 47 | 5.99 to 6.70 | 0.64 | 0.40 | 0.916 | O 62% |
| 48 | 6.07 to 6.86 | 0.66 | 0.40 | 0.913 | O 63% |
| 49 | 6.24 to 6.95 | 0.53 | 0.47 | 0.910 | O 64% |
| 50 | 6.36 to 7.09 | 0.53 | 0.46 | 0.907 | O 64% |
| 51 | 6.50 to 7.20 | 0.50 | 0.51 | 0.905 | O 64% |
| 52 | 6.72 to 7.37 | 0.40 | 0.59 | 0.901 | O 63% |
| 53 | 6.85 to 7.44 | 0.42 | 0.53 | 0.898 | O 64% |
| 54 | 6.97 to 7.51 | 0.46 | 0.43 | 0.895 | O 65% |
| 55 | 7.08 to 7.63 | 0.57 | 0.38 | 0.892 | O 66% |
| 56 | 7.20 to 7.76 | 0.55 | 0.38 | 0.889 | O 67% |
| 57 | 7.30 to 7.86 | 0.59 | 0.35 | 0.886 | O 67% |
| 58 | 7.44 to 7.95 | 0.64 | 0.38 | 0.882 | O 66% |
| 59 | 7.56 to 8.06 | 0.66 | 0.36 | 0.879 | O 67% |
| 60 | 7.69 to 8.17 | 0.70 | 0.33 | 0.876 | O 67% |
| 61 | 7.80 to 8.28 | 0.75 | 0.35 | 0.873 | O 66% |
| 62 | 7.96 to 8.37 | 0.81 | 0.33 | 0.870 | O 65% |
| 63 | 7.99 to 8.48 | 0.78 | 0.34 | 0.866 | O 66% |
| 64 | 8.11 to 8.62 | 0.73 | 0.33 | 0.863 | O 67% |
| 65 | 8.30 to 8.78 | 0.76 | 0.31 | 0.859 | O 69% |
| 66 | 8.43 to 8.80 | 0.71 | 0.34 | 0.856 | O 69% |
| 67 | 8.50 to 8.97 | 0.74 | 0.33 | 0.852 | O 70% |
| 68 | 8.67 to 9.06 | 0.70 | 0.34 | 0.848 | O 69% |
| 69 | 8.75 to 9.16 | 0.77 | 0.34 | 0.845 | O 68% |
| 70 | 8.85 to 9.30 | 0.82 | 0.33 | 0.841 | O 69% |
| 71 | 9.02 to 9.46 | 0.78 | 0.33 | 0.837 | O 71% |
| 72 | 9.09 to 9.55 | 0.81 | 0.35 | 0.833 | O 71% |
| 73 | 9.23 to 9.66 | 0.90 | 0.39 | 0.830 | O 69% |
| 74 | 9.33 to 9.73 | 0.93 | 0.37 | 0.826 | O 70% |
| 75 | 9.42 to 9.83 | 1.03 | 0.33 | 0.822 | O 71% |
| 76 | 9.55 to 10.00 | 1.04 | 0.31 | 0.819 | O 71% |
| 77 | 9.67 to 10.09 | 1.02 | 0.29 | 0.815 | O 71% |
| 78 | 9.75 to 10.20 | 1.05 | 0.29 | 0.811 | O 70% |
| 79 | 9.90 to 10.31 | 1.11 | 0.29 | 0.807 | O 70% |
| 80 | 10.06 to 10.42 | 1.14 | 0.30 | 0.803 | O 69% |
| 81 | 10.16 to 10.52 | 1.17 | 0.36 | 0.799 | O 68% |
| 82 | 10.28 to 10.65 | 1.20 | 0.35 | 0.795 | O 68% |
| 83 | 10.35 to 10.76 | 1.08 | 0.32 | 0.791 | O 69% |
| 84 | 10.51 to 10.90 | 1.07 | 0.31 | 0.787 | O 69% |
| 85 | 10.66 to 11.02 | 1.14 | 0.32 | 0.782 | O 68% |
| 86 | 10.83 to 11.18 | 1.02 | 0.29 | 0.778 | O 70% |
| 87 | 10.95 to 11.34 | 0.97 | 0.24 | 0.773 | O 71% |
| 88 | 11.07 to 11.46 | 0.97 | 0.23 | 0.767 | O 71% |
| 89 | 11.14 to 11.66 | 0.94 | 0.25 | 0.763 | O 71% |
| 90 | 11.28 to 11.78 | 0.89 | 0.21 | 0.758 | O 73% |
| 91 | 11.41 to 11.93 | 0.96 | 0.25 | 0.753 | O 74% |
| 92 | 11.55 to 12.11 | 0.95 | 0.21 | 0.747 | O 74% |
| 93 | 11.71 to 12.25 | 0.91 | 0.22 | 0.742 | O 76% |
| 94 | 11.86 to 12.38 | 0.94 | 0.24 | 0.736 | O 76% |
| 95 | 12.06 to 12.70 | 0.98 | 0.26 | 0.729 | O 78% |
| 96 | 12.23 to 12.80 | 0.92 | 0.23 | 0.722 | O 80% |
| 97 | 12.42 to 13.07 | 0.94 | 0.28 | 0.715 | O 80% |
| 98 | 12.68 to 13.19 | 0.94 | 0.24 | 0.708 | O 77% |
| 99 | 12.80 to 13.40 | 0.95 | 0.19 | 0.701 | O 75% |
| 100 | 13.25 to 13.68 | 1.05 | 0.16 | 0.687 | O 91% |
| 101 | 13.48 to 13.89 | 1.15 | 0.10 | 0.678 | O 90% |
| 102 | 13.75 to 14.08 | 1.04 | 0.14 | 0.671 | O 86% |
| 103 | 13.88 to 14.29 | 1.06 | 0.19 | 0.664 | O 87% |
| 104 | 14.15 to 14.42 | 1.08 | 0.15 | 0.659 | O 87% |
| 105 | 14.31 to 14.56 | 1.07 | 0.15 | 0.653 | O 87% |
| 106 | 14.46 to 14.73 | 1.04 | 0.21 | 0.648 | O 86% |
| 107 | 14.57 to 14.81 | 0.96 | 0.15 | 0.644 | O 85% |
| 108 | 14.68 to 14.93 | 1.01 | 0.13 | 0.639 | O 86% |
| 109 | 14.81 to 15.09 | 1.02 | 0.14 | 0.634 | O 86% |
| 110 | 14.93 to 15.24 | 0.99 | 0.16 | 0.629 | O 85% |
| 111 | 15.13 to 15.40 | 0.90 | 0.17 | 0.623 | O 86% |
| 112 | 15.29 to 15.59 | 0.85 | 0.15 | 0.616 | O 86% |
| 113 | 15.49 to 15.76 | 0.71 | 0.17 | 0.609 | O 88% |
| 114 | 15.64 to 15.94 | 0.62 | 0.17 | 0.603 | O 88% |
| 115 | 15.78 to 16.10 | 0.56 | 0.17 | 0.597 | O 88% |
| 116 | 15.96 to 16.22 | 0.51 | 0.20 | 0.592 | O 88% |
| 117 | 16.19 to 16.42 | 0.40 | 0.20 | 0.584 | O 87% |
| 118 | 16.32 to 16.67 | 0.38 | 0.17 | 0.578 | O 87% |
| 119 | 16.50 to 16.84 | 0.26 | 0.24 | 0.572 | O 85% |
| 120 | 16.63 to 16.95 | 0.22 | 0.21 | 0.566 | O 84% |
| 121 | 16.82 to 17.11 | 0.18 | 0.24 | 0.560 | O 82% |
| 122 | 16.93 to 17.29 | −0.02 | 0.21 | 0.555 | O 82% |
| 123 | 17.09 to 17.49 | −0.17 | 0.16 | 0.548 | O 80% |
| 124 | 17.24 to 17.69 | −0.36 | 0.18 | 0.540 | O 80% |
| 125 | 17.43 to 17.91 | −0.39 | 0.15 | 0.533 | O 80% |
| 126 | 17.76 to 18.37 | −0.17 | 0.21 | 0.518 | O 76% |
| 127 | 18.07 to 22.64 | 0.95 | 0.12 | 0.388 | O 91% |
| 128 | 22.40 to 23.30 | 0.74 | 0.06 | 0.360 | O 90% |
| 129 | 22.98 to 23.70 | 0.68 | 0.09 | 0.349 | O 91% |
| 130 | 23.47 to 23.99 | 0.80 | 0.09 | 0.339 | O 89% |
| 131 | 23.69 to 24.44 | 0.79 | 0.13 | 0.330 | O 90% |
| 132 | 24.11 to 24.63 | 0.83 | 0.12 | 0.322 | O 91% |
| 133 | 24.40 to 25.06 | 0.81 | 0.21 | 0.314 | O 92% |
| 134 | 24.62 to 25.43 | 0.69 | 0.15 | 0.305 | O 93% |
| 135 | 25.02 to 25.72 | 0.80 | 0.04 | 0.295 | O 95% |

#### Expansion to first order

Warming at a fixed cell builds up a thermal pressure, positive in compression, whose slope with temperature is Σ c·γᵢ/V over the modes, where c is a mode's heat capacity. Letting the cell yield turns that into α = S·Σ c·γ/V. At 300 K, Cv = 2.3886 k per atom and V = 11.697 Å³ per atom, so Cv/V = 2.8195 MPa/K.

| Direction | γ, weighted by heat capacity | Thermal pressure's slope (MPa/K) | α (10⁻⁶/K) |
| --- | --- | --- | --- |
| xx | 1.104 | 3.113 | 9.85 |
| yy | 1.178 | 3.320 | 10.75 |
| zz | 0.414 | 1.166 | −5.65 |
| yz | 0.118 | 0.334 | 13.27 |
| xz | −0.188 | −0.531 | −8.61 |
| xy | 0.097 | 0.273 | −0.32 |

The first three add up to a volume coefficient of 14.9×10⁻⁶/K, and the shears are engineering strains. The tensor's principal values are −8.9, 9.9, 13.9×10⁻⁶/K. Zero-point motion alone swells the static cell by 0.39% in volume. The heat capacity at constant pressure adds T·V·α·C·α, which is 0.0175 k per atom at 300 K.

| T (K) | γ = αBV/Cv | α along a (10⁻⁶/K) | along b | along c | α volume | Volume over the static one (%) | Cp (J/(K mol of atoms)) |
| --- | --- | --- | --- | --- | --- | --- | --- |
| 30 | 0.940 | 1.30 | 2.06 | −4.20 | 1.54 | 0.391 | 1.652 |
| 40 | 0.959 | 2.06 | 2.83 | −5.12 | 2.56 | 0.393 | 2.691 |
| 50 | 0.934 | 2.77 | 3.53 | −5.84 | 3.49 | 0.396 | 3.765 |
| 75 | 0.863 | 4.33 | 5.03 | −6.98 | 5.53 | 0.408 | 6.454 |
| 100 | 0.824 | 5.59 | 6.24 | −7.52 | 7.35 | 0.424 | 8.991 |
| 125 | 0.804 | 6.60 | 7.22 | −7.75 | 8.98 | 0.444 | 11.262 |
| 150 | 0.792 | 7.40 | 8.03 | −7.84 | 10.38 | 0.468 | 13.229 |
| 200 | 0.775 | 8.57 | 9.23 | −7.86 | 12.51 | 0.526 | 16.304 |
| 250 | 0.764 | 9.34 | 10.04 | −7.84 | 13.96 | 0.592 | 18.470 |
| 300 | 0.757 | 9.86 | 10.59 | −7.82 | 14.95 | 0.665 | 20.005 |
| 350 | 0.752 | 10.22 | 10.99 | −7.81 | 15.65 | 0.741 | 21.113 |
| 400 | 0.748 | 10.48 | 11.27 | −7.80 | 16.15 | 0.821 | 21.931 |
| 450 | 0.746 | 10.68 | 11.49 | −7.80 | 16.53 | 0.903 | 22.551 |
| 500 | 0.744 | 10.82 | 11.65 | −7.79 | 16.81 | 0.986 | 23.030 |
| 600 | 0.741 | 11.02 | 11.87 | −7.79 | 17.21 | 1.156 | 23.716 |
| 700 | 0.739 | 11.15 | 12.01 | −7.78 | 17.46 | 1.330 | 24.180 |
| 800 | 0.738 | 11.24 | 12.10 | −7.78 | 17.62 | 1.505 | 24.514 |
| 900 | 0.737 | 11.30 | 12.17 | −7.78 | 17.74 | 1.682 | 24.769 |
| 1000 | 0.737 | 11.34 | 12.22 | −7.78 | 17.83 | 1.860 | 24.973 |

Under 30 K the mesh is too coarse for the few modes that count.

#### The quasi-harmonic approximation over volume

At each of these volumes the cell's shape and the atoms were relaxed in the static potential, and the phonons were calculated again. Energies are in meV per atom, the static one being measured from the static minimum.

| Change (%) | Volume (Å³/atom) | Static energy | Static pressure (GPa) | Lowest mode (THz) | Mean (THz) | Phonons' free energy at 0 K | 300 K | 600 K | 900 K | In the fit |
| --- | --- | --- | --- | --- | --- | --- | --- | --- | --- | --- |
| −3.5 | 11.287 | 6.67 | 6.097 | 1.69i | 10.072 | 62.48 | 31.20 | −61.03 | −190.50 | no |
| −2.0 | 11.463 | 2.19 | 3.122 | 1.06i | 9.878 | 61.28 | 28.92 | −65.11 | −196.49 | yes |
| −1.0 | 11.580 | 0.52 | 1.463 | 1.22i | 9.807 | 60.84 | 28.12 | −66.49 | −198.50 | yes |
| 0.0 | 11.697 | 0.00 | 0.000 | 0.92i | 9.749 | 60.48 | 27.50 | −67.58 | −200.08 | yes |
| 1.0 | 11.814 | 0.52 | −1.404 | 0.30 | 9.678 | 60.04 | 26.72 | −68.95 | −202.09 | yes |
| 2.0 | 11.931 | 2.03 | −2.720 | 0.24 | 9.606 | 59.59 | 25.91 | −70.37 | −204.17 | yes |
| 3.5 | 12.106 | 5.99 | −4.493 | 0.24 | 9.505 | 58.97 | 24.77 | −72.41 | −207.14 | yes |
| 5.0 | 12.281 | 11.77 | −6.019 | 0.22 | 9.404 | 58.34 | 23.39 | −74.93 | −210.86 | yes |
| 7.0 | 12.515 | 21.79 | −7.649 | 0.21 | 9.297 | 57.67 | 22.00 | −77.47 | −214.60 | no |
| 9.5 | 12.808 | 37.07 | −8.689 | 0.17i | 9.197 | 57.05 | 20.21 | −80.90 | −219.71 | no |

Modes that are imaginary or under 0.1 THz are left out of the sums, and take their entropy with them. So the fit uses the longest run of volumes round the static one in which a real lowest mode keeps a third of its frequency, the share that is left out changes by under 0.05%, the cell relaxed, and the results lie on smooth curves.

The static energy is fitted by a third-order Birch–Murnaghan curve, which gives the calculated pressures within 0.05 GPa, and the phonons' free energy by a parabola, which misses it at 300 K by at most 0.071 meV per atom. Their sum F is least at the equilibrium volume. There B = V·∂²F/∂V², α = (∂s/∂V)/B with s the entropy, and Cp = Cv + T·V·B·α².

| T (K) | Volume (Å³/atom) | B (GPa) | α volume (10⁻⁶/K) | The same to first order | Cp (J/(K mol of atoms)) |
| --- | --- | --- | --- | --- | --- |
| 0 | 11.7421 | 140.9 | 0.0 | 0.0 | 0.000 |
| 50 | 11.7433 | 140.7 | 4.8 | 3.5 | 3.783 |
| 75 | 11.7449 | 140.3 | 6.9 | 5.5 | 6.478 |
| 100 | 11.7474 | 139.8 | 8.9 | 7.4 | 9.017 |
| 125 | 11.7503 | 139.3 | 10.7 | 9.0 | 11.289 |
| 150 | 11.7535 | 138.6 | 12.3 | 10.4 | 13.253 |
| 200 | 11.7615 | 137.2 | 14.8 | 12.5 | 16.319 |
| 250 | 11.7709 | 135.6 | 16.6 | 14.0 | 18.473 |
| 300 | 11.7812 | 134.0 | 18.0 | 14.9 | 19.996 |
| 350 | 11.7920 | 132.3 | 19.2 | 15.6 | 21.093 |
| 400 | 11.8037 | 130.6 | 20.1 | 16.2 | 21.902 |
| 450 | 11.8158 | 128.8 | 21.0 | 16.5 | 22.514 |
| 500 | 11.8285 | 127.1 | 21.7 | 16.8 | 22.987 |
| 600 | 11.8551 | 123.5 | 23.1 | 17.2 | 23.668 |
| 700 | 11.8833 | 119.8 | 24.5 | 17.5 | 24.135 |
| 800 | 11.9132 | 116.0 | 25.8 | 17.6 | 24.483 |
| 900 | 11.9447 | 112.2 | 27.2 | 17.7 | 24.763 |
| 1000 | 11.9783 | 108.2 | 28.8 | 17.8 | 25.004 |

#### Error bars

The first-order calculation was repeated with a supercell of 1440 atoms, a mesh of 8×4×4 and strains of ±1.0%. Its lowest mode is 0.27i THz. At 300 K the two runs give the following.

| Run | α along a (10⁻⁶/K) | along b | along c | α volume | γ = αBV/Cv | Static B (GPa) | Cp (J/(K mol of atoms)) | Entropy (J/(K mol of atoms)) |
| --- | --- | --- | --- | --- | --- | --- | --- | --- |
| Main | 9.86 | 10.59 | −7.82 | 14.95 | 0.76 | 142.78 | 20.01 | 22.32 |
| Repeated | 9.97 | 9.03 | −1.00 | 18.49 | 0.95 | 144.17 | 20.00 | 22.33 |

The fit over volume was repeated without an outer volume.

| Fit | B (GPa) | α volume (10⁻⁶/K) |
| --- | --- | --- |
| All volumes | 133.95 | 18.05 |
| Without the smallest | 132.80 | 17.47 |
| Without the largest | 136.02 | 17.54 |

| Value | Source | Arithmetic | Change |
| --- | --- | --- | --- |
| Volume expansion, first order (10⁻⁶/K) | supercell, mesh and strain | 18.49 − 14.95 | 3.54 |
| Volume expansion, first order (10⁻⁶/K) | the two theories | 18.05 − 14.95 | 3.10 |
| Volume expansion, quasi-harmonic over volume (10⁻⁶/K) | the two theories | 14.95 − 18.05 | −3.10 |
| Volume expansion, quasi-harmonic over volume (10⁻⁶/K) | the fit's range | 17.47 − 18.05 | −0.58 |
| Grüneisen parameter, αBV/Cv | supercell, mesh and strain | 0.95 − 0.76 | 0.19 |
| Grüneisen parameter, αBV/Cv | the two theories | 3.10 × 0.0506, which is BV/Cv in 10⁶ K | 0.16 |
| Cp (J/(K mol of atoms)) | supercell, mesh and strain | 20.00 − 20.01 | −0.01 |
| Cp (J/(K mol of atoms)) | the expansion's bar | 2 × 4.71/32.67 × 0.15, which is Cp − Cv; 32.67 is the sum of the principal expansions without their signs | 0.04 |
| Vibrational entropy (J/(K mol of atoms)) | supercell, mesh and strain | 22.33 − 22.32 | 0.01 |
| Static bulk modulus (GPa) | supercell, mesh and strain | 144.17 − 142.78 | 1.39 |
| Bulk modulus, quasi-harmonic over volume (GPa) | the fit's range | 136.02 − 133.95 | 2.07 |

A value's bar is the root of the sum of the squares of its changes, and at least one in the last place that is printed.

### The polymorph's values

| At 300 K | Value | Error bar | The bar covers | Spread among orderings |
| --- | --- | --- | --- | --- |
| Volume expansion, first order (10⁻⁶/K) | 19.5 | ±2.1 | supercell, mesh and strain; the two theories (for some orderings) | 1.4 |
| Grüneisen parameter, αBV/Cv | 1.04 | ±0.11 | supercell, mesh and strain; the two theories (for some orderings) | 0.08 |
| Cp (J/(K mol of atoms)) | 20.03 | ±0.05 | supercell, mesh and strain; the expansion's bar | 0.01 |
| Vibrational entropy (J/(K mol of atoms)) | 22.22 | ±0.01 | supercell, mesh and strain | 0.06 |
| Static bulk modulus (GPa) | 150.5 | ±0.2 | supercell, mesh and strain | 2.2 |
| Cp (J/(g K)) | 0.427 | ±0.001 | supercell, mesh and strain; the expansion's bar | 0.000 |
| Debye temperature of the hot limit, from the mean square frequency (K) | 707 | not calculated | nothing | 1 |

The linear expansion of ordering F1-45 at 300 K, to first order and in 10⁻⁶/K, is:

| Run | Along a | Along b | Along c | Least principal value | Middle | Greatest |
| --- | --- | --- | --- | --- | --- | --- |
| Main | 9.6 | 4.1 | 5.9 | 0.6 | 5.2 | 14.3 |
| Repeated with other settings | 8.0 | 4.1 | 5.9 | 1.4 | 5.3 | 11.5 |

As a test, six supercells were drawn from the harmonic phonons' own distribution of displacements, with zero-point motion. This is the rms force that the harmonic constants miss in them, as a share of the whole, at the first of 100, 300 and 600 K where it passes 40%. The test's supercell is smaller than the phonons', and has harmonic constants of its own. A large share need not shift an element's mean frequency much.

| T (K) | All atoms of ordering F1-45 | Hg | Ti | O | Sr | Pb |
| --- | --- | --- | --- | --- | --- | --- |
| 300 | 32% | 42% | 37% | 29% | 26% | 34% |
| 600 | 49% | 52% | 54% | 46% | 35% | 43% |

| T (K) | All atoms of ordering F1-200 | Hg | Ti | O | Sr | Pb |
| --- | --- | --- | --- | --- | --- | --- |
| 300 | 33% | 41% | 38% | 30% | 25% | 44% |
| 600 | 49% | 58% | 54% | 45% | 36% | 63% |

| T (K) | All atoms of ordering F1-146 | Sr | Ti | O | Pb | Hg |
| --- | --- | --- | --- | --- | --- | --- |
| 300 | 33% | 26% | 33% | 30% | 33% | 60% |
| 600 | 46% | 41% | 42% | 43% | 64% | 74% |

Each error bar is the weighted mean of the orderings' own. No bar covers anharmonicity beyond the quasi-harmonic level or the functional's error. For ordering F1-45 the route over volume gave too little to compare with, so the expansion's bar lacks the two theories' difference, which may be its largest part. With the force constants interpolated between the supercell's own wave vectors, ordering F1-45 has imaginary modes down to 0.19i THz, which are left out of any sum that meets them. At q = (0, 0, −1/8) in the conventional cell's reciprocal axes, interpolation gives 0.19i THz, and a supercell that holds that wave vector gives 0.42 THz. So that mode is an artefact of the interpolation. With the force constants interpolated between the supercell's own wave vectors, ordering F1-200 has imaginary modes down to 0.06i THz, which are left out of any sum that meets them. At q = (1/26, −1/13, 1/13) in the conventional cell's reciprocal axes, interpolation gives 0.06i THz, and a supercell that holds that wave vector gives 0.57 THz. So that mode is an artefact of the interpolation. With the force constants interpolated between the supercell's own wave vectors, ordering F1-146 has imaginary modes down to 1.28i THz, which are left out of any sum that meets them. At q = (0, 0, 1/2) in the conventional cell's reciprocal axes, interpolation gives 1.28i THz, and a supercell that holds that wave vector gives 1.07i THz. So the structure may distort when cold, and values that hang on the lowest modes are unsure. In ordering F1-45 49% of the rms force at 600 K isn't harmonic, so its values at that temperature and above are rough. For Hg in ordering F1-45 42% of the rms force isn't harmonic at 300 K, so that element's motion is rough from there. In ordering F1-200 49% of the rms force at 600 K isn't harmonic, so its values at that temperature and above are rough. For Pb in ordering F1-200 44% of the rms force isn't harmonic at 300 K, so that element's motion is rough from there. In ordering F1-146 46% of the rms force at 600 K isn't harmonic, so its values at that temperature and above are rough. For Hg in ordering F1-146 60% of the rms force isn't harmonic at 300 K, so that element's motion is rough from there. No separate long-range electric term is added to the phonons, so the splitting of longitudinal from transverse optical modes is missing at Γ and rough near it. Values above room temperature assume that the phase survives.

## Inelastic neutron scattering of polymorph F1

The phonons here are calculated in the learned interatomic potential that was used for the structure search.

A neutron that creates a phonon loses that phonon's energy, so the scattering at each momentum transfer Q maps the spectrum. For one mode of angular frequency ω and eigenvector e, the strength is |Σ b·exp(−Q·U·Q/2)·(Q·e)/√m|²·(n + 1)·ħ/(2ω). Σ runs over the primitive cell's N atoms, b is the natural element's coherent scattering length in pymatgen's table, U the atom's mean square displacement, m its mass and n the mode's occupation. The dynamical matrix is taken at Q with the atoms' positions in its phases, so e already holds the phase factor through which the atoms interfere. S(Q, E) is the sum of the strengths in an energy bin, averaged over the directions of Q, and divided by N and by the bin's width. Modes under 0.1 THz are left out.

Polymorph F1 is an ensemble of orderings. This covers ordering F1-45 (P1, 45 atoms), ordering F1-200 (P1, 45 atoms) and ordering F1-146 (P1, 45 atoms), which stand for 81%, 12% and 7% of its weight at 300 K, each for itself and for any uncalculated orderings that are assigned to it. The structure F1-1 wasn't calculated here. Its share is assigned to F1-45, which has nearly the same energy and volume in DFT.

### Ordering F1-45

The phonons are the learned potential's, from a supercell of 3510 atoms. In each of 40 shells of Q, 0.25 1/Å thick, 100 vectors were drawn at random. The table gives S(Q, E) in thousandths of fm² per meV and atom, averaged over ranges of Q in 1/Å. Empty rows are skipped. Below the optical modes the scattering comes from few of the vectors, and is the least sure. Warming fills the low modes, but its thermal factor also weakens every one-phonon line, so the warm spectrum can lie under the cold one at high energies.

| Energy (meV) | 20 K, Q 0 to 2 | 20 K, Q 2 to 4 | 20 K, Q 4 to 6 | 20 K, Q 6 to 8 | 20 K, Q 8 to 10 | 300 K, Q 2 to 10 |
| --- | --- | --- | --- | --- | --- | --- |
| 0.0 to 2.6 | 0.0 | 0.4 | 23.4 | 4.9 | 26.7 | 111.8 |
| 2.6 to 5.2 | 0.5 | 6.8 | 20.9 | 25.6 | 53.3 | 107.5 |
| 5.2 to 7.8 | 5.4 | 36.0 | 97.4 | 172.8 | 284.1 | 393.8 |
| 7.8 to 10.4 | 2.9 | 25.4 | 65.9 | 119.3 | 186.5 | 230.6 |
| 10.4 to 13.0 | 1.3 | 18.2 | 46.6 | 81.2 | 126.7 | 138.9 |
| 13.0 to 15.6 | 1.8 | 23.2 | 57.9 | 104.0 | 155.5 | 152.7 |
| 15.6 to 18.2 | 1.4 | 16.2 | 42.6 | 76.5 | 114.6 | 100.4 |
| 18.2 to 20.8 | 0.7 | 14.1 | 38.0 | 68.2 | 100.5 | 78.8 |
| 20.8 to 23.4 | 0.7 | 17.4 | 44.7 | 77.2 | 115.9 | 85.2 |
| 23.4 to 26.0 | 0.7 | 16.9 | 42.9 | 76.7 | 116.8 | 79.5 |
| 26.0 to 28.6 | 0.8 | 16.0 | 39.2 | 72.6 | 106.9 | 69.6 |
| 28.6 to 31.2 | 1.0 | 15.2 | 38.1 | 67.7 | 101.4 | 62.8 |
| 31.2 to 33.8 | 1.1 | 14.5 | 36.4 | 66.7 | 97.2 | 58.3 |
| 33.8 to 36.4 | 1.1 | 12.8 | 32.6 | 59.7 | 85.9 | 50.1 |
| 36.4 to 39.0 | 1.2 | 11.8 | 29.6 | 51.6 | 77.5 | 43.4 |
| 39.0 to 41.6 | 1.5 | 11.4 | 27.6 | 51.6 | 73.5 | 40.6 |
| 41.6 to 44.2 | 1.5 | 10.5 | 26.6 | 49.7 | 70.0 | 37.9 |
| 44.2 to 46.8 | 1.6 | 8.2 | 22.7 | 41.9 | 61.0 | 31.6 |
| 46.8 to 49.4 | 1.2 | 6.6 | 17.1 | 33.3 | 46.3 | 24.0 |
| 49.4 to 52.0 | 1.3 | 6.1 | 15.9 | 28.4 | 41.1 | 20.9 |
| 52.0 to 54.7 | 1.2 | 5.0 | 14.5 | 24.6 | 37.1 | 18.3 |
| 54.7 to 57.3 | 1.2 | 5.0 | 13.1 | 21.7 | 33.5 | 16.5 |
| 57.3 to 59.9 | 1.9 | 8.5 | 20.3 | 37.2 | 55.1 | 27.0 |
| 59.9 to 62.5 | 1.7 | 7.4 | 18.7 | 33.1 | 50.2 | 24.3 |
| 62.5 to 65.1 | 1.2 | 6.6 | 16.8 | 28.6 | 44.3 | 21.4 |
| 65.1 to 67.7 | 0.8 | 4.3 | 12.0 | 21.2 | 32.6 | 15.5 |
| 67.7 to 70.3 | 0.9 | 5.7 | 15.0 | 27.3 | 43.6 | 20.1 |
| 70.3 to 72.9 | 0.5 | 3.5 | 8.9 | 17.4 | 25.1 | 12.0 |
| 72.9 to 75.5 | 0.2 | 2.1 | 5.3 | 9.6 | 13.0 | 6.5 |
| 75.5 to 78.1 | 0.0 | 0.0 | 0.0 | 0.1 | 0.1 | 0.1 |
| 78.1 to 80.7 | 0.0 | 0.0 | 0.0 | 0.0 | 0.0 | 0.0 |
| 80.7 to 83.3 | 0.0 | 0.0 | 0.0 | 0.0 | 0.0 | 0.0 |
| 83.3 to 85.9 | 0.0 | 0.0 | 0.0 | 0.0 | 0.0 | 0.0 |
| 85.9 to 88.5 | 0.0 | 0.0 | 0.1 | 0.2 | 0.1 | 0.1 |
| 88.5 to 91.1 | 0.1 | 0.4 | 1.1 | 2.2 | 2.9 | 1.4 |
| 91.1 to 93.7 | 0.3 | 1.2 | 3.0 | 5.9 | 8.8 | 4.0 |
| 93.7 to 96.3 | 0.3 | 1.3 | 3.6 | 6.6 | 9.4 | 4.5 |
| 96.3 to 98.9 | 0.3 | 1.1 | 3.3 | 5.8 | 8.6 | 4.0 |
| 98.9 to 101.5 | 0.6 | 1.9 | 4.9 | 9.3 | 14.2 | 6.4 |
| 101.5 to 104.1 | 0.5 | 1.7 | 4.6 | 8.6 | 11.7 | 5.6 |
| 104.1 to 106.7 | 0.3 | 0.9 | 2.2 | 4.0 | 6.3 | 2.9 |
| 106.7 to 109.3 | 0.2 | 0.4 | 1.3 | 2.1 | 3.7 | 1.6 |

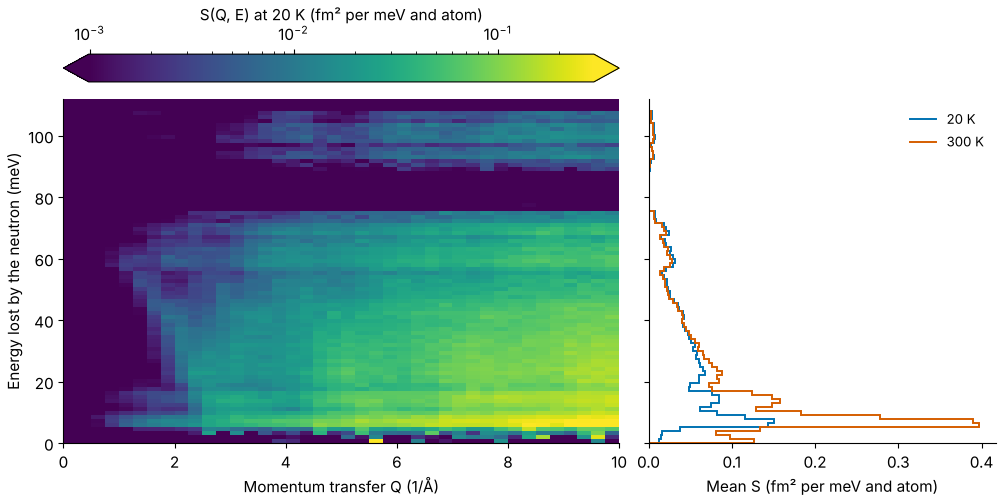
The coherent one-phonon scattering by a powder of ordering F1-45 at 20 K (left, on a logarithmic scale), and its mean over Q from 2 to 10 1/Å at two temperatures (right). The speckle comes from sampling 100 vectors in each shell of Q.

These are the peaks of the mean spectrum at 20 K. A peak is a bin, 1.30 meV wide, that stands over three combined standard errors above the dip between it and any higher one. The search starts after the first bin that lies wholly above 0.1 THz, and at most the ten highest are listed.

| Energy (meV) | THz | S (fm² per meV and atom) | Standard error of S over ten batches of directions |
| --- | --- | --- | --- |
| 7.2 | 1.73 | 0.1511 | ±0.0018 |
| 15.0 | 3.62 | 0.0852 | ±0.0008 |
| 22.8 | 5.51 | 0.0673 | ±0.0012 |
| 31.9 | 7.71 | 0.0558 | ±0.0005 |
| 41.0 | 9.91 | 0.0423 | ±0.0007 |
| 59.2 | 14.32 | 0.0317 | ±0.0006 |
| 68.3 | 16.52 | 0.0243 | ±0.0004 |
| 93.0 | 22.50 | 0.0070 | ±0.0001 |
| 99.5 | 24.07 | 0.0082 | ±0.0003 |
| 106.0 | 25.64 | 0.0039 | ±0.0002 |

### Ordering F1-200

The phonons are the learned potential's, from a supercell of 3510 atoms. In each of 40 shells of Q, 0.25 1/Å thick, 100 vectors were drawn at random. The table gives S(Q, E) in thousandths of fm² per meV and atom, averaged over ranges of Q in 1/Å. Empty rows are skipped. Below the optical modes the scattering comes from few of the vectors, and is the least sure. Warming fills the low modes, but its thermal factor also weakens every one-phonon line, so the warm spectrum can lie under the cold one at high energies.

| Energy (meV) | 20 K, Q 0 to 2 | 20 K, Q 2 to 4 | 20 K, Q 4 to 6 | 20 K, Q 6 to 8 | 20 K, Q 8 to 10 | 300 K, Q 2 to 10 |
| --- | --- | --- | --- | --- | --- | --- |
| 0.0 to 2.6 | 0.0 | 0.3 | 10.1 | 4.8 | 8.3 | 46.4 |
| 2.6 to 5.3 | 0.4 | 3.2 | 18.2 | 17.9 | 42.5 | 86.9 |
| 5.3 to 7.9 | 4.9 | 36.2 | 94.8 | 177.8 | 280.9 | 401.8 |
| 7.9 to 10.5 | 3.5 | 31.2 | 77.5 | 134.1 | 222.8 | 272.9 |
| 10.5 to 13.1 | 1.3 | 19.6 | 50.8 | 89.0 | 133.2 | 148.8 |
| 13.1 to 15.8 | 1.9 | 23.4 | 59.1 | 102.4 | 158.0 | 153.8 |
| 15.8 to 18.4 | 0.9 | 12.9 | 34.0 | 59.1 | 84.8 | 76.3 |
| 18.4 to 21.0 | 0.7 | 15.8 | 39.9 | 72.3 | 110.8 | 86.0 |
| 21.0 to 23.7 | 0.8 | 17.8 | 46.7 | 83.7 | 118.7 | 89.3 |
| 23.7 to 26.3 | 0.8 | 17.3 | 46.8 | 87.2 | 123.8 | 86.6 |
| 26.3 to 28.9 | 0.8 | 15.6 | 38.3 | 72.4 | 101.4 | 68.0 |
| 28.9 to 31.5 | 1.0 | 15.4 | 37.1 | 70.6 | 98.1 | 62.8 |
| 31.5 to 34.2 | 1.1 | 15.0 | 38.4 | 68.7 | 102.4 | 61.3 |
| 34.2 to 36.8 | 1.0 | 12.9 | 32.1 | 57.7 | 84.4 | 49.4 |
| 36.8 to 39.4 | 1.0 | 9.2 | 24.4 | 44.2 | 63.8 | 36.1 |
| 39.4 to 42.0 | 1.5 | 11.4 | 28.2 | 54.6 | 73.7 | 41.7 |
| 42.0 to 44.7 | 1.6 | 10.5 | 25.2 | 49.9 | 68.5 | 37.4 |
| 44.7 to 47.3 | 1.4 | 7.8 | 20.4 | 38.3 | 57.3 | 29.4 |
| 47.3 to 49.9 | 1.5 | 7.3 | 18.1 | 32.8 | 48.9 | 25.0 |
| 49.9 to 52.6 | 1.4 | 6.1 | 17.5 | 29.5 | 45.6 | 22.6 |
| 52.6 to 55.2 | 1.1 | 3.8 | 10.7 | 18.6 | 30.3 | 14.2 |
| 55.2 to 57.8 | 1.1 | 4.2 | 11.1 | 18.0 | 28.1 | 13.8 |
| 57.8 to 60.4 | 2.0 | 8.6 | 22.5 | 37.4 | 59.2 | 28.6 |
| 60.4 to 63.1 | 1.6 | 7.6 | 19.4 | 34.3 | 52.5 | 25.5 |
| 63.1 to 65.7 | 1.4 | 7.8 | 18.7 | 34.2 | 55.0 | 25.9 |
| 65.7 to 68.3 | 1.1 | 5.6 | 14.5 | 26.0 | 40.3 | 19.2 |
| 68.3 to 71.0 | 0.6 | 4.0 | 10.8 | 18.9 | 27.6 | 13.6 |
| 71.0 to 73.6 | 0.4 | 2.9 | 7.6 | 13.6 | 19.8 | 9.7 |
| 73.6 to 76.2 | 0.1 | 0.9 | 2.7 | 4.2 | 6.1 | 3.1 |
| 76.2 to 78.8 | 0.0 | 0.0 | 0.0 | 0.0 | 0.0 | 0.0 |
| 78.8 to 81.5 | 0.0 | 0.0 | 0.0 | 0.0 | 0.0 | 0.0 |
| 81.5 to 84.1 | 0.0 | 0.0 | 0.0 | 0.0 | 0.0 | 0.0 |
| 84.1 to 86.7 | 0.0 | 0.0 | 0.0 | 0.0 | 0.1 | 0.0 |
| 86.7 to 89.4 | 0.0 | 0.0 | 0.1 | 0.1 | 0.1 | 0.1 |
| 89.4 to 92.0 | 0.0 | 0.0 | 0.0 | 0.1 | 0.1 | 0.1 |
| 92.0 to 94.6 | 0.3 | 1.2 | 3.3 | 6.6 | 8.8 | 4.3 |
| 94.6 to 97.2 | 0.5 | 1.7 | 5.1 | 8.7 | 13.2 | 6.2 |
| 97.2 to 99.9 | 0.8 | 2.7 | 7.1 | 13.3 | 19.1 | 9.0 |
| 99.9 to 102.5 | 0.6 | 1.8 | 4.6 | 8.3 | 13.1 | 6.0 |
| 102.5 to 105.1 | 0.3 | 1.0 | 2.6 | 4.6 | 7.2 | 3.3 |
| 105.1 to 107.7 | 0.2 | 0.4 | 1.3 | 2.0 | 3.6 | 1.5 |

These are the peaks of the mean spectrum at 20 K. A peak is a bin, 1.31 meV wide, that stands over three combined standard errors above the dip between it and any higher one. The search starts after the first bin that lies wholly above 0.1 THz, and at most the ten highest are listed.

| Energy (meV) | THz | S (fm² per meV and atom) | Standard error of S over ten batches of directions |
| --- | --- | --- | --- |
| 7.2 | 1.75 | 0.1784 | ±0.0024 |
| 13.8 | 3.34 | 0.0902 | ±0.0021 |
| 23.0 | 5.56 | 0.0701 | ±0.0011 |
| 41.4 | 10.01 | 0.0432 | ±0.0007 |
| 58.5 | 14.14 | 0.0341 | ±0.0004 |
| 63.7 | 15.41 | 0.0319 | ±0.0005 |
| 71.6 | 17.32 | 0.0142 | ±0.0003 |
| 95.3 | 23.03 | 0.0083 | ±0.0003 |
| 97.9 | 23.67 | 0.0123 | ±0.0003 |

### Ordering F1-146

The phonons are the learned potential's, from a supercell of 3240 atoms. In each of 40 shells of Q, 0.25 1/Å thick, 100 vectors were drawn at random. The table gives S(Q, E) in thousandths of fm² per meV and atom, averaged over ranges of Q in 1/Å. Empty rows are skipped. Below the optical modes the scattering comes from few of the vectors, and is the least sure. Warming fills the low modes, but its thermal factor also weakens every one-phonon line, so the warm spectrum can lie under the cold one at high energies.

| Energy (meV) | 20 K, Q 0 to 2 | 20 K, Q 2 to 4 | 20 K, Q 4 to 6 | 20 K, Q 6 to 8 | 20 K, Q 8 to 10 | 300 K, Q 2 to 10 |
| --- | --- | --- | --- | --- | --- | --- |
| 0.0 to 2.6 | 0.1 | 5.5 | 18.2 | 9.7 | 18.7 | 101.6 |
| 2.6 to 5.3 | 1.0 | 9.2 | 31.0 | 44.1 | 80.7 | 152.5 |
| 5.3 to 7.9 | 5.3 | 40.7 | 103.8 | 189.5 | 305.8 | 424.9 |
| 7.9 to 10.5 | 2.7 | 27.2 | 68.7 | 125.9 | 201.0 | 239.5 |
| 10.5 to 13.2 | 1.1 | 16.5 | 43.6 | 79.4 | 111.5 | 123.6 |
| 13.2 to 15.8 | 2.0 | 23.1 | 56.7 | 102.7 | 154.1 | 148.0 |
| 15.8 to 18.4 | 1.2 | 14.8 | 37.6 | 69.1 | 102.8 | 87.5 |
| 18.4 to 21.1 | 0.7 | 15.9 | 42.1 | 74.2 | 110.1 | 84.9 |
| 21.1 to 23.7 | 0.8 | 19.0 | 49.5 | 86.8 | 134.7 | 94.5 |
| 23.7 to 26.3 | 0.8 | 16.9 | 42.6 | 80.0 | 117.1 | 78.4 |
| 26.3 to 29.0 | 0.9 | 15.2 | 36.1 | 67.6 | 95.3 | 61.7 |
| 29.0 to 31.6 | 1.1 | 15.4 | 36.7 | 68.0 | 98.8 | 60.2 |
| 31.6 to 34.2 | 1.0 | 13.4 | 34.9 | 62.0 | 90.7 | 53.4 |
| 34.2 to 36.9 | 1.1 | 12.4 | 31.2 | 56.8 | 84.7 | 47.5 |
| 36.9 to 39.5 | 1.2 | 11.5 | 29.3 | 53.9 | 76.3 | 42.5 |
| 39.5 to 42.1 | 1.6 | 11.0 | 28.8 | 54.7 | 76.7 | 41.2 |
| 42.1 to 44.8 | 1.5 | 9.9 | 24.2 | 44.7 | 67.6 | 34.4 |
| 44.8 to 47.4 | 1.6 | 8.1 | 21.1 | 39.6 | 56.1 | 28.9 |
| 47.4 to 50.0 | 1.4 | 7.3 | 19.4 | 34.7 | 50.3 | 25.3 |
| 50.0 to 52.7 | 1.3 | 5.8 | 15.8 | 25.7 | 39.1 | 19.3 |
| 52.7 to 55.3 | 1.1 | 3.8 | 10.8 | 19.2 | 29.1 | 13.7 |
| 55.3 to 57.9 | 1.3 | 5.3 | 13.6 | 22.4 | 33.6 | 16.4 |
| 57.9 to 60.6 | 1.7 | 6.9 | 17.4 | 30.7 | 47.6 | 22.3 |
| 60.6 to 63.2 | 1.6 | 7.4 | 18.0 | 33.2 | 51.4 | 24.1 |
| 63.2 to 65.8 | 1.0 | 5.4 | 14.1 | 24.4 | 36.8 | 17.8 |
| 65.8 to 68.5 | 0.9 | 5.4 | 14.2 | 25.0 | 37.6 | 18.0 |
| 68.5 to 71.1 | 0.8 | 5.7 | 14.5 | 25.6 | 38.2 | 18.2 |
| 71.1 to 73.8 | 0.4 | 3.4 | 9.3 | 16.8 | 24.2 | 11.5 |
| 73.8 to 76.4 | 0.1 | 1.2 | 3.7 | 6.3 | 8.7 | 4.2 |
| 76.4 to 79.0 | 0.0 | 0.0 | 0.0 | 0.0 | 0.0 | 0.0 |
| 79.0 to 81.7 | 0.0 | 0.0 | 0.0 | 0.0 | 0.0 | 0.0 |
| 81.7 to 84.3 | 0.0 | 0.0 | 0.0 | 0.0 | 0.0 | 0.0 |
| 84.3 to 86.9 | 0.0 | 0.0 | 0.0 | 0.1 | 0.1 | 0.0 |
| 86.9 to 89.6 | 0.0 | 0.0 | 0.1 | 0.0 | 0.1 | 0.0 |
| 89.6 to 92.2 | 0.2 | 0.8 | 2.1 | 4.1 | 5.4 | 2.7 |
| 92.2 to 94.8 | 0.2 | 0.7 | 1.9 | 3.4 | 4.8 | 2.3 |
| 94.8 to 97.5 | 0.5 | 1.7 | 4.5 | 8.5 | 12.8 | 5.8 |
| 97.5 to 100.1 | 0.5 | 1.8 | 4.7 | 9.0 | 13.0 | 6.0 |
| 100.1 to 102.7 | 0.7 | 2.2 | 6.2 | 10.9 | 17.0 | 7.6 |
| 102.7 to 105.4 | 0.5 | 1.4 | 3.4 | 5.8 | 9.4 | 4.2 |
| 105.4 to 108.0 | 0.2 | 0.3 | 1.0 | 1.5 | 2.6 | 1.1 |

These are the peaks of the mean spectrum at 20 K. A peak is a bin, 1.32 meV wide, that stands over three combined standard errors above the dip between it and any higher one. The search starts after the first bin that lies wholly above 0.1 THz, and at most the ten highest are listed.

| Energy (meV) | THz | S (fm² per meV and atom) | Standard error of S over ten batches of directions |
| --- | --- | --- | --- |
| 7.2 | 1.75 | 0.1670 | ±0.0019 |
| 15.1 | 3.66 | 0.0898 | ±0.0014 |
| 23.0 | 5.57 | 0.0735 | ±0.0008 |
| 40.2 | 9.71 | 0.0455 | ±0.0009 |
| 61.2 | 14.81 | 0.0304 | ±0.0004 |
| 70.5 | 17.04 | 0.0217 | ±0.0002 |
| 91.5 | 22.13 | 0.0045 | ±0.0001 |
| 96.8 | 23.41 | 0.0080 | ±0.0002 |
| 102.1 | 24.68 | 0.0097 | ±0.0003 |

### Limits

As a test, six supercells were drawn from the harmonic phonons' own distribution of displacements, with zero-point motion. This is the rms force that the harmonic constants miss in them, as a share of the whole, at the first of 100, 300 and 600 K where it passes 40%. The test's supercell is smaller than the phonons', and has harmonic constants of its own. A large share need not shift an element's mean frequency much.

| T (K) | All atoms of ordering F1-45 | Hg | Ti | O | Sr | Pb |
| --- | --- | --- | --- | --- | --- | --- |
| 300 | 32% | 42% | 37% | 29% | 26% | 34% |
| 600 | 49% | 52% | 54% | 46% | 35% | 43% |

| T (K) | All atoms of ordering F1-200 | Hg | Ti | O | Sr | Pb |
| --- | --- | --- | --- | --- | --- | --- |
| 300 | 33% | 41% | 38% | 30% | 25% | 44% |
| 600 | 49% | 58% | 54% | 45% | 36% | 63% |

| T (K) | All atoms of ordering F1-146 | Sr | Ti | O | Pb | Hg |
| --- | --- | --- | --- | --- | --- | --- |
| 300 | 33% | 26% | 33% | 30% | 33% | 60% |
| 600 | 46% | 41% | 42% | 43% | 64% | 74% |

The bars cover the sampling alone. Incoherent scattering, absorption, scattering by several phonons and the modes' widths are left out, as is which Q and E an instrument can reach. With the force constants interpolated between the supercell's own wave vectors, ordering F1-45 has imaginary modes down to 0.19i THz, which are left out of any sum that meets them. At q = (0, 0, −1/8) in the conventional cell's reciprocal axes, interpolation gives 0.19i THz, and a supercell that holds that wave vector gives 0.42 THz. So that mode is an artefact of the interpolation. With the force constants interpolated between the supercell's own wave vectors, ordering F1-200 has imaginary modes down to 0.06i THz, which are left out of any sum that meets them. At q = (1/26, −1/13, 1/13) in the conventional cell's reciprocal axes, interpolation gives 0.06i THz, and a supercell that holds that wave vector gives 0.57 THz. So that mode is an artefact of the interpolation. With the force constants interpolated between the supercell's own wave vectors, ordering F1-146 has imaginary modes down to 1.28i THz, which are left out of any sum that meets them. At q = (0, 0, 1/2) in the conventional cell's reciprocal axes, interpolation gives 1.28i THz, and a supercell that holds that wave vector gives 1.07i THz. So the structure may distort when cold, and values that hang on the lowest modes are unsure. In ordering F1-45 49% of the rms force at 600 K isn't harmonic, so its values at that temperature and above are rough. For Hg in ordering F1-45 42% of the rms force isn't harmonic at 300 K, so that element's motion is rough from there. In ordering F1-200 49% of the rms force at 600 K isn't harmonic, so its values at that temperature and above are rough. For Pb in ordering F1-200 44% of the rms force isn't harmonic at 300 K, so that element's motion is rough from there. In ordering F1-146 46% of the rms force at 600 K isn't harmonic, so its values at that temperature and above are rough. For Hg in ordering F1-146 60% of the rms force isn't harmonic at 300 K, so that element's motion is rough from there. No separate long-range electric term is added to the phonons, so the splitting of longitudinal from transverse optical modes is missing at Γ and rough near it. Neutrons are strongly absorbed by natural Hg, and that absorption is left out.

## Powder patterns and thermal motion of polymorph F1

DFT here is VASP in r²SCAN+rVV10.

The phonons here are calculated in the learned interatomic potential that was used for the structure search.

A powder pattern is how a laboratory would recognise the phase. The lines' places follow from the cell by Bragg's law, λ = 2d sin θ, and their strengths from the structure factor F = Σ f·exp(−2π² g·U·g)·exp(2πi g·r), summed over the atoms. Here g is the reciprocal vector of length 1/d, r an atom's place, U its tensor of mean square displacements, and f its scattering strength. For X-rays f starts at the atomic number and falls with sin θ/λ, and for neutrons it's a fixed length, which doesn't grow with the atomic number. Both come from standard tables for neutral, natural atoms. The wavelength is set to λ = 1.5406 Å (copper Kα₁) throughout.

Polymorph F1 is an ensemble of orderings. Patterns were simulated for ordering F1-45 (P1, 45 atoms), ordering F1-200 (P1, 45 atoms) and ordering F1-146 (P1, 45 atoms), which stand for 81%, 12% and 7% of its weight at 300 K, each for itself and for any uncalculated orderings that are assigned to it. The drawn pattern is their sum with those weights. Each is a periodic ordering, so disorder within a crystal isn't included. The structure F1-1 wasn't calculated here. Its share is assigned to F1-45, which has nearly the same energy and volume in DFT.

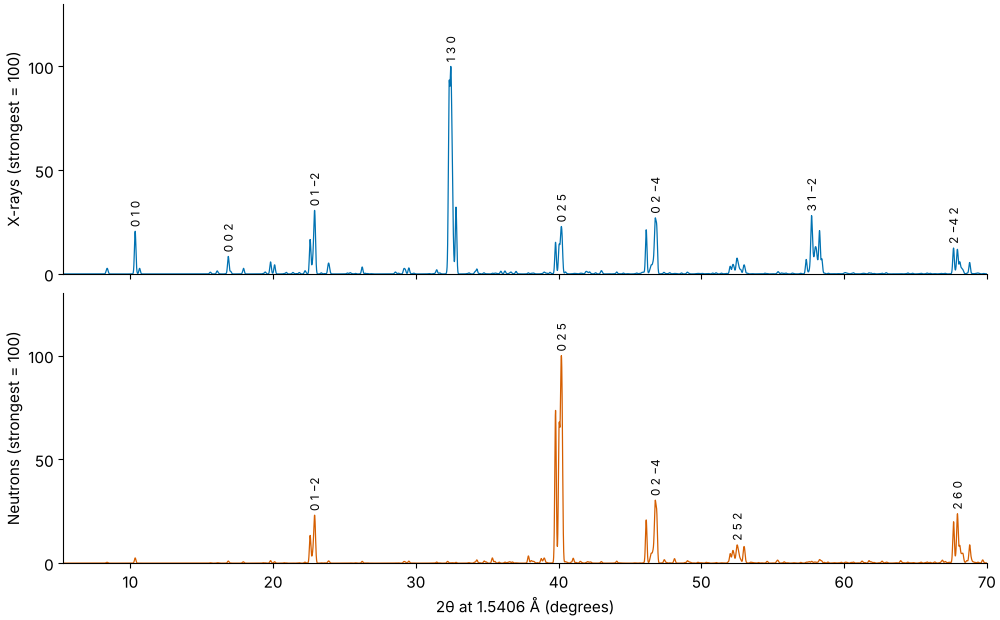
The calculated powder pattern of ordering F1-45, ordering F1-200 and ordering F1-146, added by their weights as separate crystallites, for X-rays (top) and neutrons (bottom). Lines are given a full width of 0.12°, and some strong peaks are labelled, in the conventional cell of ordering F1-45, by the reflection that adds the most at their top.

### Ordering F1-45

DFT's static cell, in P1, has a = 5.482, b = 9.558 and c = 11.569 Å, with α = 66.0°, β = 77.0° and γ = 73.7°. The thermal strain comes from the learned potential's phonons in twelve strained cells. To first order it is the elastic compliance times Σ E·γ/V, where E is a mode's energy with its zero-point part, γ its Grüneisen tensor and V the volume. At 300 K that gives 0.38%, 0.16% and 0.27% along a, b and c. The cell then has a = 5.503, b = 9.573 and c = 11.601 Å, with α = 65.9°, β = 77.1° and γ = 73.9°, which is 0.8% larger in volume. The fractional coordinates are left as DFT's.

#### Thermal motion

An atom of mass m has U = Σ E·e·e*/(m·ω²), averaged over the mesh's wave vectors and summed over the branches, where E is a mode's energy with its zero-point part and e the atom's part of its eigenvector. These come from the learned potential's harmonic phonons, on a mesh of 10×6×6. A finite mesh misses a little of the longest waves' motion. At 300 K the distinct sites have the following, in Å², with B = 8π²U for the mean.

| Element and Wyckoff letter | x | y | z | Least U | Middle | Greatest | Mean U | B |
| --- | --- | --- | --- | --- | --- | --- | --- | --- |
| Hg a | 0.1703 | 0.1102 | 0.0534 | 0.0043 | 0.0088 | 0.0096 | 0.0076 | 0.60 |
| Ti a | 0.0004 | 0.1645 | 0.3334 | 0.0036 | 0.0047 | 0.0052 | 0.0045 | 0.36 |
| O a | 0.0504 | 0.1661 | 0.8714 | 0.0045 | 0.0065 | 0.0098 | 0.0069 | 0.55 |
| O a | 0.7533 | 0.0689 | 0.3010 | 0.0044 | 0.0080 | 0.0102 | 0.0076 | 0.60 |
| O a | 0.6624 | 0.1142 | 0.0577 | 0.0037 | 0.0088 | 0.0136 | 0.0087 | 0.69 |
| Sr a | 0.4959 | 0.3334 | 0.1607 | 0.0050 | 0.0062 | 0.0068 | 0.0060 | 0.48 |
| Ti a | 0.3325 | 0.3879 | 0.4436 | 0.0034 | 0.0039 | 0.0062 | 0.0045 | 0.35 |
| O a | 0.3277 | 0.3884 | 0.9394 | 0.0044 | 0.0075 | 0.0105 | 0.0075 | 0.59 |
| O a | 0.2195 | 0.2619 | 0.3779 | 0.0040 | 0.0071 | 0.0138 | 0.0083 | 0.66 |
| O a | 0.9658 | 0.3430 | 0.1749 | 0.0041 | 0.0084 | 0.0102 | 0.0076 | 0.60 |
| Sr a | 0.8350 | 0.5554 | 0.2736 | 0.0049 | 0.0065 | 0.0070 | 0.0062 | 0.49 |
| Ti a | 0.6724 | 0.6082 | 0.5514 | 0.0036 | 0.0041 | 0.0068 | 0.0048 | 0.38 |
| O a | 0.6610 | 0.6091 | 0.0570 | 0.0035 | 0.0079 | 0.0086 | 0.0066 | 0.52 |
| O a | 0.4591 | 0.5142 | 0.5074 | 0.0037 | 0.0080 | 0.0101 | 0.0073 | 0.57 |
| O a | 0.3496 | 0.5438 | 0.2789 | 0.0041 | 0.0089 | 0.0095 | 0.0075 | 0.59 |
| Sr a | 0.1680 | 0.7767 | 0.3850 | 0.0052 | 0.0057 | 0.0072 | 0.0061 | 0.48 |
| Ti a | 0.0172 | 0.8293 | 0.6589 | 0.0038 | 0.0047 | 0.0062 | 0.0049 | 0.39 |
| O a | 0.9979 | 0.8344 | 0.1780 | 0.0044 | 0.0072 | 0.0091 | 0.0069 | 0.54 |
| O a | 0.8720 | 0.7081 | 0.6078 | 0.0036 | 0.0081 | 0.0102 | 0.0073 | 0.58 |
| O a | 0.6336 | 0.7887 | 0.3944 | 0.0039 | 0.0084 | 0.0139 | 0.0087 | 0.69 |
| Hg a | 0.5050 | 0.9982 | 0.4966 | 0.0059 | 0.0110 | 0.0154 | 0.0108 | 0.85 |
| Ti a | 0.3415 | 0.0587 | 0.7675 | 0.0042 | 0.0050 | 0.0067 | 0.0053 | 0.42 |
| O a | 0.2736 | 0.0606 | 0.2385 | 0.0042 | 0.0064 | 0.0086 | 0.0064 | 0.51 |
| O a | 0.1019 | 0.9666 | 0.7302 | 0.0039 | 0.0066 | 0.0163 | 0.0089 | 0.71 |
| O a | 0.0669 | 0.9836 | 0.4888 | 0.0039 | 0.0080 | 0.0146 | 0.0088 | 0.70 |
| Hg a | 0.8385 | 0.2191 | 0.6089 | 0.0063 | 0.0092 | 0.0167 | 0.0108 | 0.85 |
| Ti a | 0.6815 | 0.2775 | 0.8879 | 0.0034 | 0.0039 | 0.0049 | 0.0041 | 0.32 |
| O a | 0.6958 | 0.2773 | 0.4237 | 0.0044 | 0.0070 | 0.0105 | 0.0073 | 0.58 |
| O a | 0.5698 | 0.1576 | 0.8096 | 0.0043 | 0.0084 | 0.0099 | 0.0075 | 0.60 |
| O a | 0.2601 | 0.2397 | 0.6213 | 0.0041 | 0.0085 | 0.0111 | 0.0079 | 0.62 |
| Sr a | 0.1737 | 0.4435 | 0.7234 | 0.0054 | 0.0057 | 0.0068 | 0.0060 | 0.47 |
| Ti a | 0.0006 | 0.4987 | 0.9995 | 0.0033 | 0.0040 | 0.0062 | 0.0045 | 0.36 |
| O a | 0.9809 | 0.5077 | 0.4798 | 0.0040 | 0.0070 | 0.0123 | 0.0078 | 0.62 |
| O a | 0.8096 | 0.4041 | 0.9432 | 0.0035 | 0.0081 | 0.0116 | 0.0077 | 0.61 |
| O a | 0.6933 | 0.4368 | 0.7216 | 0.0039 | 0.0088 | 0.0149 | 0.0092 | 0.73 |
| Sr a | 0.5110 | 0.6663 | 0.8325 | 0.0052 | 0.0070 | 0.0073 | 0.0065 | 0.51 |
| Ti a | 0.3499 | 0.7218 | 0.1056 | 0.0034 | 0.0043 | 0.0069 | 0.0049 | 0.38 |
| O a | 0.3474 | 0.7162 | 0.6332 | 0.0039 | 0.0070 | 0.0098 | 0.0069 | 0.55 |
| O a | 0.1651 | 0.6068 | 0.0602 | 0.0035 | 0.0092 | 0.0096 | 0.0074 | 0.59 |
| O a | 0.9828 | 0.6778 | 0.8366 | 0.0039 | 0.0090 | 0.0106 | 0.0078 | 0.62 |
| Pb a | 0.8511 | 0.8911 | 0.9385 | 0.0088 | 0.0108 | 0.0117 | 0.0104 | 0.82 |
| Ti a | 0.6674 | 0.9432 | 0.2180 | 0.0037 | 0.0044 | 0.0055 | 0.0046 | 0.36 |
| O a | 0.6267 | 0.9474 | 0.6882 | 0.0045 | 0.0072 | 0.0091 | 0.0069 | 0.55 |
| O a | 0.5141 | 0.8170 | 0.1737 | 0.0035 | 0.0071 | 0.0104 | 0.0070 | 0.55 |
| O a | 0.3530 | 0.8796 | 0.9361 | 0.0042 | 0.0082 | 0.0117 | 0.0080 | 0.63 |

| T (K) | Mean U of Hg | Mean U of Ti | Mean U of O | Mean U of Sr | Mean U of Pb |
| --- | --- | --- | --- | --- | --- |
| 0 | 0.0013 | 0.0015 | 0.0034 | 0.0015 | 0.0013 |
| 100 | 0.0034 | 0.0021 | 0.0041 | 0.0024 | 0.0036 |
| 200 | 0.0065 | 0.0033 | 0.0057 | 0.0042 | 0.0070 |
| 300 | 0.0097 | 0.0047 | 0.0077 | 0.0061 | 0.0104 |
| 400 | 0.0129 | 0.0061 | 0.0098 | 0.0081 | 0.0139 |
| 600 | 0.0193 | 0.0089 | 0.0141 | 0.0121 | 0.0208 |
| 900 | 0.0289 | 0.0133 | 0.0209 | 0.0180 | 0.0311 |

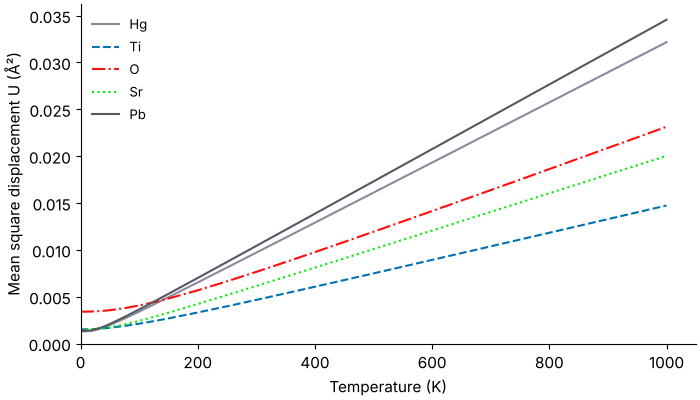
The harmonic mean square displacement along one direction in ordering F1-45, averaged over directions and over each element's atoms. What remains at 0 K is zero-point motion.

#### The strongest X-ray line, worked through

For 0 3 3, d = 2.7671 Å, so 2θ = 32.33° and sin θ/λ = 0.1807 per Å. Each element's sum is over its atoms in the calculated cell of 45, and holds their phases and thermal factors.

| Element | f (electrons) | Sum, real part | Imaginary part |
| --- | --- | --- | --- |
| Hg | 69.66 | −2.899 | 0.249 |
| Ti | 16.64 | −8.831 | 0.825 |
| O | 5.95 | 7.669 | 0.235 |
| Sr | 30.83 | −4.911 | 0.300 |
| Pb | 71.07 | −0.971 | 0.067 |

Adding f times each sum gives |F| = 525.7 electrons. The line's strength is |F|² times the number of equivalent reflections, 2, times the Lorentz and polarisation factor (1 + cos²2θ)/(sin²θ·cos θ) = 23.0. Neutrons have the same form without the factor 1 + cos²2θ.

#### Lines

From 2θ = 3.1° to 70°, 131 distinct reflections reach 1% of the strongest for X-rays or for neutrons. Reflections that overlap are listed apart.

| h k l | d (Å) | 2θ (°) | Equivalents | X-ray F (electrons) | X-ray strength (strongest = 100) | Neutron F (fm) | Neutron strength (strongest = 100) |
| --- | --- | --- | --- | --- | --- | --- | --- |
| 0 0 1 | 10.5079 | 8.41 | 2 | 29.1 | 4.9 | 3.7 | 0.4 |
| 0 1 0 | 8.5479 | 10.34 | 2 | 121.4 | 56.4 | 14.0 | 4.1 |
| 0 1 1 | 8.3013 | 10.65 | 2 | 41.1 | 6.1 | 1.5 | 0.0 |
| 0 0 2 | 5.2540 | 16.86 | 2 | 121.2 | 20.8 | 14.2 | 1.6 |
| 1 0 0 | 5.2466 | 16.89 | 2 | 43.4 | 2.7 | 2.2 | 0.0 |
| 1 1 1 | 5.2000 | 17.04 | 2 | 42.6 | 2.5 | 1.9 | 0.0 |
| 1 0 −1 | 4.4749 | 19.82 | 2 | 124.8 | 15.8 | 18.5 | 2.0 |
| 1 1 2 | 4.4122 | 20.11 | 2 | 111.0 | 12.1 | 14.1 | 1.1 |
| 0 2 2 | 4.1507 | 21.39 | 2 | 44.9 | 1.7 | 3.0 | 0.0 |
| −1 1 1 | 3.9315 | 22.60 | 2 | 243.0 | 45.7 | 69.6 | 21.7 |
| 0 1 −2 | 3.8815 | 22.89 | 2 | 237.8 | 42.6 | 65.0 | 18.4 |
| 1 2 2 | 3.8732 | 22.94 | 2 | 239.9 | 43.1 | 67.4 | 19.8 |
| 1 −1 1 | 3.7254 | 23.87 | 2 | 122.9 | 10.4 | 17.7 | 1.3 |
| 1 2 0 | 3.7148 | 23.94 | 2 | 104.8 | 7.5 | 15.1 | 0.9 |
| 0 2 −1 | 3.5297 | 25.21 | 2 | 41.4 | 1.1 | 2.3 | 0.0 |
| 0 2 3 | 3.3930 | 26.24 | 2 | 127.7 | 9.2 | 20.5 | 1.4 |
| −1 2 1 | 3.0595 | 29.16 | 2 | 118.3 | 6.3 | 20.6 | 1.2 |
| 0 3 1 | 3.0494 | 29.26 | 2 | 107.0 | 5.1 | 17.4 | 0.8 |
| 1 3 2 | 3.0245 | 29.51 | 2 | 130.3 | 7.5 | 23.9 | 1.5 |
| 0 2 −2 | 2.8410 | 31.46 | 2 | 117.2 | 5.3 | 18.7 | 0.8 |
| −1 1 3 | 2.7757 | 32.22 | 2 | 102.6 | 3.8 | 24.2 | 1.3 |
| 0 3 3 | 2.7671 | 32.33 | 2 | 525.7 | 100.0 | 7.1 | 0.1 |
| 1 −2 1 | 2.7666 | 32.33 | 2 | 520.5 | 98.0 | 2.9 | 0.0 |
| 1 0 −3 | 2.7577 | 32.44 | 2 | 518.9 | 96.7 | 6.5 | 0.1 |
| 1 3 0 | 2.7567 | 32.45 | 2 | 517.5 | 96.1 | 2.1 | 0.0 |
| 2 1 1 | 2.7513 | 32.52 | 2 | 526.3 | 98.9 | 8.4 | 0.2 |
| 1 2 4 | 2.7389 | 32.67 | 2 | 94.5 | 3.2 | 2.1 | 0.0 |
| 1 1 4 | 2.7269 | 32.82 | 2 | 503.2 | 88.7 | 16.9 | 0.6 |
| 2 0 1 | 2.6237 | 34.15 | 2 | 88.7 | 2.5 | 7.7 | 0.1 |
| 2 2 1 | 2.6142 | 34.27 | 2 | 141.5 | 6.4 | 35.2 | 2.5 |
| 1 2 −2 | 2.5758 | 34.80 | 2 | 26.0 | 0.2 | 23.4 | 1.1 |
| −1 2 3 | 2.5362 | 35.36 | 2 | 55.6 | 0.9 | 45.9 | 4.0 |
| 0 3 −1 | 2.5244 | 35.53 | 2 | 30.7 | 0.3 | 25.3 | 1.2 |
| 1 1 −3 | 2.4955 | 35.96 | 2 | 111.7 | 3.6 | 1.6 | 0.0 |
| 1 0 4 | 2.4767 | 36.24 | 2 | 109.9 | 3.4 | 12.7 | 0.3 |
| 2 1 −1 | 2.4486 | 36.67 | 2 | 89.7 | 2.2 | 5.4 | 0.1 |
| 2 1 3 | 2.4262 | 37.02 | 2 | 101.2 | 2.8 | 5.2 | 0.0 |
| 2 −1 0 | 2.3728 | 37.89 | 2 | 76.1 | 1.5 | 57.9 | 5.7 |
| 1 4 2 | 2.3613 | 38.08 | 2 | 47.9 | 0.6 | 30.6 | 1.6 |
| 2 −1 1 | 2.3200 | 38.78 | 2 | 29.6 | 0.2 | 45.2 | 3.3 |
| 2 3 1 | 2.3068 | 39.01 | 2 | 52.6 | 0.7 | 41.3 | 2.7 |
| 0 1 −4 | 2.2850 | 39.40 | 2 | 86.7 | 1.8 | 8.1 | 0.1 |
| 0 4 1 | 2.2639 | 39.78 | 2 | 390.7 | 35.0 | 254.1 | 100.0 |
| 2 2 −1 | 2.2504 | 40.03 | 2 | 387.0 | 33.9 | 249.4 | 95.3 |
| 0 2 5 | 2.2426 | 40.18 | 2 | 379.1 | 32.3 | 237.7 | 86.0 |
| 0 1 5 | 2.2420 | 40.19 | 2 | 95.7 | 2.1 | 10.2 | 0.2 |
| 2 0 3 | 2.2389 | 40.25 | 2 | 375.7 | 31.6 | 236.0 | 84.5 |
| 0 4 3 | 2.2266 | 40.48 | 2 | 100.3 | 2.2 | 18.1 | 0.5 |
| −1 2 4 | 2.1982 | 41.03 | 2 | 33.5 | 0.2 | 50.4 | 3.7 |
| 1 3 5 | 2.1731 | 41.52 | 2 | 33.0 | 0.2 | 29.4 | 1.2 |
| −2 1 2 | 2.1537 | 41.91 | 2 | 109.2 | 2.4 | 2.0 | 0.0 |
| 1 −3 1 | 2.1486 | 42.02 | 2 | 99.8 | 2.0 | 15.0 | 0.3 |
| 1 4 0 | 2.1413 | 42.17 | 2 | 111.9 | 2.5 | 15.4 | 0.3 |
| 2 3 4 | 2.1207 | 42.60 | 2 | 85.4 | 1.4 | 4.8 | 0.0 |
| 0 3 5 | 2.1030 | 42.97 | 2 | 92.4 | 1.7 | 11.1 | 0.2 |
| 1 3 −2 | 2.1021 | 42.99 | 2 | 96.2 | 1.8 | 17.9 | 0.4 |
| 1 −2 3 | 2.0992 | 43.05 | 2 | 89.5 | 1.5 | 1.1 | 0.0 |
| 2 −2 0 | 2.0529 | 44.08 | 2 | 117.3 | 2.5 | 33.8 | 1.5 |
| 2 4 2 | 2.0327 | 44.54 | 2 | 78.5 | 1.1 | 7.0 | 0.1 |
| −1 3 4 | 1.9930 | 45.47 | 2 | 82.7 | 1.2 | 1.1 | 0.0 |
| 2 3 −1 | 1.9783 | 45.83 | 2 | 101.0 | 1.7 | 5.6 | 0.0 |
| 2 −1 3 | 1.9745 | 45.92 | 2 | 83.3 | 1.2 | 3.4 | 0.0 |
| 1 4 5 | 1.9722 | 45.98 | 2 | 82.5 | 1.1 | 9.1 | 0.1 |
| −2 2 2 | 1.9657 | 46.14 | 2 | 597.0 | 58.7 | 168.6 | 33.9 |
| 0 4 −1 | 1.9576 | 46.35 | 2 | 88.7 | 1.3 | 13.3 | 0.2 |
| 0 2 −4 | 1.9407 | 46.77 | 2 | 613.3 | 60.0 | 186.0 | 40.4 |
| 2 4 4 | 1.9366 | 46.88 | 2 | 602.9 | 57.7 | 177.4 | 36.6 |
| −1 4 2 | 1.9174 | 47.37 | 2 | 106.1 | 1.7 | 17.4 | 0.3 |
| 1 2 6 | 1.9160 | 47.41 | 2 | 52.3 | 0.4 | 46.0 | 2.4 |
| 1 5 3 | 1.9023 | 47.77 | 2 | 86.0 | 1.1 | 8.1 | 0.1 |
| 2 1 5 | 1.8894 | 48.12 | 2 | 50.4 | 0.4 | 54.1 | 3.2 |
| 1 0 −5 | 1.8715 | 48.61 | 2 | 94.4 | 1.3 | 10.4 | 0.1 |
| 1 1 6 | 1.8568 | 49.02 | 2 | 124.4 | 2.2 | 37.9 | 1.5 |
| 0 5 1 | 1.7959 | 50.80 | 2 | 93.6 | 1.2 | 4.9 | 0.0 |
| 3 1 0 | 1.7882 | 51.03 | 2 | 105.3 | 1.5 | 16.5 | 0.3 |
| −1 4 4 | 1.7570 | 52.01 | 2 | 200.3 | 5.0 | 56.8 | 3.2 |
| 2 −3 0 | 1.7560 | 52.04 | 2 | 208.7 | 5.5 | 68.4 | 4.6 |
| −2 1 4 | 1.7514 | 52.19 | 2 | 212.6 | 5.6 | 70.2 | 4.8 |
| 2 0 5 | 1.7509 | 52.20 | 2 | 111.6 | 1.5 | 35.8 | 1.2 |
| 2 0 −4 | 1.7497 | 52.24 | 2 | 115.6 | 1.7 | 37.7 | 1.4 |
| 3 0 0 | 1.7489 | 52.27 | 2 | 203.0 | 5.1 | 60.2 | 3.5 |
| 1 4 −2 | 1.7427 | 52.47 | 2 | 200.0 | 4.9 | 57.4 | 3.2 |
| 1 −3 3 | 1.7425 | 52.47 | 2 | 198.2 | 4.8 | 52.9 | 2.7 |
| 1 5 5 | 1.7413 | 52.51 | 2 | 192.0 | 4.5 | 46.9 | 2.1 |
| 2 5 2 | 1.7405 | 52.54 | 2 | 204.9 | 5.1 | 66.9 | 4.3 |
| 1 1 −5 | 1.7380 | 52.62 | 2 | 207.6 | 5.3 | 62.1 | 3.7 |
| 3 3 3 | 1.7333 | 52.77 | 2 | 191.6 | 4.5 | 45.8 | 2.0 |
| 1 0 6 | 1.7276 | 52.96 | 2 | 226.0 | 6.1 | 85.8 | 7.0 |
| 2 2 6 | 1.7266 | 52.99 | 2 | 97.8 | 1.1 | 31.8 | 1.0 |
| 3 0 2 | 1.7255 | 53.03 | 2 | 101.0 | 1.2 | 5.9 | 0.0 |
| 2 3 6 | 1.7254 | 53.03 | 2 | 227.5 | 6.2 | 90.8 | 7.8 |
| 2 1 −4 | 1.6792 | 54.61 | 2 | 52.9 | 0.3 | 36.9 | 1.2 |
| −1 1 6 | 1.6591 | 55.33 | 2 | 43.1 | 0.2 | 36.1 | 1.2 |
| 2 4 6 | 1.6582 | 55.36 | 2 | 119.7 | 1.6 | 33.2 | 1.0 |
| −1 2 6 | 1.6569 | 55.41 | 2 | 118.0 | 1.5 | 23.0 | 0.5 |
| 0 3 −4 | 1.6510 | 55.62 | 2 | 100.5 | 1.1 | 9.8 | 0.1 |
| 1 3 7 | 1.6426 | 55.93 | 2 | 100.8 | 1.1 | 14.4 | 0.2 |
| −1 5 2 | 1.6054 | 57.35 | 2 | 434.4 | 18.9 | 25.9 | 0.6 |
| 3 0 −2 | 1.6002 | 57.55 | 2 | 77.8 | 0.6 | 34.9 | 1.0 |
| 0 5 −1 | 1.5964 | 57.70 | 2 | 419.5 | 17.4 | 2.6 | 0.0 |
| −1 3 6 | 1.5960 | 57.72 | 2 | 432.6 | 18.5 | 19.8 | 0.3 |
| 3 1 −2 | 1.5957 | 57.73 | 2 | 437.9 | 19.0 | 30.8 | 0.8 |
| 1 6 3 | 1.5954 | 57.74 | 2 | 420.4 | 17.5 | 6.8 | 0.0 |
| 3 −1 2 | 1.5933 | 57.82 | 2 | 423.3 | 17.7 | 10.7 | 0.1 |
| 2 3 −3 | 1.5900 | 57.96 | 2 | 423.5 | 17.6 | 9.6 | 0.1 |
| 3 4 1 | 1.5876 | 58.05 | 2 | 420.9 | 17.3 | 8.5 | 0.1 |
| 1 4 7 | 1.5821 | 58.27 | 2 | 439.7 | 18.7 | 29.8 | 0.7 |
| 2 −1 5 | 1.5818 | 58.28 | 2 | 440.1 | 18.8 | 30.8 | 0.8 |
| 0 1 7 | 1.5815 | 58.30 | 2 | 444.6 | 19.1 | 33.4 | 0.9 |
| 3 3 5 | 1.5791 | 58.39 | 2 | 114.4 | 1.3 | 37.3 | 1.1 |
| 3 2 5 | 1.5778 | 58.44 | 2 | 439.8 | 18.6 | 33.7 | 0.9 |
| 1 2 −5 | 1.5734 | 58.63 | 2 | 103.8 | 1.0 | 26.3 | 0.6 |
| 3 2 −2 | 1.5387 | 60.08 | 2 | 119.5 | 1.3 | 25.3 | 0.5 |
| 3 −2 0 | 1.5118 | 61.26 | 2 | 21.1 | 0.0 | 37.2 | 1.0 |
| 0 0 7 | 1.5011 | 61.75 | 2 | 122.6 | 1.3 | 39.8 | 1.2 |
| 2 6 2 | 1.4981 | 61.89 | 2 | 110.6 | 1.0 | 33.2 | 0.8 |
| 1 5 7 | 1.4813 | 62.67 | 2 | 97.5 | 0.8 | 42.4 | 1.3 |
| −2 3 5 | 1.4543 | 63.96 | 2 | 44.8 | 0.2 | 47.9 | 1.6 |
| 2 4 −3 | 1.4178 | 65.82 | 2 | 116.4 | 1.0 | 32.6 | 0.7 |
| 1 0 −7 | 1.3976 | 66.89 | 2 | 41.2 | 0.1 | 57.7 | 2.2 |
| 0 6 6 | 1.3836 | 67.66 | 2 | 466.4 | 15.2 | 144.7 | 13.7 |
| 2 −4 2 | 1.3833 | 67.68 | 2 | 469.6 | 15.4 | 149.7 | 14.7 |
| 2 0 −6 | 1.3788 | 67.93 | 2 | 471.1 | 15.4 | 149.2 | 14.5 |
| 2 6 0 | 1.3783 | 67.95 | 2 | 488.2 | 16.5 | 183.8 | 22.0 |
| 3 0 −4 | 1.3782 | 67.96 | 2 | 25.5 | 0.0 | 46.1 | 1.4 |
| 4 2 2 | 1.3756 | 68.11 | 2 | 458.5 | 14.5 | 135.8 | 12.0 |
| 2 −3 4 | 1.3716 | 68.34 | 2 | 54.1 | 0.2 | 66.5 | 2.9 |
| 0 4 8 | 1.3669 | 68.60 | 2 | 97.1 | 0.6 | 49.5 | 1.6 |
| 2 2 8 | 1.3635 | 68.80 | 2 | 470.3 | 14.9 | 145.7 | 13.6 |
| 1 6 7 | 1.3616 | 68.91 | 2 | 47.6 | 0.2 | 66.0 | 2.8 |
| −1 6 4 | 1.3479 | 69.71 | 2 | 39.0 | 0.1 | 60.9 | 2.3 |

### Ordering F1-200

DFT's static cell, in P1, has a = 5.465, b = 9.496 and c = 11.677 Å, with α = 66.4°, β = 89.9° and γ = 73.4°. The thermal strain comes from the learned potential's phonons in twelve strained cells. To first order it is the elastic compliance times Σ E·γ/V, where E is a mode's energy with its zero-point part, γ its Grüneisen tensor and V the volume. At 300 K that gives 0.39%, 0.27% and 0.27% along a, b and c. The cell then has a = 5.486, b = 9.522 and c = 11.709 Å, with α = 66.2°, β = 90.0° and γ = 73.4°, which is 0.8% larger in volume. The fractional coordinates are left as DFT's.

#### Thermal motion

An atom of mass m has U = Σ E·e·e*/(m·ω²), averaged over the mesh's wave vectors and summed over the branches, where E is a mode's energy with its zero-point part and e the atom's part of its eigenvector. These come from the learned potential's harmonic phonons, on a mesh of 10×6×6. A finite mesh misses a little of the longest waves' motion. At 300 K the distinct sites have the following, in Å², with B = 8π²U for the mean.

| Element and Wyckoff letter | x | y | z | Least U | Middle | Greatest | Mean U | B |
| --- | --- | --- | --- | --- | --- | --- | --- | --- |
| Hg a | 0.8263 | 0.8420 | 0.0524 | 0.0063 | 0.0086 | 0.0126 | 0.0092 | 0.73 |
| Ti a | 0.9901 | 0.5073 | 0.3276 | 0.0033 | 0.0041 | 0.0044 | 0.0040 | 0.31 |
| O a | 0.9763 | 0.9760 | 0.8339 | 0.0040 | 0.0072 | 0.0144 | 0.0085 | 0.67 |
| O a | 0.1740 | 0.6624 | 0.2877 | 0.0034 | 0.0081 | 0.0098 | 0.0071 | 0.56 |
| O a | 0.2777 | 0.8207 | 0.0566 | 0.0037 | 0.0091 | 0.0104 | 0.0077 | 0.61 |
| Sr a | 0.4921 | 0.5083 | 0.1638 | 0.0054 | 0.0058 | 0.0071 | 0.0061 | 0.48 |
| Ti a | 0.6538 | 0.1722 | 0.4424 | 0.0035 | 0.0039 | 0.0049 | 0.0041 | 0.32 |
| O a | 0.7020 | 0.6969 | 0.9560 | 0.0041 | 0.0072 | 0.0094 | 0.0069 | 0.54 |
| O a | 0.8169 | 0.3371 | 0.3822 | 0.0036 | 0.0082 | 0.0120 | 0.0079 | 0.63 |
| O a | 0.0190 | 0.4989 | 0.1673 | 0.0036 | 0.0088 | 0.0100 | 0.0075 | 0.59 |
| Sr a | 0.1526 | 0.1728 | 0.2794 | 0.0047 | 0.0061 | 0.0066 | 0.0058 | 0.46 |
| Ti a | 0.3359 | 0.8365 | 0.5551 | 0.0047 | 0.0052 | 0.0057 | 0.0052 | 0.41 |
| O a | 0.3173 | 0.3074 | 0.0658 | 0.0038 | 0.0071 | 0.0084 | 0.0064 | 0.51 |
| O a | 0.5505 | 0.9758 | 0.5082 | 0.0035 | 0.0071 | 0.0090 | 0.0065 | 0.51 |
| O a | 0.6694 | 0.1476 | 0.2838 | 0.0038 | 0.0081 | 0.0094 | 0.0071 | 0.56 |
| Pb a | 0.8135 | 0.8414 | 0.3803 | 0.0083 | 0.0105 | 0.0122 | 0.0103 | 0.81 |
| Ti a | 0.9989 | 0.5055 | 0.6603 | 0.0039 | 0.0044 | 0.0047 | 0.0043 | 0.34 |
| O a | 0.0282 | 0.0191 | 0.1628 | 0.0036 | 0.0071 | 0.0096 | 0.0068 | 0.53 |
| O a | 0.1282 | 0.6867 | 0.6040 | 0.0040 | 0.0080 | 0.0101 | 0.0073 | 0.58 |
| O a | 0.3312 | 0.8485 | 0.3848 | 0.0039 | 0.0094 | 0.0097 | 0.0077 | 0.61 |
| Sr a | 0.4954 | 0.5006 | 0.4968 | 0.0056 | 0.0062 | 0.0074 | 0.0064 | 0.50 |
| Ti a | 0.6708 | 0.1715 | 0.7754 | 0.0046 | 0.0047 | 0.0063 | 0.0052 | 0.41 |
| O a | 0.6622 | 0.6576 | 0.2829 | 0.0036 | 0.0078 | 0.0119 | 0.0077 | 0.61 |
| O a | 0.9005 | 0.2973 | 0.7157 | 0.0039 | 0.0081 | 0.0091 | 0.0070 | 0.56 |
| O a | 0.0215 | 0.4880 | 0.5047 | 0.0037 | 0.0087 | 0.0136 | 0.0087 | 0.68 |
| Hg a | 0.1649 | 0.1714 | 0.6045 | 0.0068 | 0.0086 | 0.0134 | 0.0096 | 0.76 |
| Ti a | 0.3292 | 0.8441 | 0.8824 | 0.0037 | 0.0040 | 0.0052 | 0.0043 | 0.34 |
| O a | 0.3306 | 0.3249 | 0.3835 | 0.0036 | 0.0077 | 0.0136 | 0.0083 | 0.65 |
| O a | 0.4544 | 0.0202 | 0.8347 | 0.0040 | 0.0075 | 0.0139 | 0.0084 | 0.67 |
| O a | 0.6035 | 0.1769 | 0.6115 | 0.0036 | 0.0098 | 0.0106 | 0.0080 | 0.63 |
| Sr a | 0.8341 | 0.8338 | 0.7206 | 0.0055 | 0.0063 | 0.0075 | 0.0065 | 0.51 |
| Ti a | 0.9977 | 0.5079 | 0.9968 | 0.0039 | 0.0046 | 0.0049 | 0.0045 | 0.35 |
| O a | 0.0293 | 0.0209 | 0.5178 | 0.0039 | 0.0076 | 0.0100 | 0.0072 | 0.57 |
| O a | 0.2312 | 0.6286 | 0.9356 | 0.0040 | 0.0070 | 0.0090 | 0.0067 | 0.53 |
| O a | 0.3683 | 0.8209 | 0.7289 | 0.0037 | 0.0084 | 0.0142 | 0.0088 | 0.69 |
| Hg a | 0.5017 | 0.5050 | 0.8291 | 0.0063 | 0.0078 | 0.0114 | 0.0085 | 0.67 |
| Ti a | 0.6623 | 0.1779 | 0.1032 | 0.0034 | 0.0037 | 0.0045 | 0.0039 | 0.31 |
| O a | 0.6527 | 0.6454 | 0.6092 | 0.0039 | 0.0073 | 0.0125 | 0.0079 | 0.62 |
| O a | 0.8040 | 0.3471 | 0.0643 | 0.0037 | 0.0074 | 0.0104 | 0.0072 | 0.57 |
| O a | 0.9392 | 0.4978 | 0.8357 | 0.0040 | 0.0077 | 0.0089 | 0.0069 | 0.54 |
| Sr a | 0.1649 | 0.1744 | 0.9413 | 0.0055 | 0.0059 | 0.0071 | 0.0062 | 0.49 |
| Ti a | 0.3176 | 0.8397 | 0.2150 | 0.0033 | 0.0046 | 0.0059 | 0.0046 | 0.36 |
| O a | 0.3648 | 0.3660 | 0.7344 | 0.0043 | 0.0067 | 0.0096 | 0.0069 | 0.54 |
| O a | 0.5463 | 0.9744 | 0.1487 | 0.0040 | 0.0080 | 0.0113 | 0.0078 | 0.61 |
| O a | 0.6938 | 0.1727 | 0.9415 | 0.0035 | 0.0081 | 0.0166 | 0.0094 | 0.74 |

| T (K) | Mean U of Hg | Mean U of Ti | Mean U of O | Mean U of Sr | Mean U of Pb |
| --- | --- | --- | --- | --- | --- |
| 0 | 0.0013 | 0.0015 | 0.0034 | 0.0016 | 0.0014 |
| 100 | 0.0032 | 0.0021 | 0.0040 | 0.0024 | 0.0036 |
| 200 | 0.0061 | 0.0032 | 0.0056 | 0.0042 | 0.0069 |
| 300 | 0.0091 | 0.0044 | 0.0076 | 0.0062 | 0.0103 |
| 400 | 0.0121 | 0.0058 | 0.0096 | 0.0082 | 0.0137 |
| 600 | 0.0181 | 0.0085 | 0.0140 | 0.0121 | 0.0205 |
| 900 | 0.0271 | 0.0126 | 0.0206 | 0.0181 | 0.0307 |

#### The strongest X-ray line, worked through

For 0 3 0, d = 2.7593 Å, so 2θ = 32.42° and sin θ/λ = 0.1812 per Å. Each element's sum is over its atoms in the calculated cell of 45, and holds their phases and thermal factors.

| Element | f (electrons) | Sum, real part | Imaginary part |
| --- | --- | --- | --- |
| Hg | 69.61 | −2.900 | −0.337 |
| Ti | 16.63 | −8.817 | −1.165 |
| O | 5.94 | 7.534 | −0.457 |
| Sr | 30.80 | −4.884 | −0.427 |
| Pb | 71.03 | −0.967 | −0.148 |

Adding f times each sum gives |F| = 527.4 electrons. The line's strength is |F|² times the number of equivalent reflections, 2, times the Lorentz and polarisation factor (1 + cos²2θ)/(sin²θ·cos θ) = 22.9. Neutrons have the same form without the factor 1 + cos²2θ.

#### Lines

From 2θ = 3.1° to 70°, 123 distinct reflections reach 1% of the strongest for X-rays or for neutrons. Reflections that overlap are listed apart.

| h k l | d (Å) | 2θ (°) | Equivalents | X-ray F (electrons) | X-ray strength (strongest = 100) | Neutron F (fm) | Neutron strength (strongest = 100) |
| --- | --- | --- | --- | --- | --- | --- | --- |
| 0 0 1 | 10.6244 | 8.32 | 2 | 19.8 | 2.3 | 5.3 | 0.9 |
| 0 1 1 | 8.4835 | 10.42 | 2 | 28.5 | 3.1 | 4.0 | 0.3 |
| 0 1 0 | 8.2779 | 10.68 | 2 | 41.9 | 6.3 | 1.6 | 0.0 |
| 0 1 2 | 5.6875 | 15.57 | 2 | 30.3 | 1.5 | 7.8 | 0.6 |
| 0 1 −1 | 5.5039 | 16.09 | 2 | 122.0 | 23.2 | 15.5 | 2.1 |
| 0 0 2 | 5.3122 | 16.68 | 2 | 26.5 | 1.0 | 3.6 | 0.1 |
| 1 0 0 | 5.2111 | 17.00 | 2 | 45.0 | 2.8 | 2.7 | 0.1 |
| 1 1 0 | 5.2043 | 17.02 | 2 | 41.2 | 2.4 | 2.1 | 0.0 |
| 1 1 1 | 4.9420 | 17.93 | 2 | 130.5 | 21.2 | 16.9 | 2.0 |
| 1 0 −1 | 4.9410 | 17.94 | 2 | 118.2 | 17.4 | 15.8 | 1.7 |
| 0 2 1 | 4.5588 | 19.46 | 2 | 121.5 | 15.6 | 15.3 | 1.4 |
| 1 0 1 | 4.4540 | 19.92 | 2 | 34.5 | 1.2 | 4.8 | 0.1 |
| 0 2 2 | 4.2418 | 20.93 | 2 | 114.2 | 11.8 | 15.3 | 1.2 |
| 0 2 0 | 4.1389 | 21.45 | 2 | 43.9 | 1.7 | 2.8 | 0.0 |
| 1 1 2 | 3.9940 | 22.24 | 2 | 114.1 | 10.4 | 16.8 | 1.3 |
| 1 0 −2 | 3.9899 | 22.26 | 2 | 118.2 | 11.2 | 17.3 | 1.4 |
| 0 1 3 | 3.9028 | 22.77 | 2 | 237.4 | 42.9 | 65.0 | 18.5 |
| 1 −1 0 | 3.8950 | 22.81 | 2 | 240.4 | 43.8 | 68.0 | 20.1 |
| 1 2 0 | 3.8865 | 22.86 | 2 | 240.8 | 43.7 | 67.7 | 19.9 |
| 0 1 −2 | 3.8029 | 23.37 | 2 | 108.6 | 8.5 | 17.1 | 1.2 |
| 0 2 3 | 3.5189 | 25.29 | 2 | 40.9 | 1.0 | 1.7 | 0.0 |
| 1 0 3 | 2.7658 | 32.34 | 2 | 519.7 | 97.6 | 9.4 | 0.2 |
| 1 1 −3 | 2.7612 | 32.40 | 2 | 519.8 | 97.3 | 2.7 | 0.0 |
| 0 3 0 | 2.7593 | 32.42 | 2 | 527.4 | 100.0 | 9.6 | 0.2 |
| −1 2 3 | 2.7481 | 32.56 | 2 | 512.0 | 93.4 | 14.7 | 0.5 |
| 1 3 3 | 2.7467 | 32.57 | 2 | 512.7 | 93.5 | 17.2 | 0.7 |
| 2 1 0 | 2.7431 | 32.62 | 2 | 521.4 | 96.5 | 17.0 | 0.6 |
| 0 0 4 | 2.6561 | 33.72 | 2 | 139.1 | 6.4 | 31.4 | 2.0 |
| 1 2 4 | 2.5787 | 34.76 | 2 | 126.3 | 4.9 | 32.7 | 2.1 |
| −1 1 4 | 2.5774 | 34.78 | 2 | 108.6 | 3.6 | 29.5 | 1.7 |
| 1 −2 1 | 2.5246 | 35.53 | 2 | 116.9 | 4.0 | 20.5 | 0.8 |
| 1 3 −1 | 2.5199 | 35.60 | 2 | 109.0 | 3.5 | 18.2 | 0.6 |
| 0 3 4 | 2.5127 | 35.70 | 2 | 99.1 | 2.9 | 7.1 | 0.1 |
| 2 0 1 | 2.4573 | 36.54 | 2 | 117.5 | 3.8 | 47.6 | 4.0 |
| 2 2 −1 | 2.4528 | 36.61 | 2 | 126.1 | 4.4 | 46.4 | 3.8 |
| −1 3 2 | 2.3550 | 38.18 | 2 | 111.7 | 3.1 | 45.0 | 3.4 |
| −2 1 1 | 2.3522 | 38.23 | 2 | 88.6 | 2.0 | 8.2 | 0.1 |
| 1 4 2 | 2.3521 | 38.23 | 2 | 86.2 | 1.9 | 44.0 | 3.2 |
| 2 3 1 | 2.3486 | 38.29 | 2 | 100.6 | 2.5 | 15.9 | 0.4 |
| −1 3 1 | 2.3117 | 38.93 | 2 | 89.5 | 1.9 | 39.7 | 2.5 |
| 1 4 1 | 2.3083 | 38.99 | 2 | 133.5 | 4.3 | 47.2 | 3.6 |
| −2 1 2 | 2.3044 | 39.06 | 2 | 109.1 | 2.8 | 15.8 | 0.4 |
| 2 3 2 | 2.3024 | 39.09 | 2 | 89.7 | 1.9 | 17.9 | 0.5 |
| 0 2 −3 | 2.2619 | 39.82 | 2 | 391.4 | 35.1 | 255.5 | 100.0 |
| 2 2 3 | 2.2450 | 40.13 | 2 | 381.4 | 32.8 | 243.6 | 89.7 |
| 0 4 3 | 2.2443 | 40.15 | 2 | 380.0 | 32.5 | 239.7 | 86.7 |
| 2 0 −3 | 2.2434 | 40.16 | 2 | 383.6 | 33.1 | 244.9 | 90.5 |
| 2 0 2 | 2.2270 | 40.47 | 2 | 103.6 | 2.4 | 48.3 | 3.5 |
| 2 2 −2 | 2.2224 | 40.56 | 2 | 79.8 | 1.4 | 39.0 | 2.3 |
| 1 −2 2 | 2.1963 | 41.06 | 2 | 104.6 | 2.3 | 22.7 | 0.7 |
| 1 3 −2 | 2.1926 | 41.14 | 2 | 100.1 | 2.1 | 21.8 | 0.7 |
| 0 3 5 | 2.1850 | 41.28 | 2 | 98.2 | 2.0 | 18.2 | 0.5 |
| 1 2 5 | 2.1531 | 41.93 | 2 | 62.5 | 0.8 | 27.6 | 1.1 |
| −1 1 5 | 2.1517 | 41.95 | 2 | 105.5 | 2.3 | 36.1 | 1.8 |
| 0 0 5 | 2.1249 | 42.51 | 2 | 78.3 | 1.2 | 9.6 | 0.1 |
| 0 2 6 | 1.9514 | 46.50 | 2 | 612.3 | 60.6 | 185.5 | 40.1 |
| 2 −2 0 | 1.9475 | 46.60 | 2 | 601.0 | 58.1 | 175.3 | 35.7 |
| 1 −1 4 | 1.9434 | 46.70 | 2 | 101.5 | 1.7 | 17.1 | 0.3 |
| 2 4 0 | 1.9432 | 46.71 | 2 | 603.5 | 58.3 | 175.8 | 35.8 |
| 1 2 −4 | 1.9407 | 46.77 | 2 | 100.4 | 1.6 | 23.7 | 0.6 |
| 2 1 4 | 1.9097 | 47.58 | 2 | 104.4 | 1.7 | 8.8 | 0.1 |
| 2 1 −4 | 1.9066 | 47.66 | 2 | 93.5 | 1.3 | 11.7 | 0.2 |
| 0 4 −1 | 1.8878 | 48.16 | 2 | 113.5 | 1.9 | 33.9 | 1.3 |
| −2 2 4 | 1.8532 | 49.12 | 2 | 117.5 | 2.0 | 44.4 | 2.1 |
| 2 4 4 | 1.8524 | 49.14 | 2 | 118.7 | 2.0 | 42.7 | 1.9 |
| −1 4 4 | 1.8311 | 49.75 | 2 | 120.5 | 2.0 | 41.8 | 1.8 |
| 1 5 4 | 1.8299 | 49.79 | 2 | 108.1 | 1.6 | 38.3 | 1.5 |
| 0 5 2 | 1.8116 | 50.33 | 2 | 97.8 | 1.3 | 15.5 | 0.2 |
| 3 2 1 | 1.8056 | 50.51 | 2 | 122.2 | 2.0 | 33.9 | 1.2 |
| 3 1 −1 | 1.8055 | 50.51 | 2 | 86.8 | 1.0 | 28.6 | 0.8 |
| 1 1 6 | 1.7492 | 52.26 | 2 | 196.4 | 4.8 | 53.6 | 2.8 |
| 1 0 −6 | 1.7476 | 52.31 | 2 | 201.8 | 5.0 | 63.5 | 3.9 |
| 2 −1 3 | 1.7471 | 52.32 | 2 | 206.6 | 5.3 | 71.5 | 4.9 |
| 1 −4 0 | 1.7452 | 52.38 | 2 | 194.1 | 4.6 | 49.2 | 2.3 |
| 3 1 −2 | 1.7441 | 52.42 | 2 | 103.6 | 1.3 | 33.1 | 1.0 |
| 2 3 −3 | 1.7432 | 52.45 | 2 | 203.7 | 5.1 | 61.2 | 3.6 |
| 1 5 0 | 1.7430 | 52.46 | 2 | 199.6 | 4.9 | 60.3 | 3.5 |
| 1 4 6 | 1.7402 | 52.54 | 2 | 213.6 | 5.6 | 72.5 | 5.0 |
| −1 3 6 | 1.7402 | 52.55 | 2 | 213.5 | 5.6 | 72.5 | 5.0 |
| −2 3 3 | 1.7381 | 52.61 | 2 | 217.4 | 5.8 | 78.8 | 5.9 |
| 3 0 0 | 1.7370 | 52.65 | 2 | 200.8 | 4.9 | 57.9 | 3.2 |
| 2 5 3 | 1.7359 | 52.69 | 2 | 218.7 | 5.8 | 78.3 | 5.8 |
| 3 3 0 | 1.7348 | 52.72 | 2 | 201.7 | 4.9 | 58.0 | 3.2 |
| −1 4 5 | 1.7277 | 52.96 | 2 | 84.1 | 0.9 | 37.6 | 1.3 |
| 1 5 5 | 1.7269 | 52.98 | 2 | 94.4 | 1.1 | 42.8 | 1.7 |
| −2 2 5 | 1.7091 | 53.58 | 2 | 80.5 | 0.8 | 36.5 | 1.2 |
| 2 4 5 | 1.7091 | 53.58 | 2 | 94.8 | 1.1 | 39.5 | 1.4 |
| 0 3 −4 | 1.6058 | 57.33 | 2 | 103.5 | 1.1 | 12.9 | 0.1 |
| 0 1 −6 | 1.5995 | 57.58 | 2 | 419.9 | 17.5 | 10.9 | 0.1 |
| 1 3 7 | 1.5990 | 57.60 | 2 | 114.9 | 1.3 | 27.8 | 0.6 |
| −1 2 7 | 1.5984 | 57.62 | 2 | 112.7 | 1.3 | 27.1 | 0.6 |
| 1 −3 3 | 1.5980 | 57.64 | 2 | 425.5 | 18.0 | 16.3 | 0.2 |
| 1 4 −3 | 1.5960 | 57.72 | 2 | 426.7 | 18.0 | 15.3 | 0.2 |
| 2 3 6 | 1.5907 | 57.93 | 2 | 429.0 | 18.1 | 20.9 | 0.4 |
| −2 1 6 | 1.5895 | 57.97 | 2 | 427.9 | 17.9 | 15.4 | 0.2 |
| 3 1 3 | 1.5889 | 58.00 | 2 | 422.1 | 17.4 | 10.0 | 0.1 |
| −1 5 3 | 1.5884 | 58.02 | 2 | 434.9 | 18.5 | 25.9 | 0.5 |
| 0 5 6 | 1.5871 | 58.07 | 2 | 445.1 | 19.3 | 34.6 | 1.0 |
| 1 6 3 | 1.5870 | 58.08 | 2 | 433.2 | 18.3 | 18.1 | 0.3 |
| 3 2 −3 | 1.5863 | 58.10 | 2 | 426.8 | 17.8 | 17.5 | 0.2 |
| −3 1 3 | 1.5850 | 58.16 | 2 | 440.6 | 18.9 | 33.8 | 0.9 |
| 3 4 3 | 1.5841 | 58.19 | 2 | 441.0 | 18.9 | 34.5 | 1.0 |
| 0 4 7 | 1.5812 | 58.31 | 2 | 119.1 | 1.4 | 42.6 | 1.5 |
| 3 3 4 | 1.5504 | 59.58 | 2 | 107.1 | 1.1 | 29.4 | 0.7 |
| 3 −1 1 | 1.5392 | 60.06 | 2 | 105.1 | 1.0 | 33.7 | 0.9 |
| 3 4 −1 | 1.5360 | 60.20 | 2 | 81.0 | 0.6 | 36.6 | 1.0 |
| −2 4 2 | 1.5130 | 61.21 | 2 | 103.8 | 0.9 | 43.8 | 1.4 |
| 2 6 2 | 1.5104 | 61.33 | 2 | 94.6 | 0.8 | 40.6 | 1.2 |
| 3 4 −2 | 1.4517 | 64.09 | 2 | 102.8 | 0.8 | 44.7 | 1.4 |
| 2 2 7 | 1.3947 | 67.05 | 2 | 112.6 | 0.9 | 56.9 | 2.1 |
| 2 0 −7 | 1.3931 | 67.14 | 2 | 107.3 | 0.8 | 49.1 | 1.6 |
| 2 −2 4 | 1.3872 | 67.46 | 2 | 116.9 | 1.0 | 54.0 | 1.9 |
| 2 4 −4 | 1.3845 | 67.61 | 2 | 102.6 | 0.7 | 46.4 | 1.4 |
| 2 0 6 | 1.3829 | 67.70 | 2 | 475.4 | 15.8 | 168.3 | 18.4 |
| 2 2 −6 | 1.3806 | 67.83 | 2 | 481.1 | 16.1 | 171.1 | 18.9 |
| 0 6 0 | 1.3796 | 67.88 | 2 | 470.5 | 15.4 | 151.5 | 14.8 |
| −2 4 6 | 1.3741 | 68.19 | 2 | 471.6 | 15.3 | 146.7 | 13.8 |
| 2 6 6 | 1.3733 | 68.24 | 2 | 470.2 | 15.2 | 145.3 | 13.5 |
| 4 2 0 | 1.3715 | 68.34 | 2 | 462.4 | 14.6 | 140.1 | 12.6 |
| 1 −5 1 | 1.3665 | 68.62 | 2 | 87.2 | 0.5 | 48.4 | 1.5 |
| 1 6 −1 | 1.3650 | 68.71 | 2 | 88.3 | 0.5 | 53.6 | 1.8 |
| −1 5 7 | 1.3600 | 69.00 | 2 | 95.0 | 0.6 | 48.1 | 1.5 |
| 1 6 7 | 1.3597 | 69.02 | 2 | 116.9 | 0.9 | 50.3 | 1.6 |

### Ordering F1-146

DFT's static cell, in P1, has a = 5.471, b = 9.500 and c = 11.686 Å, with α = 66.3°, β = 89.9° and γ = 73.4°. The thermal strain comes from the learned potential's phonons in twelve strained cells. To first order it is the elastic compliance times Σ E·γ/V, where E is a mode's energy with its zero-point part, γ its Grüneisen tensor and V the volume. At 300 K that gives 0.41%, 0.44% and −0.23% along a, b and c. The cell then has a = 5.493, b = 9.542 and c = 11.659 Å, with α = 66.3°, β = 89.8° and γ = 73.4°, which is 0.7% larger in volume. The fractional coordinates are left as DFT's.

#### Thermal motion

An atom of mass m has U = Σ E·e·e*/(m·ω²), averaged over the mesh's wave vectors and summed over the branches, where E is a mode's energy with its zero-point part and e the atom's part of its eigenvector. These come from the learned potential's harmonic phonons, on a mesh of 10×6×6. A finite mesh misses a little of the longest waves' motion. At 300 K the distinct sites have the following, in Å², with B = 8π²U for the mean.

| Element and Wyckoff letter | x | y | z | Least U | Middle | Greatest | Mean U | B |
| --- | --- | --- | --- | --- | --- | --- | --- | --- |
| Sr a | 0.6705 | 0.1631 | 0.9510 | 0.0054 | 0.0064 | 0.0070 | 0.0063 | 0.49 |
| Ti a | 0.5208 | 0.4913 | 0.6703 | 0.0035 | 0.0043 | 0.0049 | 0.0043 | 0.34 |
| O a | 0.9729 | 0.0198 | 0.1709 | 0.0035 | 0.0090 | 0.0357 | 0.0161 | 1.27 |
| O a | 0.8616 | 0.3629 | 0.7243 | 0.0037 | 0.0064 | 0.0142 | 0.0081 | 0.64 |
| O a | 0.1652 | 0.1711 | 0.9408 | 0.0039 | 0.0090 | 0.0136 | 0.0088 | 0.70 |
| Sr a | 0.0056 | 0.5002 | 0.8419 | 0.0049 | 0.0057 | 0.0069 | 0.0058 | 0.46 |
| Ti a | 0.8380 | 0.8242 | 0.5589 | 0.0038 | 0.0044 | 0.0055 | 0.0045 | 0.36 |
| O a | 0.3311 | 0.3369 | 0.0473 | 0.0034 | 0.0085 | 0.0121 | 0.0080 | 0.63 |
| O a | 0.1367 | 0.6385 | 0.5957 | 0.0043 | 0.0070 | 0.0103 | 0.0072 | 0.57 |
| O a | 0.4832 | 0.5042 | 0.8263 | 0.0041 | 0.0092 | 0.0119 | 0.0084 | 0.66 |
| Pb a | 0.3395 | 0.8286 | 0.7285 | 0.0091 | 0.0102 | 0.0120 | 0.0105 | 0.83 |
| Ti a | 0.1663 | 0.1559 | 0.4535 | 0.0038 | 0.0046 | 0.0060 | 0.0048 | 0.38 |
| O a | 0.6745 | 0.6648 | 0.9487 | 0.0036 | 0.0090 | 0.0127 | 0.0084 | 0.67 |
| O a | 0.5235 | 0.0349 | 0.5178 | 0.0043 | 0.0070 | 0.0104 | 0.0072 | 0.57 |
| O a | 0.8632 | 0.8167 | 0.7246 | 0.0038 | 0.0090 | 0.0105 | 0.0077 | 0.61 |
| Hg a | 0.6717 | 0.1618 | 0.6164 | 0.0067 | 0.0089 | 0.0150 | 0.0102 | 0.80 |
| Ti a | 0.4985 | 0.4868 | 0.3410 | 0.0038 | 0.0042 | 0.0052 | 0.0044 | 0.35 |
| O a | 0.9692 | 0.0167 | 0.8318 | 0.0037 | 0.0089 | 0.0170 | 0.0099 | 0.78 |
| O a | 0.7979 | 0.3036 | 0.3670 | 0.0041 | 0.0066 | 0.0090 | 0.0066 | 0.52 |
| O a | 0.0903 | 0.1781 | 0.6062 | 0.0039 | 0.0093 | 0.0153 | 0.0095 | 0.75 |
| Hg a | 0.0071 | 0.4897 | 0.5077 | 0.0062 | 0.0078 | 0.0121 | 0.0087 | 0.69 |
| Ti a | 0.8358 | 0.8228 | 0.2272 | 0.0035 | 0.0037 | 0.0045 | 0.0039 | 0.31 |
| O a | 0.3943 | 0.3071 | 0.7157 | 0.0039 | 0.0090 | 0.0126 | 0.0085 | 0.67 |
| O a | 0.1776 | 0.6874 | 0.2758 | 0.0036 | 0.0072 | 0.0100 | 0.0070 | 0.55 |
| O a | 0.5658 | 0.4967 | 0.4948 | 0.0038 | 0.0091 | 0.0117 | 0.0082 | 0.64 |
| Sr a | 0.3375 | 0.8254 | 0.3872 | 0.0050 | 0.0060 | 0.0071 | 0.0060 | 0.48 |
| Ti a | 0.1780 | 0.1591 | 0.1191 | 0.0032 | 0.0038 | 0.0050 | 0.0040 | 0.32 |
| O a | 0.6108 | 0.6971 | 0.6023 | 0.0038 | 0.0074 | 0.0084 | 0.0065 | 0.52 |
| O a | 0.4822 | 0.9902 | 0.1573 | 0.0036 | 0.0076 | 0.0140 | 0.0084 | 0.66 |
| O a | 0.7883 | 0.8581 | 0.3818 | 0.0038 | 0.0083 | 0.0153 | 0.0091 | 0.72 |
| Hg a | 0.6759 | 0.1511 | 0.2849 | 0.0058 | 0.0110 | 0.0186 | 0.0118 | 0.93 |
| Ti a | 0.5048 | 0.4923 | 0.0104 | 0.0033 | 0.0035 | 0.0039 | 0.0036 | 0.28 |
| O a | 0.0624 | 0.9719 | 0.5012 | 0.0040 | 0.0071 | 0.0104 | 0.0072 | 0.56 |
| O a | 0.8358 | 0.3417 | 0.0553 | 0.0035 | 0.0092 | 0.0138 | 0.0088 | 0.70 |
| O a | 0.2309 | 0.1658 | 0.2818 | 0.0039 | 0.0084 | 0.0118 | 0.0080 | 0.64 |
| Sr a | 0.0006 | 0.4920 | 0.1714 | 0.0057 | 0.0060 | 0.0073 | 0.0063 | 0.50 |
| Ti a | 0.8393 | 0.8302 | 0.8924 | 0.0038 | 0.0040 | 0.0042 | 0.0040 | 0.32 |
| O a | 0.2578 | 0.3709 | 0.3949 | 0.0041 | 0.0075 | 0.0090 | 0.0069 | 0.54 |
| O a | 0.1683 | 0.6740 | 0.9441 | 0.0034 | 0.0076 | 0.0113 | 0.0074 | 0.59 |
| O a | 0.4702 | 0.5095 | 0.1640 | 0.0036 | 0.0082 | 0.0102 | 0.0073 | 0.58 |
| Sr a | 0.3370 | 0.8277 | 0.0567 | 0.0052 | 0.0062 | 0.0069 | 0.0061 | 0.48 |
| Ti a | 0.1687 | 0.1636 | 0.7819 | 0.0036 | 0.0042 | 0.0047 | 0.0042 | 0.33 |
| O a | 0.6883 | 0.6571 | 0.2720 | 0.0038 | 0.0089 | 0.0112 | 0.0080 | 0.63 |
| O a | 0.4824 | 0.9899 | 0.8342 | 0.0038 | 0.0091 | 0.0122 | 0.0084 | 0.66 |
| O a | 0.8429 | 0.8401 | 0.0543 | 0.0036 | 0.0090 | 0.0143 | 0.0090 | 0.71 |

| T (K) | Mean U of Sr | Mean U of Ti | Mean U of O | Mean U of Pb | Mean U of Hg |
| --- | --- | --- | --- | --- | --- |
| 0 | 0.0015 | 0.0015 | 0.0035 | 0.0014 | 0.0013 |
| 100 | 0.0024 | 0.0020 | 0.0043 | 0.0037 | 0.0036 |
| 200 | 0.0042 | 0.0030 | 0.0061 | 0.0070 | 0.0069 |
| 300 | 0.0061 | 0.0042 | 0.0083 | 0.0105 | 0.0102 |
| 400 | 0.0081 | 0.0054 | 0.0106 | 0.0139 | 0.0136 |
| 600 | 0.0120 | 0.0080 | 0.0155 | 0.0208 | 0.0204 |
| 900 | 0.0179 | 0.0118 | 0.0229 | 0.0312 | 0.0305 |

#### The strongest X-ray line, worked through

For 0 3 0, d = 2.7691 Å, so 2θ = 32.30° and sin θ/λ = 0.1806 per Å. Each element's sum is over its atoms in the calculated cell of 45, and holds their phases and thermal factors.

| Element | f (electrons) | Sum, real part | Imaginary part |
| --- | --- | --- | --- |
| Sr | 30.83 | −4.890 | 0.460 |
| Ti | 16.65 | −8.785 | 1.367 |
| O | 5.95 | 7.617 | 0.404 |
| Pb | 71.08 | −0.969 | 0.087 |
| Hg | 69.67 | −2.857 | 0.559 |

Adding f times each sum gives |F| = 526.4 electrons. The line's strength is |F|² times the number of equivalent reflections, 2, times the Lorentz and polarisation factor (1 + cos²2θ)/(sin²θ·cos θ) = 23.1. Neutrons have the same form without the factor 1 + cos²2θ.

#### Lines

From 2θ = 3.1° to 70°, 136 distinct reflections reach 1% of the strongest for X-rays or for neutrons. Reflections that overlap are listed apart.

| h k l | d (Å) | 2θ (°) | Equivalents | X-ray F (electrons) | X-ray strength (strongest = 100) | Neutron F (fm) | Neutron strength (strongest = 100) |
| --- | --- | --- | --- | --- | --- | --- | --- |
| 0 0 1 | 10.5914 | 8.34 | 2 | 92.7 | 50.4 | 10.7 | 3.6 |
| 0 1 1 | 8.4805 | 10.42 | 2 | 51.7 | 10.0 | 4.6 | 0.4 |
| 0 1 0 | 8.3073 | 10.64 | 2 | 43.1 | 6.7 | 7.7 | 1.2 |
| 0 1 2 | 5.6662 | 15.63 | 2 | 103.5 | 17.7 | 13.4 | 1.6 |
| 0 1 −1 | 5.5127 | 16.06 | 2 | 68.0 | 7.2 | 8.7 | 0.7 |
| 0 0 2 | 5.2957 | 16.73 | 2 | 50.7 | 3.7 | 4.4 | 0.2 |
| 1 0 0 | 5.2224 | 16.96 | 2 | 42.7 | 2.5 | 8.8 | 0.6 |
| 1 1 0 | 5.2086 | 17.01 | 2 | 38.5 | 2.0 | 7.5 | 0.4 |
| 1 1 1 | 4.9490 | 17.91 | 2 | 69.7 | 6.1 | 7.5 | 0.4 |
| 1 0 −1 | 4.9371 | 17.95 | 2 | 68.7 | 5.8 | 8.9 | 0.6 |
| 0 2 1 | 4.5703 | 19.41 | 2 | 70.3 | 5.2 | 7.5 | 0.3 |
| 1 0 1 | 4.4661 | 19.86 | 2 | 50.3 | 2.5 | 4.8 | 0.1 |
| 1 1 −1 | 4.4403 | 19.98 | 2 | 52.4 | 2.7 | 4.3 | 0.1 |
| 0 2 2 | 4.2403 | 20.93 | 2 | 65.8 | 3.9 | 8.7 | 0.4 |
| 0 2 0 | 4.1536 | 21.37 | 2 | 36.4 | 1.1 | 9.0 | 0.4 |
| −1 1 1 | 4.0719 | 21.81 | 2 | 80.6 | 5.4 | 11.0 | 0.6 |
| 1 2 1 | 4.0654 | 21.84 | 2 | 82.0 | 5.6 | 9.8 | 0.5 |
| 1 1 2 | 3.9960 | 22.23 | 2 | 70.1 | 3.9 | 9.4 | 0.4 |
| 1 0 −2 | 3.9773 | 22.33 | 2 | 64.6 | 3.3 | 8.3 | 0.3 |
| 1 −1 0 | 3.9088 | 22.73 | 2 | 241.8 | 44.5 | 69.1 | 21.0 |
| 1 2 0 | 3.8914 | 22.83 | 2 | 240.1 | 43.4 | 67.2 | 19.7 |
| 0 1 3 | 3.8860 | 22.87 | 2 | 236.8 | 42.1 | 65.1 | 18.4 |
| 0 1 −2 | 3.8028 | 23.37 | 2 | 68.0 | 3.3 | 8.4 | 0.3 |
| 1 2 2 | 3.7062 | 23.99 | 2 | 47.1 | 1.5 | 4.3 | 0.1 |
| −1 1 2 | 3.7012 | 24.02 | 2 | 52.5 | 1.9 | 5.0 | 0.1 |
| 0 0 3 | 3.5305 | 25.21 | 2 | 47.7 | 1.4 | 13.1 | 0.6 |
| 1 0 2 | 3.5043 | 25.40 | 2 | 91.9 | 5.1 | 14.3 | 0.7 |
| 1 1 −2 | 3.4835 | 25.55 | 2 | 78.4 | 3.7 | 12.4 | 0.5 |
| 0 2 −1 | 3.4124 | 26.09 | 2 | 54.6 | 1.7 | 6.2 | 0.1 |
| 1 −1 1 | 3.3630 | 26.48 | 2 | 97.9 | 5.3 | 16.6 | 0.9 |
| 1 2 −1 | 3.3446 | 26.63 | 2 | 99.1 | 5.4 | 19.9 | 1.3 |
| 1 2 3 | 3.1170 | 28.62 | 2 | 47.4 | 1.1 | 8.4 | 0.2 |
| −1 1 3 | 3.1081 | 28.70 | 2 | 48.7 | 1.1 | 12.7 | 0.5 |
| −1 2 1 | 3.0348 | 29.41 | 2 | 47.8 | 1.0 | 6.8 | 0.1 |
| 0 3 2 | 3.0279 | 29.48 | 2 | 51.0 | 1.1 | 4.6 | 0.1 |
| 0 3 1 | 3.0038 | 29.72 | 2 | 64.7 | 1.8 | 14.7 | 0.6 |
| −1 2 2 | 2.9912 | 29.85 | 2 | 99.7 | 4.3 | 10.3 | 0.3 |
| 1 3 2 | 2.9887 | 29.87 | 2 | 118.7 | 6.0 | 17.9 | 0.8 |
| 0 1 4 | 2.8974 | 30.84 | 2 | 75.8 | 2.3 | 13.9 | 0.5 |
| 0 3 0 | 2.7691 | 32.30 | 2 | 526.4 | 100.0 | 10.3 | 0.2 |
| 1 0 3 | 2.7676 | 32.32 | 2 | 522.6 | 98.4 | 10.2 | 0.2 |
| 0 2 −2 | 2.7564 | 32.46 | 2 | 77.5 | 2.1 | 9.7 | 0.2 |
| 1 1 −3 | 2.7532 | 32.50 | 2 | 519.3 | 96.1 | 8.4 | 0.2 |
| 2 1 0 | 2.7466 | 32.58 | 2 | 520.9 | 96.2 | 5.2 | 0.1 |
| 1 3 3 | 2.7464 | 32.58 | 2 | 508.2 | 91.5 | 12.1 | 0.3 |
| −1 2 3 | 2.7443 | 32.60 | 2 | 513.8 | 93.4 | 4.6 | 0.0 |
| 2 1 1 | 2.6623 | 33.64 | 2 | 81.8 | 2.2 | 20.6 | 0.9 |
| 2 1 −1 | 2.6550 | 33.73 | 2 | 86.6 | 2.5 | 3.7 | 0.0 |
| 0 0 4 | 2.6478 | 33.83 | 2 | 70.8 | 1.6 | 17.3 | 0.6 |
| 1 2 4 | 2.5744 | 34.82 | 2 | 61.0 | 1.1 | 25.5 | 1.3 |
| −1 1 4 | 2.5661 | 34.94 | 2 | 73.7 | 1.7 | 36.3 | 2.6 |
| 1 −2 1 | 2.5344 | 35.39 | 2 | 68.6 | 1.4 | 17.7 | 0.6 |
| 0 3 4 | 2.5075 | 35.78 | 2 | 59.5 | 1.0 | 9.1 | 0.2 |
| 2 2 2 | 2.4745 | 36.27 | 2 | 80.5 | 1.8 | 3.5 | 0.0 |
| 2 0 −2 | 2.4686 | 36.37 | 2 | 82.9 | 1.9 | 1.9 | 0.0 |
| 2 0 1 | 2.4642 | 36.43 | 2 | 90.0 | 2.3 | 53.3 | 5.1 |
| 2 2 −1 | 2.4526 | 36.61 | 2 | 63.5 | 1.1 | 34.7 | 2.2 |
| 0 3 −1 | 2.4410 | 36.79 | 2 | 106.8 | 3.1 | 15.2 | 0.4 |
| −1 2 4 | 2.4138 | 37.22 | 2 | 69.1 | 1.3 | 12.7 | 0.3 |
| −1 3 2 | 2.3602 | 38.10 | 2 | 50.2 | 0.6 | 45.7 | 3.5 |
| −2 1 1 | 2.3567 | 38.16 | 2 | 67.0 | 1.1 | 10.9 | 0.2 |
| 1 4 2 | 2.3564 | 38.16 | 2 | 77.5 | 1.5 | 42.7 | 3.0 |
| 0 2 5 | 2.3198 | 38.79 | 2 | 92.0 | 2.0 | 6.0 | 0.1 |
| −1 3 1 | 2.3198 | 38.79 | 2 | 66.8 | 1.1 | 45.0 | 3.3 |
| 1 4 1 | 2.3137 | 38.89 | 2 | 77.8 | 1.5 | 35.2 | 2.0 |
| 0 4 2 | 2.2851 | 39.40 | 2 | 90.9 | 1.9 | 7.5 | 0.1 |
| 0 2 −3 | 2.2634 | 39.79 | 2 | 389.9 | 34.7 | 255.1 | 100.0 |
| 1 0 4 | 2.2501 | 40.04 | 2 | 77.8 | 1.4 | 12.3 | 0.2 |
| 2 2 3 | 2.2474 | 40.09 | 2 | 380.4 | 32.5 | 240.8 | 87.9 |
| 0 4 3 | 2.2469 | 40.10 | 2 | 376.7 | 31.9 | 238.5 | 86.2 |
| 1 1 −4 | 2.2401 | 40.22 | 2 | 84.7 | 1.6 | 8.4 | 0.1 |
| 2 0 −3 | 2.2385 | 40.26 | 2 | 383.0 | 32.7 | 245.2 | 90.5 |
| 2 0 2 | 2.2331 | 40.36 | 2 | 76.9 | 1.3 | 49.9 | 3.7 |
| 2 2 −2 | 2.2201 | 40.60 | 2 | 63.2 | 0.9 | 40.3 | 2.4 |
| 1 2 5 | 2.1484 | 42.02 | 2 | 52.4 | 0.6 | 31.1 | 1.3 |
| −1 1 5 | 2.1416 | 42.16 | 2 | 69.1 | 1.0 | 34.5 | 1.6 |
| 1 1 5 | 2.0629 | 43.85 | 2 | 90.7 | 1.5 | 16.4 | 0.3 |
| 1 0 −5 | 2.0552 | 44.02 | 2 | 83.7 | 1.3 | 6.0 | 0.0 |
| 2 −2 0 | 1.9544 | 46.42 | 2 | 598.9 | 58.0 | 171.4 | 34.4 |
| 2 4 0 | 1.9457 | 46.64 | 2 | 604.9 | 58.5 | 178.4 | 37.0 |
| 0 2 6 | 1.9430 | 46.71 | 2 | 607.0 | 58.7 | 183.6 | 39.1 |
| 1 4 5 | 1.9354 | 46.91 | 2 | 113.0 | 2.0 | 31.4 | 1.1 |
| −1 3 5 | 1.9333 | 46.96 | 2 | 110.3 | 1.9 | 26.3 | 0.8 |
| 2 4 4 | 1.8531 | 49.12 | 2 | 72.3 | 0.7 | 43.2 | 2.0 |
| 1 5 4 | 1.8310 | 49.76 | 2 | 65.6 | 0.6 | 41.4 | 1.8 |
| 2 4 −1 | 1.8198 | 50.08 | 2 | 94.4 | 1.2 | 2.6 | 0.0 |
| 2 3 5 | 1.7755 | 51.42 | 2 | 100.8 | 1.3 | 16.8 | 0.3 |
| −2 3 2 | 1.7588 | 51.95 | 2 | 99.2 | 1.2 | 21.6 | 0.5 |
| 2 5 2 | 1.7546 | 52.08 | 2 | 98.3 | 1.2 | 22.9 | 0.5 |
| 1 −4 0 | 1.7522 | 52.16 | 2 | 196.7 | 4.8 | 56.7 | 3.1 |
| 2 −1 3 | 1.7520 | 52.17 | 2 | 204.7 | 5.2 | 66.5 | 4.3 |
| 3 2 2 | 1.7483 | 52.28 | 2 | 54.5 | 0.4 | 32.4 | 1.0 |
| 1 5 0 | 1.7475 | 52.31 | 2 | 196.6 | 4.8 | 56.6 | 3.1 |
| 1 1 6 | 1.7458 | 52.36 | 2 | 195.8 | 4.7 | 54.9 | 2.9 |
| 2 3 −3 | 1.7415 | 52.50 | 2 | 202.7 | 5.0 | 61.5 | 3.6 |
| 3 0 0 | 1.7408 | 52.53 | 2 | 205.4 | 5.2 | 61.8 | 3.6 |
| −2 3 3 | 1.7401 | 52.55 | 2 | 211.1 | 5.4 | 72.7 | 5.0 |
| 1 0 −6 | 1.7401 | 52.55 | 2 | 199.6 | 4.9 | 61.5 | 3.6 |
| 2 5 3 | 1.7381 | 52.61 | 2 | 219.6 | 5.9 | 80.1 | 6.1 |
| 1 4 6 | 1.7367 | 52.66 | 2 | 215.8 | 5.7 | 78.0 | 5.8 |
| 3 3 0 | 1.7362 | 52.68 | 2 | 205.2 | 5.1 | 60.0 | 3.4 |
| −1 3 6 | 1.7341 | 52.75 | 2 | 204.4 | 5.1 | 64.3 | 3.9 |
| −1 4 5 | 1.7257 | 53.02 | 2 | 59.0 | 0.4 | 38.1 | 1.4 |
| 2 4 5 | 1.7086 | 53.59 | 2 | 58.5 | 0.4 | 33.8 | 1.1 |
| −2 2 5 | 1.7047 | 53.73 | 2 | 58.0 | 0.4 | 38.6 | 1.4 |
| 0 5 5 | 1.6961 | 54.02 | 2 | 119.2 | 1.6 | 30.3 | 0.8 |
| −3 1 2 | 1.6293 | 56.43 | 2 | 88.3 | 0.8 | 34.4 | 1.0 |
| 3 4 2 | 1.6281 | 56.48 | 2 | 117.4 | 1.4 | 37.4 | 1.2 |
| 1 −3 3 | 1.6026 | 57.46 | 2 | 429.6 | 18.4 | 21.8 | 0.4 |
| 1 4 −3 | 1.5974 | 57.66 | 2 | 423.0 | 17.7 | 17.3 | 0.2 |
| 0 1 −6 | 1.5964 | 57.70 | 2 | 418.7 | 17.3 | 14.8 | 0.2 |
| 3 1 3 | 1.5925 | 57.86 | 2 | 429.9 | 18.1 | 16.0 | 0.2 |
| −1 5 3 | 1.5922 | 57.87 | 2 | 428.5 | 18.0 | 19.4 | 0.3 |
| 1 6 3 | 1.5902 | 57.95 | 2 | 432.4 | 18.3 | 21.3 | 0.4 |
| 2 3 6 | 1.5894 | 57.98 | 2 | 430.8 | 18.1 | 18.9 | 0.3 |
| 3 4 3 | 1.5861 | 58.11 | 2 | 444.3 | 19.2 | 35.8 | 1.0 |
| −3 1 3 | 1.5849 | 58.16 | 2 | 441.8 | 18.9 | 36.8 | 1.1 |
| 0 5 6 | 1.5848 | 58.16 | 2 | 439.4 | 18.7 | 33.6 | 0.9 |
| 3 2 −3 | 1.5843 | 58.18 | 2 | 424.0 | 17.4 | 12.3 | 0.1 |
| −2 1 6 | 1.5831 | 58.23 | 2 | 421.0 | 17.1 | 9.3 | 0.1 |
| −1 5 2 | 1.5773 | 58.47 | 2 | 111.8 | 1.2 | 30.8 | 0.8 |
| 1 6 2 | 1.5746 | 58.57 | 2 | 120.8 | 1.4 | 30.0 | 0.7 |
| 3 4 −1 | 1.5366 | 60.17 | 2 | 66.0 | 0.4 | 38.7 | 1.1 |
| −2 4 2 | 1.5174 | 61.01 | 2 | 65.2 | 0.4 | 46.1 | 1.6 |
| 2 2 7 | 1.3935 | 67.12 | 2 | 70.9 | 0.4 | 55.0 | 2.0 |
| 2 −2 4 | 1.3909 | 67.26 | 2 | 75.0 | 0.4 | 58.9 | 2.3 |
| 0 6 0 | 1.3845 | 67.61 | 2 | 467.0 | 15.2 | 151.5 | 14.9 |
| 2 0 6 | 1.3838 | 67.65 | 2 | 472.9 | 15.6 | 160.6 | 16.8 |
| 2 2 −6 | 1.3766 | 68.05 | 2 | 478.9 | 15.8 | 176.1 | 20.0 |
| 4 2 0 | 1.3733 | 68.24 | 2 | 465.2 | 14.8 | 138.7 | 12.4 |
| 2 6 6 | 1.3732 | 68.24 | 2 | 468.8 | 15.0 | 145.6 | 13.6 |
| −2 4 6 | 1.3721 | 68.30 | 2 | 462.4 | 14.6 | 141.1 | 12.8 |
| 1 −5 1 | 1.3718 | 68.32 | 2 | 22.4 | 0.0 | 52.2 | 1.7 |
| 1 6 −1 | 1.3686 | 68.51 | 2 | 69.3 | 0.3 | 48.0 | 1.5 |
| 1 6 7 | 1.3580 | 69.11 | 2 | 57.2 | 0.2 | 40.3 | 1.0 |
| −1 5 7 | 1.3573 | 69.16 | 2 | 59.3 | 0.2 | 57.0 | 2.0 |

### Limits

As a test, six supercells were drawn from the harmonic phonons' own distribution of displacements, with zero-point motion. This is the rms force that the harmonic constants miss in them, as a share of the whole, at the first of 100, 300 and 600 K where it passes 40%. The test's supercell is smaller than the phonons', and has harmonic constants of its own. A large share need not shift an element's mean frequency much.

| T (K) | All atoms of ordering F1-45 | Hg | Ti | O | Sr | Pb |
| --- | --- | --- | --- | --- | --- | --- |
| 300 | 32% | 42% | 37% | 29% | 26% | 34% |
| 600 | 49% | 52% | 54% | 46% | 35% | 43% |

| T (K) | All atoms of ordering F1-200 | Hg | Ti | O | Sr | Pb |
| --- | --- | --- | --- | --- | --- | --- |
| 300 | 33% | 41% | 38% | 30% | 25% | 44% |
| 600 | 49% | 58% | 54% | 45% | 36% | 63% |

| T (K) | All atoms of ordering F1-146 | Sr | Ti | O | Pb | Hg |
| --- | --- | --- | --- | --- | --- | --- |
| 300 | 33% | 26% | 33% | 30% | 33% | 60% |
| 600 | 46% | 41% | 42% | 43% | 64% | 74% |

Texture, absorption, anomalous scattering and diffuse scattering are left out. Each ordering is periodic, so lines that come only from its order would be weaker, broader or absent in a disordered sample. Neutrons are strongly absorbed by natural Hg, and that absorption is left out. With the force constants interpolated between the supercell's own wave vectors, ordering F1-45 has imaginary modes down to 0.19i THz, which are left out of any sum that meets them. At q = (0, 0, −1/8) in the conventional cell's reciprocal axes, interpolation gives 0.19i THz, and a supercell that holds that wave vector gives 0.42 THz. So that mode is an artefact of the interpolation. With the force constants interpolated between the supercell's own wave vectors, ordering F1-200 has imaginary modes down to 0.06i THz, which are left out of any sum that meets them. At q = (1/26, −1/13, 1/13) in the conventional cell's reciprocal axes, interpolation gives 0.06i THz, and a supercell that holds that wave vector gives 0.57 THz. So that mode is an artefact of the interpolation. With the force constants interpolated between the supercell's own wave vectors, ordering F1-146 has imaginary modes down to 1.28i THz, which are left out of any sum that meets them. At q = (0, 0, 1/2) in the conventional cell's reciprocal axes, interpolation gives 1.28i THz, and a supercell that holds that wave vector gives 1.07i THz. So the structure may distort when cold, and values that hang on the lowest modes are unsure. In ordering F1-45 49% of the rms force at 600 K isn't harmonic, so its values at that temperature and above are rough. For Hg in ordering F1-45 42% of the rms force isn't harmonic at 300 K, so that element's motion is rough from there. In ordering F1-200 49% of the rms force at 600 K isn't harmonic, so its values at that temperature and above are rough. For Pb in ordering F1-200 44% of the rms force isn't harmonic at 300 K, so that element's motion is rough from there. In ordering F1-146 46% of the rms force at 600 K isn't harmonic, so its values at that temperature and above are rough. For Hg in ordering F1-146 60% of the rms force isn't harmonic at 300 K, so that element's motion is rough from there. No separate long-range electric term is added to the phonons, so the splitting of longitudinal from transverse optical modes is missing at Γ and rough near it.

## Local structure and the atoms' vibrations of polymorph F1

The phonons here are calculated in the learned interatomic potential that was used for the structure search.

Total scattering and X-ray absorption fine structure see distances between atoms, blurred by vibration. Neighbours tend to move together, so the blur is less than their separate motions would give. For two atoms joined by the unit vector d, the mean square relative displacement is σ² = d·U₁·d + d·U₂·d − 2⟨(d·u₁)(d·u₂)⟩, where U is an atom's own mean square displacement and the last term is summed over all the phonons with their phases.

Polymorph F1 is an ensemble of orderings. This covers ordering F1-45 (P1, 45 atoms), ordering F1-200 (P1, 45 atoms) and ordering F1-146 (P1, 45 atoms), which stand for 81%, 12% and 7% of its weight at 300 K, each for itself and for any uncalculated orderings that are assigned to it. The structure F1-1 wasn't calculated here. Its share is assigned to F1-45, which has nearly the same energy and volume in DFT.

### Ordering F1-45

The phonons are the learned potential's, from a supercell of 3510 atoms and a mesh of 10×6×6 wave vectors. Distances are those of its static structure, with no thermal expansion.

#### Near contacts

Each row is a set of contacts that symmetry makes equal, in the first shell of its two elements. Two elements are listed if their shortest distance is within 1.25 times the larger of their nearest-neighbour distances. A shell ends at the widest gap in their distances that begins within 1.35 times the shortest. σ² is in Å². The last column is the share of the two atoms' separate motion at 300 K that their moving together removes.

| Pair | Length (Å) | In the primitive cell | σ² at 20 K | σ² at 100 K | σ² at 200 K | σ² at 300 K | σ² at 450 K | σ² at 600 K | Correlation |
| --- | --- | --- | --- | --- | --- | --- | --- | --- | --- |
| Ti–O | 1.836 | 1 | 0.0026 | 0.0027 | 0.0031 | 0.0037 | 0.0047 | 0.0059 | 49% |
| Ti–O | 1.838 | 1 | 0.0026 | 0.0027 | 0.0031 | 0.0036 | 0.0047 | 0.0059 | 49% |
| Ti–O | 1.839 | 1 | 0.0026 | 0.0027 | 0.0030 | 0.0035 | 0.0045 | 0.0056 | 57% |
| Ti–O | 1.839 | 1 | 0.0025 | 0.0026 | 0.0029 | 0.0033 | 0.0042 | 0.0052 | 58% |
| Ti–O | 1.839 | 1 | 0.0026 | 0.0027 | 0.0032 | 0.0038 | 0.0049 | 0.0061 | 53% |
| Ti–O | 1.844 | 1 | 0.0026 | 0.0028 | 0.0032 | 0.0038 | 0.0050 | 0.0062 | 59% |
| Ti–O | 1.850 | 1 | 0.0027 | 0.0029 | 0.0034 | 0.0041 | 0.0054 | 0.0068 | 50% |
| Ti–O | 1.853 | 1 | 0.0027 | 0.0028 | 0.0032 | 0.0038 | 0.0049 | 0.0061 | 52% |
| Ti–O | 1.853 | 1 | 0.0027 | 0.0028 | 0.0033 | 0.0039 | 0.0050 | 0.0063 | 53% |
| Ti–O | 1.855 | 1 | 0.0027 | 0.0029 | 0.0033 | 0.0040 | 0.0051 | 0.0065 | 52% |
| Ti–O | 1.857 | 1 | 0.0028 | 0.0030 | 0.0035 | 0.0042 | 0.0056 | 0.0070 | 45% |
| Ti–O | 1.867 | 1 | 0.0027 | 0.0028 | 0.0032 | 0.0039 | 0.0050 | 0.0063 | 44% |
| Ti–O | 1.871 | 1 | 0.0029 | 0.0031 | 0.0036 | 0.0044 | 0.0057 | 0.0073 | 50% |
| Ti–O | 1.874 | 1 | 0.0030 | 0.0032 | 0.0039 | 0.0048 | 0.0064 | 0.0082 | 38% |
| Ti–O | 1.879 | 1 | 0.0031 | 0.0033 | 0.0040 | 0.0050 | 0.0067 | 0.0086 | 46% |
| Ti–O | 1.888 | 1 | 0.0033 | 0.0039 | 0.0051 | 0.0067 | 0.0093 | 0.0120 | 32% |
| Ti–O | 1.902 | 1 | 0.0034 | 0.0039 | 0.0052 | 0.0068 | 0.0094 | 0.0121 | 36% |
| Ti–O | 1.912 | 1 | 0.0033 | 0.0037 | 0.0047 | 0.0059 | 0.0081 | 0.0104 | 32% |
| Ti–O | 1.914 | 1 | 0.0035 | 0.0042 | 0.0057 | 0.0075 | 0.0105 | 0.0136 | 29% |
| Ti–O | 1.916 | 1 | 0.0034 | 0.0037 | 0.0047 | 0.0060 | 0.0082 | 0.0105 | 35% |
| Ti–O | 1.921 | 1 | 0.0033 | 0.0035 | 0.0043 | 0.0054 | 0.0073 | 0.0093 | 39% |
| Ti–O | 1.929 | 1 | 0.0036 | 0.0042 | 0.0056 | 0.0074 | 0.0103 | 0.0133 | 28% |
| Ti–O | 1.938 | 1 | 0.0038 | 0.0043 | 0.0058 | 0.0076 | 0.0106 | 0.0137 | 26% |
| Ti–O | 1.941 | 1 | 0.0037 | 0.0044 | 0.0060 | 0.0078 | 0.0109 | 0.0142 | 28% |
| Ti–O | 1.955 | 1 | 0.0038 | 0.0045 | 0.0062 | 0.0082 | 0.0114 | 0.0148 | 22% |
| Ti–O | 1.956 | 1 | 0.0038 | 0.0046 | 0.0064 | 0.0086 | 0.0121 | 0.0157 | 22% |
| Ti–O | 1.962 | 1 | 0.0036 | 0.0039 | 0.0050 | 0.0064 | 0.0088 | 0.0114 | 34% |
| Ti–O | 1.981 | 1 | 0.0036 | 0.0039 | 0.0050 | 0.0063 | 0.0087 | 0.0111 | 32% |
| Ti–O | 1.987 | 1 | 0.0031 | 0.0032 | 0.0039 | 0.0048 | 0.0064 | 0.0081 | 30% |
| Ti–O | 1.994 | 1 | 0.0035 | 0.0038 | 0.0048 | 0.0061 | 0.0084 | 0.0107 | 33% |
| Ti–O | 1.994 | 1 | 0.0033 | 0.0035 | 0.0043 | 0.0055 | 0.0074 | 0.0095 | 28% |
| Ti–O | 1.998 | 1 | 0.0036 | 0.0041 | 0.0052 | 0.0068 | 0.0093 | 0.0120 | 29% |
| Ti–O | 2.008 | 1 | 0.0036 | 0.0041 | 0.0053 | 0.0069 | 0.0095 | 0.0123 | 18% |
| Ti–O | 2.018 | 1 | 0.0044 | 0.0054 | 0.0078 | 0.0105 | 0.0149 | 0.0195 | 7% |
| Ti–O | 2.028 | 1 | 0.0033 | 0.0035 | 0.0043 | 0.0053 | 0.0072 | 0.0092 | 24% |
| Ti–O | 2.029 | 1 | 0.0033 | 0.0035 | 0.0043 | 0.0054 | 0.0073 | 0.0093 | 31% |
| Ti–O | 2.031 | 1 | 0.0035 | 0.0038 | 0.0049 | 0.0062 | 0.0085 | 0.0110 | 20% |
| Ti–O | 2.033 | 1 | 0.0041 | 0.0049 | 0.0068 | 0.0090 | 0.0127 | 0.0166 | 13% |
| Ti–O | 2.037 | 1 | 0.0032 | 0.0035 | 0.0042 | 0.0053 | 0.0071 | 0.0091 | 36% |
| Ti–O | 2.044 | 1 | 0.0034 | 0.0037 | 0.0047 | 0.0059 | 0.0081 | 0.0104 | 26% |
| Ti–O | 2.047 | 1 | 0.0042 | 0.0051 | 0.0072 | 0.0096 | 0.0136 | 0.0177 | 12% |
| Ti–O | 2.058 | 1 | 0.0041 | 0.0047 | 0.0064 | 0.0085 | 0.0119 | 0.0155 | 22% |
| Ti–O | 2.064 | 1 | 0.0037 | 0.0040 | 0.0051 | 0.0066 | 0.0090 | 0.0116 | 22% |
| Ti–O | 2.064 | 1 | 0.0037 | 0.0041 | 0.0052 | 0.0067 | 0.0093 | 0.0120 | 23% |
| Ti–O | 2.068 | 1 | 0.0040 | 0.0045 | 0.0060 | 0.0079 | 0.0110 | 0.0143 | 24% |
| Ti–O | 2.072 | 1 | 0.0042 | 0.0049 | 0.0067 | 0.0089 | 0.0125 | 0.0162 | 19% |
| Ti–O | 2.074 | 1 | 0.0033 | 0.0035 | 0.0043 | 0.0053 | 0.0072 | 0.0091 | 33% |
| Ti–O | 2.080 | 1 | 0.0035 | 0.0037 | 0.0047 | 0.0059 | 0.0081 | 0.0104 | 28% |
| Ti–O | 2.084 | 1 | 0.0035 | 0.0039 | 0.0049 | 0.0062 | 0.0085 | 0.0110 | 24% |
| Ti–O | 2.104 | 1 | 0.0038 | 0.0041 | 0.0051 | 0.0065 | 0.0089 | 0.0115 | 20% |
| Ti–O | 2.109 | 1 | 0.0036 | 0.0040 | 0.0052 | 0.0068 | 0.0093 | 0.0120 | 22% |
| Ti–O | 2.110 | 1 | 0.0041 | 0.0046 | 0.0060 | 0.0079 | 0.0110 | 0.0142 | 22% |
| Ti–O | 2.112 | 1 | 0.0036 | 0.0040 | 0.0051 | 0.0066 | 0.0090 | 0.0116 | 21% |
| Ti–O | 2.126 | 1 | 0.0043 | 0.0049 | 0.0067 | 0.0088 | 0.0124 | 0.0161 | 8% |
| Sr–O | 2.480 | 1 | 0.0039 | 0.0041 | 0.0052 | 0.0067 | 0.0092 | 0.0120 | 47% |
| Sr–O | 2.498 | 1 | 0.0040 | 0.0042 | 0.0054 | 0.0070 | 0.0097 | 0.0125 | 44% |
| Sr–O | 2.537 | 1 | 0.0043 | 0.0048 | 0.0064 | 0.0085 | 0.0119 | 0.0155 | 40% |
| Sr–O | 2.546 | 1 | 0.0043 | 0.0048 | 0.0065 | 0.0086 | 0.0122 | 0.0159 | 41% |
| Sr–O | 2.558 | 1 | 0.0046 | 0.0051 | 0.0070 | 0.0094 | 0.0134 | 0.0174 | 32% |
| Sr–O | 2.559 | 1 | 0.0043 | 0.0047 | 0.0063 | 0.0083 | 0.0116 | 0.0151 | 34% |
| Sr–O | 2.560 | 1 | 0.0043 | 0.0047 | 0.0061 | 0.0081 | 0.0114 | 0.0148 | 40% |
| Sr–O | 2.567 | 1 | 0.0045 | 0.0050 | 0.0068 | 0.0091 | 0.0128 | 0.0167 | 38% |
| Sr–O | 2.572 | 1 | 0.0046 | 0.0053 | 0.0073 | 0.0099 | 0.0140 | 0.0183 | 39% |
| Sr–O | 2.598 | 1 | 0.0048 | 0.0054 | 0.0076 | 0.0103 | 0.0146 | 0.0191 | 30% |
| Sr–O | 2.604 | 1 | 0.0049 | 0.0056 | 0.0079 | 0.0108 | 0.0154 | 0.0201 | 31% |
| Sr–O | 2.606 | 1 | 0.0045 | 0.0050 | 0.0068 | 0.0091 | 0.0129 | 0.0168 | 34% |
| Sr–O | 2.606 | 1 | 0.0047 | 0.0053 | 0.0074 | 0.0100 | 0.0141 | 0.0185 | 31% |
| Sr–O | 2.610 | 1 | 0.0048 | 0.0055 | 0.0076 | 0.0103 | 0.0147 | 0.0192 | 29% |
| Sr–O | 2.626 | 1 | 0.0050 | 0.0058 | 0.0084 | 0.0115 | 0.0164 | 0.0215 | 22% |
| Sr–O | 2.642 | 1 | 0.0053 | 0.0063 | 0.0093 | 0.0128 | 0.0184 | 0.0241 | 23% |
| Sr–O | 2.643 | 1 | 0.0051 | 0.0059 | 0.0084 | 0.0114 | 0.0164 | 0.0214 | 28% |
| Sr–O | 2.644 | 1 | 0.0051 | 0.0060 | 0.0086 | 0.0118 | 0.0170 | 0.0222 | 32% |
| Sr–O | 2.646 | 1 | 0.0051 | 0.0060 | 0.0086 | 0.0118 | 0.0169 | 0.0222 | 21% |
| Sr–O | 2.650 | 1 | 0.0051 | 0.0061 | 0.0089 | 0.0122 | 0.0175 | 0.0229 | 18% |
| Sr–O | 2.654 | 1 | 0.0050 | 0.0058 | 0.0083 | 0.0114 | 0.0162 | 0.0213 | 24% |
| Sr–O | 2.654 | 1 | 0.0051 | 0.0060 | 0.0085 | 0.0117 | 0.0167 | 0.0219 | 22% |
| Sr–O | 2.654 | 1 | 0.0053 | 0.0061 | 0.0089 | 0.0122 | 0.0174 | 0.0229 | 25% |
| Sr–O | 2.659 | 1 | 0.0052 | 0.0061 | 0.0087 | 0.0120 | 0.0172 | 0.0225 | 27% |
| Sr–O | 2.665 | 1 | 0.0049 | 0.0056 | 0.0079 | 0.0108 | 0.0154 | 0.0202 | 18% |
| Sr–O | 2.667 | 1 | 0.0053 | 0.0062 | 0.0092 | 0.0126 | 0.0181 | 0.0238 | 14% |
| Sr–O | 2.669 | 1 | 0.0053 | 0.0064 | 0.0095 | 0.0131 | 0.0188 | 0.0247 | 25% |
| Sr–O | 2.681 | 1 | 0.0053 | 0.0063 | 0.0092 | 0.0126 | 0.0181 | 0.0238 | 13% |
| Sr–O | 2.682 | 1 | 0.0054 | 0.0065 | 0.0096 | 0.0132 | 0.0190 | 0.0250 | 13% |
| Sr–O | 2.688 | 1 | 0.0053 | 0.0063 | 0.0092 | 0.0127 | 0.0182 | 0.0239 | 18% |
| Sr–O | 2.694 | 1 | 0.0055 | 0.0068 | 0.0102 | 0.0141 | 0.0204 | 0.0268 | 12% |
| Sr–O | 2.696 | 1 | 0.0053 | 0.0064 | 0.0094 | 0.0130 | 0.0187 | 0.0246 | 18% |
| Sr–O | 2.723 | 1 | 0.0050 | 0.0059 | 0.0086 | 0.0118 | 0.0169 | 0.0221 | 13% |
| Sr–O | 2.738 | 1 | 0.0050 | 0.0059 | 0.0084 | 0.0115 | 0.0165 | 0.0216 | 18% |
| Sr–O | 2.753 | 1 | 0.0058 | 0.0072 | 0.0110 | 0.0154 | 0.0222 | 0.0293 | 8% |
| Sr–O | 2.754 | 1 | 0.0057 | 0.0071 | 0.0108 | 0.0151 | 0.0219 | 0.0288 | 8% |
| Sr–O | 2.760 | 1 | 0.0055 | 0.0066 | 0.0098 | 0.0136 | 0.0195 | 0.0257 | 13% |
| Sr–O | 2.780 | 1 | 0.0056 | 0.0069 | 0.0103 | 0.0144 | 0.0208 | 0.0274 | 9% |
| Sr–O | 2.784 | 1 | 0.0058 | 0.0074 | 0.0114 | 0.0159 | 0.0231 | 0.0304 | 4% |
| Sr–O | 2.817 | 1 | 0.0056 | 0.0068 | 0.0102 | 0.0142 | 0.0204 | 0.0269 | 6% |
| Sr–O | 2.818 | 1 | 0.0055 | 0.0069 | 0.0104 | 0.0144 | 0.0208 | 0.0274 | 2% |
| Sr–O | 2.822 | 1 | 0.0061 | 0.0076 | 0.0115 | 0.0161 | 0.0234 | 0.0308 | 8% |
| Sr–O | 2.826 | 1 | 0.0066 | 0.0089 | 0.0142 | 0.0202 | 0.0295 | 0.0389 | −2% |
| Sr–O | 2.839 | 1 | 0.0058 | 0.0073 | 0.0112 | 0.0157 | 0.0227 | 0.0299 | 3% |
| Sr–O | 2.860 | 1 | 0.0056 | 0.0070 | 0.0106 | 0.0147 | 0.0213 | 0.0280 | 6% |
| Sr–O | 2.862 | 1 | 0.0055 | 0.0069 | 0.0104 | 0.0144 | 0.0209 | 0.0275 | 4% |
| Sr–O | 2.866 | 1 | 0.0064 | 0.0084 | 0.0132 | 0.0187 | 0.0272 | 0.0359 | −2% |
| Sr–O | 2.869 | 1 | 0.0059 | 0.0078 | 0.0121 | 0.0170 | 0.0248 | 0.0326 | −4% |
| Sr–O | 2.870 | 1 | 0.0054 | 0.0067 | 0.0100 | 0.0139 | 0.0200 | 0.0263 | 5% |
| Sr–O | 2.889 | 1 | 0.0069 | 0.0096 | 0.0156 | 0.0223 | 0.0326 | 0.0431 | −4% |
| Sr–O | 2.907 | 1 | 0.0061 | 0.0078 | 0.0120 | 0.0168 | 0.0245 | 0.0322 | 2% |
| Sr–O | 2.924 | 1 | 0.0073 | 0.0103 | 0.0169 | 0.0243 | 0.0356 | 0.0471 | −5% |
| Sr–O | 2.932 | 1 | 0.0059 | 0.0074 | 0.0114 | 0.0160 | 0.0232 | 0.0305 | 5% |
| Sr–O | 2.973 | 1 | 0.0057 | 0.0071 | 0.0108 | 0.0150 | 0.0218 | 0.0287 | −1% |
| Sr–O | 2.983 | 1 | 0.0056 | 0.0073 | 0.0112 | 0.0156 | 0.0227 | 0.0299 | −4% |
| Sr–O | 3.030 | 1 | 0.0057 | 0.0071 | 0.0108 | 0.0151 | 0.0219 | 0.0288 | 6% |
| Sr–O | 3.030 | 1 | 0.0051 | 0.0063 | 0.0094 | 0.0130 | 0.0187 | 0.0246 | 1% |
| Sr–O | 3.037 | 1 | 0.0051 | 0.0063 | 0.0094 | 0.0131 | 0.0188 | 0.0247 | 2% |
| Sr–O | 3.124 | 1 | 0.0065 | 0.0090 | 0.0146 | 0.0207 | 0.0303 | 0.0400 | −2% |
| Sr–O | 3.276 | 1 | 0.0049 | 0.0062 | 0.0092 | 0.0127 | 0.0183 | 0.0241 | 6% |
| Hg–O | 2.153 | 1 | 0.0029 | 0.0030 | 0.0035 | 0.0043 | 0.0058 | 0.0074 | 60% |
| Hg–O | 2.154 | 1 | 0.0028 | 0.0030 | 0.0035 | 0.0043 | 0.0058 | 0.0074 | 59% |
| Hg–O | 2.231 | 1 | 0.0034 | 0.0037 | 0.0048 | 0.0062 | 0.0086 | 0.0111 | 55% |
| Hg–O | 2.239 | 1 | 0.0035 | 0.0039 | 0.0051 | 0.0067 | 0.0094 | 0.0122 | 53% |
| Hg–O | 2.291 | 1 | 0.0040 | 0.0049 | 0.0070 | 0.0095 | 0.0135 | 0.0177 | 40% |
| Hg–O | 2.345 | 1 | 0.0045 | 0.0058 | 0.0086 | 0.0120 | 0.0172 | 0.0226 | 30% |
| Hg–O | 2.359 | 1 | 0.0048 | 0.0062 | 0.0093 | 0.0130 | 0.0188 | 0.0247 | 35% |
| Hg–O | 2.411 | 1 | 0.0056 | 0.0083 | 0.0136 | 0.0194 | 0.0283 | 0.0374 | 22% |
| Pb–O | 2.400 | 1 | 0.0041 | 0.0052 | 0.0076 | 0.0103 | 0.0148 | 0.0194 | 34% |
| Pb–O | 2.474 | 1 | 0.0049 | 0.0066 | 0.0102 | 0.0143 | 0.0208 | 0.0273 | 29% |
| Pb–O | 2.660 | 1 | 0.0058 | 0.0087 | 0.0143 | 0.0204 | 0.0299 | 0.0395 | 3% |
| Pb–O | 2.742 | 1 | 0.0061 | 0.0098 | 0.0165 | 0.0237 | 0.0348 | 0.0460 | −13% |
| Pb–O | 2.742 | 1 | 0.0062 | 0.0101 | 0.0171 | 0.0246 | 0.0361 | 0.0479 | −7% |
| Pb–O | 2.746 | 1 | 0.0063 | 0.0103 | 0.0174 | 0.0251 | 0.0369 | 0.0488 | −8% |
| Pb–O | 2.799 | 1 | 0.0061 | 0.0097 | 0.0163 | 0.0234 | 0.0344 | 0.0455 | −10% |
| Pb–O | 2.827 | 1 | 0.0049 | 0.0071 | 0.0113 | 0.0160 | 0.0232 | 0.0306 | 8% |
| Pb–O | 2.887 | 1 | 0.0055 | 0.0081 | 0.0132 | 0.0188 | 0.0274 | 0.0362 | 0% |
| Pb–O | 2.906 | 1 | 0.0055 | 0.0082 | 0.0133 | 0.0189 | 0.0276 | 0.0365 | 7% |
| Pb–O | 3.025 | 1 | 0.0054 | 0.0081 | 0.0132 | 0.0188 | 0.0275 | 0.0363 | 2% |
| Pb–O | 3.223 | 1 | 0.0047 | 0.0071 | 0.0114 | 0.0162 | 0.0236 | 0.0311 | 6% |

Where a shell is narrow, a measurement sees its thermal σ² and the static variance of its lengths added together. By kind, and split at any gap of over 0.2 Å, these are:

| Pair | Contacts in the primitive cell | Mean length (Å) | Static variance (Å²) | Thermal σ² at 20 K (Å²) | At 300 K | Range of lengths (Å) | Range of σ² at 300 K |
| --- | --- | --- | --- | --- | --- | --- | --- |
| Ti–O | 54 | 1.968 | 0.0084 | 0.0034 | 0.0061 | 1.836 to 2.126 | 0.0033 to 0.0105 |
| Sr–O | 60 | 2.744 | 0.0269 | 0.0053 | 0.0131 | 2.480 to 3.276 | 0.0067 to 0.0243 |
| Hg–O | 8 | 2.273 | 0.0079 | 0.0039 | 0.0094 | 2.153 to 2.411 | 0.0043 to 0.0194 |
| Pb–O | 12 | 2.786 | 0.0452 | 0.0055 | 0.0192 | 2.400 to 3.223 | 0.0103 to 0.0251 |

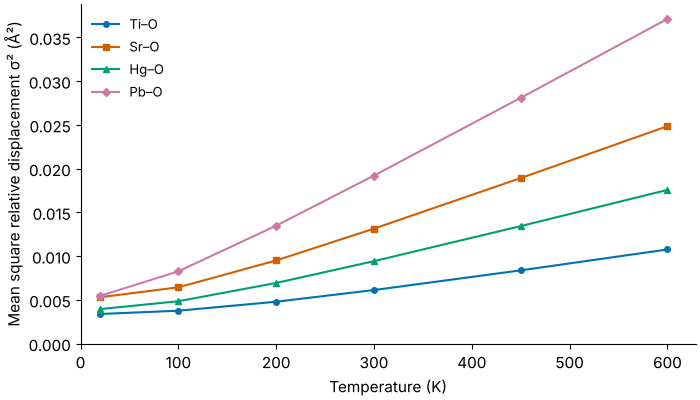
The mean σ² of each kind of near contact in ordering F1-45. A stiff bond has a small value that rises slowly.

#### Pair distribution

Every pair within 13.5 Å adds a Gaussian of variance σ² at its distance. With ρᵢⱼ(r) the pairs of two elements per Å and per atom, each counted from both of its atoms, ρ the atoms per Å³ and w an element's weight, G(r) = Σ wᵢ·wⱼ·ρᵢⱼ(r)/(⟨w⟩²·r) − 4πr·ρ. Here ρ = 1/11.697. For X-rays w is taken as the atomic number, and for neutrons it is the natural element's scattering length in pymatgen's table. That length is negative for Ti, whose pairs with the other elements give negative peaks. At 300 K, in 1/Å²:

| r (Å) | X-rays | neutrons |
| --- | --- | --- |
| 1.20 | −1.29 | −1.29 |
| 1.30 | −1.40 | −1.40 |
| 1.40 | −1.50 | −1.50 |
| 1.50 | −1.61 | −1.61 |
| 1.60 | −1.72 | −1.72 |
| 1.70 | −1.75 | −2.00 |
| 1.80 | −1.02 | −3.97 |
| 1.90 | −0.54 | −5.39 |
| 2.00 | −0.74 | −5.13 |
| 2.10 | −0.91 | −3.43 |
| 2.20 | −1.29 | −1.14 |
| 2.30 | −1.63 | −0.74 |
| 2.40 | −1.56 | −0.29 |
| 2.50 | −0.95 | 1.85 |
| 2.60 | −0.04 | 6.58 |
| 2.70 | 0.56 | 11.53 |
| 2.80 | 0.34 | 11.09 |
| 2.90 | −0.42 | 6.69 |
| 3.00 | −1.30 | 2.59 |
| 3.10 | −1.71 | −0.29 |
| 3.20 | 0.65 | −3.07 |
| 3.30 | 6.38 | −6.81 |
| 3.40 | 6.43 | −7.59 |
| 3.50 | 0.67 | −5.11 |
| 3.60 | −2.10 | −3.23 |
| 3.70 | −0.65 | −1.64 |
| 3.80 | 3.48 | 1.23 |
| 3.90 | 5.13 | 2.97 |
| 4.00 | 1.62 | −0.25 |
| 4.10 | −1.72 | −4.13 |
| 4.20 | −2.64 | −5.89 |
| 4.30 | −2.65 | −5.74 |
| 4.40 | −2.34 | −3.88 |
| 4.50 | −1.49 | −0.10 |
| 4.60 | −0.30 | 5.19 |
| 4.70 | 0.27 | 8.73 |
| 4.80 | −0.22 | 8.62 |
| 4.90 | −1.47 | 5.79 |
| 5.00 | −3.01 | 1.90 |
| 5.10 | −4.14 | −1.14 |
| 5.20 | −3.95 | −2.08 |
| 5.30 | −0.90 | −0.12 |
| 5.40 | 4.82 | 3.81 |
| 5.50 | 7.16 | 4.84 |
| 5.60 | 3.13 | 1.05 |
| 5.70 | −1.13 | −2.97 |
| 5.80 | −2.72 | −4.30 |
| 5.90 | −2.89 | −3.05 |
| 6.00 | −2.67 | −0.24 |
| 6.10 | −2.53 | 1.98 |
| 6.20 | −1.37 | 1.19 |
| 6.30 | 3.46 | −3.15 |
| 6.40 | 9.33 | −7.74 |
| 6.50 | 8.51 | −7.31 |
| 6.60 | 4.08 | −3.30 |
| 6.70 | 1.73 | −1.05 |
| 6.80 | −0.25 | −1.47 |
| 6.90 | −2.08 | −1.76 |
| 7.00 | −2.56 | 0.55 |
| 7.10 | −2.12 | 4.55 |
| 7.20 | −1.72 | 7.77 |
| 7.30 | −2.10 | 8.87 |
| 7.40 | −3.12 | 7.30 |
| 7.50 | −4.01 | 3.71 |
| 7.60 | −3.86 | 0.28 |
| 7.70 | −2.62 | −1.68 |
| 7.80 | −2.33 | −3.89 |
| 7.90 | −3.57 | −5.93 |
| 8.00 | −4.24 | −4.86 |

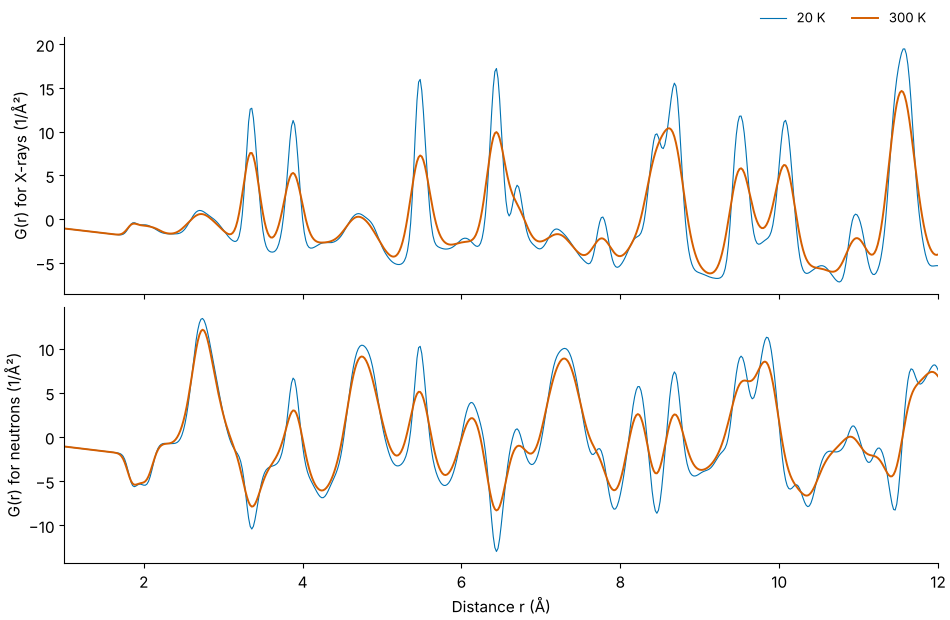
The reduced pair distribution function of ordering F1-45 at 20 and 300 K, weighted for X-rays and for neutrons. The peaks' widths come from harmonic vibration alone, with no instrument's blur.

#### Kinetic energies and isotopes

An atom's kinetic energy K is half of its share of every mode's energy, and its mean force constant is its mass times its mean square angular frequency. K exceeds the classical 3kT/2 by an amount that, when hot, goes as the force constant over the mass, so among one element's sites the stiffest draws the heavy isotopes most. Modes too soft to count elsewhere are given their classical energy here. For a nominal isotope one unit heavier than the element's mean mass m, whether or not it has one, ln β = (K/kT − 3/2)/(m + 1), to first order in the mass. For the first site below at 300 K that is (51.379/25.852 − 1.5)/(16.00 + 1) = 28.67×10⁻³. Between two phases at equilibrium the difference of their 1000 ln β is the vibrational part of the fractionation, per thousand. In the heaviest elements the nucleus's size matters more.

| Element | Atoms | Nearest neighbour (Å) | K at 20 K (meV) | K at 300 K | K at 600 K | Force constant (N/m) | 1000 ln β at 300 K | At 600 K |
| --- | --- | --- | --- | --- | --- | --- | --- | --- |
| O | 1 | 1.998 | 37.501 | 51.379 | 84.305 | 176 | 28.67 | 7.68 |
| O | 1 | 1.921 | 35.795 | 50.437 | 83.797 | 162 | 26.53 | 7.10 |
| O | 1 | 1.850 | 36.526 | 51.705 | 84.628 | 186 | 29.42 | 8.05 |
| O | 1 | 1.916 | 35.757 | 50.671 | 83.967 | 167 | 27.06 | 7.29 |
| O | 1 | 1.879 | 36.831 | 51.386 | 84.371 | 178 | 28.69 | 7.75 |
| O | 1 | 1.839 | 37.912 | 52.226 | 84.895 | 193 | 30.60 | 8.35 |
| O | 1 | 1.888 | 39.799 | 53.460 | 85.630 | 213 | 33.41 | 9.19 |
| O | 1 | 1.857 | 38.539 | 52.545 | 85.071 | 197 | 31.33 | 8.55 |
| O | 1 | 1.839 | 38.259 | 52.499 | 85.060 | 197 | 31.22 | 8.54 |
| O | 1 | 1.938 | 35.777 | 50.465 | 83.833 | 164 | 26.59 | 7.14 |
| O | 1 | 1.874 | 38.184 | 52.275 | 84.911 | 193 | 30.71 | 8.37 |
| O | 1 | 1.855 | 37.168 | 51.977 | 84.770 | 190 | 30.04 | 8.21 |
| O | 1 | 1.994 | 38.581 | 51.967 | 84.634 | 184 | 30.01 | 8.05 |
| O | 1 | 1.912 | 35.806 | 50.793 | 84.035 | 169 | 27.34 | 7.37 |
| O | 1 | 1.839 | 37.505 | 52.210 | 84.908 | 193 | 30.57 | 8.37 |
| O | 1 | 1.981 | 35.772 | 50.428 | 83.787 | 162 | 26.51 | 7.09 |
| O | 1 | 1.941 | 35.262 | 50.125 | 83.622 | 158 | 25.82 | 6.90 |
| O | 1 | 1.844 | 37.521 | 51.991 | 84.757 | 189 | 30.07 | 8.19 |
| O | 1 | 1.929 | 37.601 | 51.934 | 84.699 | 187 | 29.94 | 8.13 |
| O | 1 | 1.836 | 39.471 | 53.484 | 85.667 | 214 | 33.46 | 9.23 |
| O | 1 | 1.853 | 36.685 | 51.766 | 84.651 | 186 | 29.55 | 8.07 |
| O | 1 | 1.902 | 38.856 | 52.571 | 85.059 | 197 | 31.39 | 8.54 |
| O | 1 | 1.867 | 37.727 | 52.146 | 84.858 | 192 | 30.42 | 8.31 |
| O | 1 | 1.853 | 37.491 | 51.985 | 84.758 | 189 | 30.05 | 8.19 |
| O | 1 | 1.962 | 36.155 | 50.533 | 83.840 | 163 | 26.75 | 7.15 |
| O | 1 | 1.838 | 39.618 | 53.308 | 85.533 | 210 | 33.06 | 9.08 |
| O | 1 | 1.871 | 36.361 | 51.180 | 84.280 | 176 | 28.22 | 7.65 |
| Ti | 1 | 1.839 | 28.361 | 46.649 | 81.723 | 323 | 6.23 | 1.65 |
| Ti | 1 | 1.839 | 29.412 | 47.249 | 82.055 | 349 | 6.71 | 1.78 |
| Ti | 1 | 1.855 | 29.145 | 47.185 | 82.018 | 346 | 6.65 | 1.77 |
| Ti | 1 | 1.839 | 28.421 | 46.794 | 81.805 | 330 | 6.35 | 1.68 |
| Ti | 1 | 1.844 | 27.073 | 45.992 | 81.361 | 295 | 5.71 | 1.51 |
| Ti | 1 | 1.836 | 29.754 | 47.329 | 82.094 | 352 | 6.77 | 1.80 |
| Ti | 1 | 1.853 | 29.934 | 47.565 | 82.229 | 363 | 6.96 | 1.85 |
| Ti | 1 | 1.838 | 29.257 | 47.250 | 82.057 | 350 | 6.71 | 1.78 |
| Ti | 1 | 1.850 | 28.323 | 46.618 | 81.700 | 321 | 6.21 | 1.64 |
| Sr | 1 | 2.559 | 13.151 | 40.489 | 78.428 | 122 | 0.75 | 0.19 |
| Sr | 1 | 2.498 | 13.278 | 40.551 | 78.460 | 127 | 0.77 | 0.20 |
| Sr | 1 | 2.537 | 13.384 | 40.569 | 78.469 | 128 | 0.78 | 0.20 |
| Sr | 1 | 2.558 | 13.276 | 40.527 | 78.447 | 125 | 0.76 | 0.19 |
| Sr | 1 | 2.480 | 13.011 | 40.500 | 78.435 | 123 | 0.75 | 0.19 |
| Hg | 1 | 2.153 | 8.412 | 39.692 | 78.026 | 151 | 0.18 | 0.05 |
| Hg | 1 | 2.239 | 7.036 | 39.390 | 77.869 | 100 | 0.12 | 0.03 |
| Hg | 1 | 2.231 | 7.067 | 39.383 | 77.865 | 99 | 0.12 | 0.03 |
| Pb | 1 | 2.400 | 6.821 | 39.366 | 77.858 | 100 | 0.11 | 0.03 |

### Ordering F1-200

The phonons are the learned potential's, from a supercell of 3510 atoms and a mesh of 10×6×6 wave vectors. Distances are those of its static structure, with no thermal expansion.

#### Near contacts

Each row is a set of contacts that symmetry makes equal, in the first shell of its two elements. Two elements are listed if their shortest distance is within 1.25 times the larger of their nearest-neighbour distances. A shell ends at the widest gap in their distances that begins within 1.35 times the shortest. σ² is in Å². The last column is the share of the two atoms' separate motion at 300 K that their moving together removes.

| Pair | Length (Å) | In the primitive cell | σ² at 20 K | σ² at 100 K | σ² at 200 K | σ² at 300 K | σ² at 450 K | σ² at 600 K | Correlation |
| --- | --- | --- | --- | --- | --- | --- | --- | --- | --- |
| Ti–O | 1.823 | 1 | 0.0024 | 0.0025 | 0.0027 | 0.0031 | 0.0039 | 0.0048 | 56% |
| Ti–O | 1.833 | 1 | 0.0025 | 0.0026 | 0.0029 | 0.0034 | 0.0043 | 0.0054 | 53% |
| Ti–O | 1.840 | 1 | 0.0025 | 0.0026 | 0.0029 | 0.0033 | 0.0042 | 0.0052 | 52% |
| Ti–O | 1.844 | 1 | 0.0027 | 0.0028 | 0.0032 | 0.0038 | 0.0050 | 0.0063 | 52% |
| Ti–O | 1.854 | 1 | 0.0027 | 0.0028 | 0.0031 | 0.0037 | 0.0048 | 0.0060 | 50% |
| Ti–O | 1.855 | 1 | 0.0027 | 0.0028 | 0.0032 | 0.0039 | 0.0050 | 0.0063 | 48% |
| Ti–O | 1.869 | 1 | 0.0030 | 0.0032 | 0.0039 | 0.0048 | 0.0065 | 0.0082 | 39% |
| Ti–O | 1.877 | 1 | 0.0029 | 0.0031 | 0.0037 | 0.0045 | 0.0060 | 0.0077 | 39% |
| Ti–O | 1.878 | 1 | 0.0030 | 0.0034 | 0.0042 | 0.0053 | 0.0071 | 0.0091 | 36% |
| Ti–O | 1.883 | 1 | 0.0032 | 0.0036 | 0.0045 | 0.0058 | 0.0079 | 0.0101 | 33% |
| Ti–O | 1.885 | 1 | 0.0029 | 0.0031 | 0.0036 | 0.0044 | 0.0059 | 0.0074 | 47% |
| Ti–O | 1.887 | 1 | 0.0031 | 0.0034 | 0.0042 | 0.0052 | 0.0070 | 0.0090 | 35% |
| Ti–O | 1.889 | 1 | 0.0031 | 0.0033 | 0.0041 | 0.0051 | 0.0068 | 0.0087 | 42% |
| Ti–O | 1.890 | 1 | 0.0033 | 0.0037 | 0.0046 | 0.0059 | 0.0081 | 0.0104 | 31% |
| Ti–O | 1.891 | 1 | 0.0030 | 0.0033 | 0.0040 | 0.0049 | 0.0066 | 0.0084 | 36% |
| Ti–O | 1.898 | 1 | 0.0032 | 0.0036 | 0.0046 | 0.0058 | 0.0080 | 0.0102 | 28% |
| Ti–O | 1.901 | 1 | 0.0034 | 0.0039 | 0.0051 | 0.0066 | 0.0091 | 0.0117 | 29% |
| Ti–O | 1.902 | 1 | 0.0033 | 0.0038 | 0.0049 | 0.0063 | 0.0087 | 0.0112 | 29% |
| Ti–O | 1.912 | 1 | 0.0032 | 0.0035 | 0.0043 | 0.0054 | 0.0073 | 0.0093 | 39% |
| Ti–O | 1.915 | 1 | 0.0033 | 0.0036 | 0.0046 | 0.0059 | 0.0081 | 0.0103 | 29% |
| Ti–O | 1.921 | 1 | 0.0037 | 0.0043 | 0.0059 | 0.0077 | 0.0108 | 0.0140 | 18% |
| Ti–O | 1.927 | 1 | 0.0034 | 0.0037 | 0.0047 | 0.0060 | 0.0082 | 0.0105 | 34% |
| Ti–O | 1.928 | 1 | 0.0035 | 0.0041 | 0.0055 | 0.0072 | 0.0100 | 0.0129 | 26% |
| Ti–O | 1.933 | 1 | 0.0034 | 0.0038 | 0.0048 | 0.0061 | 0.0083 | 0.0106 | 30% |
| Ti–O | 1.948 | 1 | 0.0036 | 0.0040 | 0.0051 | 0.0066 | 0.0090 | 0.0116 | 25% |
| Ti–O | 1.955 | 1 | 0.0035 | 0.0039 | 0.0051 | 0.0066 | 0.0091 | 0.0117 | 19% |
| Ti–O | 1.960 | 1 | 0.0034 | 0.0037 | 0.0047 | 0.0059 | 0.0081 | 0.0103 | 33% |
| Ti–O | 1.961 | 1 | 0.0033 | 0.0036 | 0.0046 | 0.0058 | 0.0079 | 0.0101 | 28% |
| Ti–O | 1.974 | 1 | 0.0041 | 0.0048 | 0.0066 | 0.0088 | 0.0124 | 0.0162 | 17% |
| Ti–O | 1.976 | 1 | 0.0035 | 0.0040 | 0.0051 | 0.0066 | 0.0092 | 0.0118 | 19% |
| Ti–O | 1.987 | 1 | 0.0034 | 0.0036 | 0.0045 | 0.0057 | 0.0077 | 0.0098 | 25% |
| Ti–O | 1.994 | 1 | 0.0041 | 0.0049 | 0.0068 | 0.0091 | 0.0129 | 0.0168 | 12% |
| Ti–O | 1.996 | 1 | 0.0038 | 0.0044 | 0.0060 | 0.0080 | 0.0112 | 0.0145 | 12% |
| Ti–O | 2.003 | 1 | 0.0040 | 0.0047 | 0.0064 | 0.0086 | 0.0120 | 0.0156 | 8% |
| Ti–O | 2.005 | 1 | 0.0034 | 0.0037 | 0.0045 | 0.0057 | 0.0078 | 0.0100 | 28% |
| Ti–O | 2.012 | 1 | 0.0038 | 0.0044 | 0.0058 | 0.0077 | 0.0107 | 0.0138 | 14% |
| Ti–O | 2.025 | 1 | 0.0035 | 0.0039 | 0.0050 | 0.0065 | 0.0089 | 0.0115 | 17% |
| Ti–O | 2.025 | 1 | 0.0037 | 0.0042 | 0.0055 | 0.0071 | 0.0098 | 0.0127 | 20% |
| Ti–O | 2.026 | 1 | 0.0034 | 0.0037 | 0.0047 | 0.0060 | 0.0081 | 0.0104 | 23% |
| Ti–O | 2.027 | 1 | 0.0036 | 0.0039 | 0.0050 | 0.0065 | 0.0089 | 0.0114 | 21% |
| Ti–O | 2.028 | 1 | 0.0038 | 0.0042 | 0.0055 | 0.0072 | 0.0100 | 0.0129 | 14% |
| Ti–O | 2.043 | 1 | 0.0040 | 0.0045 | 0.0060 | 0.0079 | 0.0110 | 0.0143 | 12% |
| Ti–O | 2.043 | 1 | 0.0042 | 0.0050 | 0.0070 | 0.0094 | 0.0133 | 0.0173 | 4% |
| Ti–O | 2.054 | 1 | 0.0032 | 0.0034 | 0.0040 | 0.0050 | 0.0067 | 0.0086 | 28% |
| Ti–O | 2.054 | 1 | 0.0037 | 0.0042 | 0.0055 | 0.0072 | 0.0099 | 0.0128 | 17% |
| Ti–O | 2.067 | 1 | 0.0032 | 0.0034 | 0.0042 | 0.0052 | 0.0070 | 0.0090 | 27% |
| Ti–O | 2.067 | 1 | 0.0032 | 0.0035 | 0.0042 | 0.0053 | 0.0071 | 0.0091 | 24% |
| Ti–O | 2.068 | 1 | 0.0038 | 0.0043 | 0.0056 | 0.0072 | 0.0100 | 0.0129 | 16% |
| Ti–O | 2.077 | 1 | 0.0038 | 0.0042 | 0.0054 | 0.0069 | 0.0096 | 0.0124 | 16% |
| Ti–O | 2.081 | 1 | 0.0040 | 0.0045 | 0.0061 | 0.0080 | 0.0111 | 0.0144 | 14% |
| Ti–O | 2.084 | 1 | 0.0038 | 0.0043 | 0.0056 | 0.0073 | 0.0101 | 0.0131 | 16% |
| Ti–O | 2.093 | 1 | 0.0037 | 0.0039 | 0.0049 | 0.0062 | 0.0085 | 0.0109 | 21% |
| Ti–O | 2.111 | 1 | 0.0037 | 0.0040 | 0.0050 | 0.0064 | 0.0087 | 0.0112 | 19% |
| Ti–O | 2.135 | 1 | 0.0038 | 0.0041 | 0.0051 | 0.0065 | 0.0090 | 0.0116 | 19% |
| Sr–O | 2.473 | 1 | 0.0039 | 0.0042 | 0.0053 | 0.0069 | 0.0096 | 0.0124 | 51% |
| Sr–O | 2.500 | 1 | 0.0040 | 0.0044 | 0.0057 | 0.0074 | 0.0104 | 0.0134 | 46% |
| Sr–O | 2.526 | 1 | 0.0043 | 0.0047 | 0.0064 | 0.0084 | 0.0119 | 0.0155 | 40% |
| Sr–O | 2.526 | 1 | 0.0042 | 0.0046 | 0.0061 | 0.0080 | 0.0112 | 0.0146 | 39% |
| Sr–O | 2.532 | 1 | 0.0043 | 0.0047 | 0.0061 | 0.0081 | 0.0114 | 0.0148 | 40% |
| Sr–O | 2.541 | 1 | 0.0043 | 0.0047 | 0.0062 | 0.0081 | 0.0114 | 0.0149 | 37% |
| Sr–O | 2.558 | 1 | 0.0043 | 0.0047 | 0.0062 | 0.0083 | 0.0116 | 0.0151 | 31% |
| Sr–O | 2.560 | 1 | 0.0045 | 0.0050 | 0.0068 | 0.0091 | 0.0129 | 0.0168 | 39% |
| Sr–O | 2.566 | 1 | 0.0046 | 0.0051 | 0.0069 | 0.0093 | 0.0132 | 0.0172 | 34% |
| Sr–O | 2.571 | 1 | 0.0046 | 0.0052 | 0.0072 | 0.0097 | 0.0138 | 0.0180 | 34% |
| Sr–O | 2.573 | 1 | 0.0045 | 0.0050 | 0.0067 | 0.0090 | 0.0127 | 0.0165 | 29% |
| Sr–O | 2.587 | 1 | 0.0046 | 0.0052 | 0.0072 | 0.0097 | 0.0137 | 0.0179 | 30% |
| Sr–O | 2.591 | 1 | 0.0049 | 0.0056 | 0.0078 | 0.0106 | 0.0151 | 0.0198 | 33% |
| Sr–O | 2.601 | 1 | 0.0049 | 0.0057 | 0.0081 | 0.0110 | 0.0157 | 0.0206 | 27% |
| Sr–O | 2.608 | 1 | 0.0049 | 0.0056 | 0.0078 | 0.0106 | 0.0152 | 0.0198 | 28% |
| Sr–O | 2.615 | 1 | 0.0049 | 0.0057 | 0.0080 | 0.0109 | 0.0156 | 0.0204 | 27% |
| Sr–O | 2.626 | 1 | 0.0050 | 0.0057 | 0.0081 | 0.0110 | 0.0158 | 0.0207 | 26% |
| Sr–O | 2.642 | 1 | 0.0053 | 0.0063 | 0.0092 | 0.0127 | 0.0182 | 0.0239 | 24% |
| Sr–O | 2.649 | 1 | 0.0051 | 0.0059 | 0.0085 | 0.0116 | 0.0166 | 0.0217 | 23% |
| Sr–O | 2.658 | 1 | 0.0051 | 0.0059 | 0.0085 | 0.0116 | 0.0166 | 0.0218 | 20% |
| Sr–O | 2.661 | 1 | 0.0052 | 0.0062 | 0.0089 | 0.0123 | 0.0176 | 0.0231 | 21% |
| Sr–O | 2.663 | 1 | 0.0053 | 0.0063 | 0.0092 | 0.0127 | 0.0182 | 0.0239 | 18% |
| Sr–O | 2.672 | 1 | 0.0054 | 0.0066 | 0.0098 | 0.0136 | 0.0196 | 0.0258 | 13% |
| Sr–O | 2.684 | 1 | 0.0053 | 0.0064 | 0.0094 | 0.0129 | 0.0186 | 0.0244 | 19% |
| Sr–O | 2.696 | 1 | 0.0054 | 0.0063 | 0.0092 | 0.0127 | 0.0183 | 0.0240 | 16% |
| Sr–O | 2.708 | 1 | 0.0054 | 0.0065 | 0.0096 | 0.0133 | 0.0191 | 0.0251 | 13% |
| Sr–O | 2.712 | 1 | 0.0054 | 0.0065 | 0.0095 | 0.0131 | 0.0189 | 0.0248 | 14% |
| Sr–O | 2.714 | 1 | 0.0057 | 0.0069 | 0.0104 | 0.0145 | 0.0209 | 0.0275 | 17% |
| Sr–O | 2.721 | 1 | 0.0058 | 0.0071 | 0.0107 | 0.0149 | 0.0216 | 0.0284 | 14% |
| Sr–O | 2.726 | 1 | 0.0058 | 0.0073 | 0.0112 | 0.0156 | 0.0227 | 0.0298 | 5% |
| Sr–O | 2.733 | 1 | 0.0055 | 0.0066 | 0.0097 | 0.0134 | 0.0194 | 0.0255 | 8% |
| Sr–O | 2.744 | 1 | 0.0055 | 0.0067 | 0.0100 | 0.0138 | 0.0200 | 0.0263 | 13% |
| Sr–O | 2.749 | 1 | 0.0055 | 0.0066 | 0.0098 | 0.0136 | 0.0196 | 0.0258 | 14% |
| Sr–O | 2.762 | 1 | 0.0056 | 0.0068 | 0.0101 | 0.0140 | 0.0202 | 0.0266 | 10% |
| Sr–O | 2.768 | 1 | 0.0056 | 0.0068 | 0.0101 | 0.0141 | 0.0203 | 0.0267 | 11% |
| Sr–O | 2.780 | 1 | 0.0057 | 0.0069 | 0.0103 | 0.0143 | 0.0207 | 0.0272 | 9% |
| Sr–O | 2.789 | 1 | 0.0057 | 0.0070 | 0.0105 | 0.0147 | 0.0212 | 0.0279 | 7% |
| Sr–O | 2.795 | 1 | 0.0066 | 0.0090 | 0.0144 | 0.0205 | 0.0300 | 0.0396 | −1% |
| Sr–O | 2.809 | 1 | 0.0057 | 0.0073 | 0.0111 | 0.0155 | 0.0224 | 0.0295 | 6% |
| Sr–O | 2.821 | 1 | 0.0059 | 0.0075 | 0.0114 | 0.0160 | 0.0232 | 0.0305 | 2% |
| Sr–O | 2.837 | 1 | 0.0053 | 0.0066 | 0.0098 | 0.0136 | 0.0196 | 0.0257 | 0% |
| Sr–O | 2.837 | 1 | 0.0060 | 0.0075 | 0.0114 | 0.0160 | 0.0232 | 0.0305 | 4% |
| Sr–O | 2.845 | 1 | 0.0057 | 0.0072 | 0.0111 | 0.0155 | 0.0224 | 0.0296 | 0% |
| Sr–O | 2.846 | 1 | 0.0056 | 0.0069 | 0.0105 | 0.0146 | 0.0212 | 0.0278 | 1% |
| Sr–O | 2.850 | 1 | 0.0062 | 0.0082 | 0.0129 | 0.0182 | 0.0265 | 0.0350 | −4% |
| Sr–O | 2.862 | 1 | 0.0061 | 0.0079 | 0.0124 | 0.0174 | 0.0253 | 0.0334 | −5% |
| Sr–O | 2.886 | 1 | 0.0054 | 0.0068 | 0.0102 | 0.0142 | 0.0205 | 0.0269 | −1% |
| Sr–O | 2.888 | 1 | 0.0056 | 0.0071 | 0.0108 | 0.0151 | 0.0219 | 0.0288 | −3% |
| Sr–O | 2.895 | 1 | 0.0055 | 0.0070 | 0.0106 | 0.0149 | 0.0215 | 0.0283 | 1% |
| Sr–O | 2.926 | 1 | 0.0057 | 0.0071 | 0.0107 | 0.0149 | 0.0215 | 0.0283 | 2% |
| Sr–O | 2.935 | 1 | 0.0053 | 0.0065 | 0.0098 | 0.0136 | 0.0196 | 0.0257 | −1% |
| Sr–O | 2.942 | 1 | 0.0053 | 0.0067 | 0.0101 | 0.0140 | 0.0202 | 0.0265 | −2% |
| Sr–O | 2.963 | 1 | 0.0053 | 0.0066 | 0.0100 | 0.0138 | 0.0200 | 0.0263 | −3% |
| Sr–O | 2.971 | 1 | 0.0059 | 0.0079 | 0.0123 | 0.0173 | 0.0252 | 0.0332 | −6% |
| Sr–O | 2.977 | 1 | 0.0059 | 0.0075 | 0.0115 | 0.0161 | 0.0234 | 0.0308 | −4% |
| Sr–O | 2.999 | 1 | 0.0053 | 0.0067 | 0.0102 | 0.0142 | 0.0205 | 0.0270 | 0% |
| Sr–O | 3.011 | 1 | 0.0056 | 0.0070 | 0.0107 | 0.0150 | 0.0217 | 0.0285 | −2% |
| Sr–O | 3.041 | 1 | 0.0051 | 0.0065 | 0.0098 | 0.0136 | 0.0196 | 0.0258 | −1% |
| Sr–O | 3.044 | 1 | 0.0056 | 0.0073 | 0.0113 | 0.0158 | 0.0229 | 0.0302 | −7% |
| Sr–O | 3.252 | 1 | 0.0053 | 0.0068 | 0.0104 | 0.0145 | 0.0210 | 0.0276 | −2% |
| Hg–O | 2.269 | 1 | 0.0036 | 0.0042 | 0.0056 | 0.0075 | 0.0105 | 0.0136 | 45% |
| Hg–O | 2.271 | 1 | 0.0039 | 0.0044 | 0.0061 | 0.0081 | 0.0115 | 0.0149 | 47% |
| Hg–O | 2.288 | 1 | 0.0038 | 0.0045 | 0.0063 | 0.0085 | 0.0121 | 0.0158 | 38% |
| Hg–O | 2.297 | 1 | 0.0042 | 0.0049 | 0.0070 | 0.0095 | 0.0135 | 0.0176 | 38% |
| Hg–O | 2.302 | 1 | 0.0039 | 0.0047 | 0.0066 | 0.0090 | 0.0128 | 0.0167 | 38% |
| Hg–O | 2.315 | 1 | 0.0042 | 0.0051 | 0.0073 | 0.0100 | 0.0142 | 0.0186 | 36% |
| Hg–O | 2.338 | 1 | 0.0042 | 0.0052 | 0.0075 | 0.0103 | 0.0147 | 0.0192 | 34% |
| Hg–O | 2.372 | 1 | 0.0049 | 0.0064 | 0.0098 | 0.0136 | 0.0197 | 0.0260 | 28% |
| Hg–O | 2.374 | 1 | 0.0051 | 0.0069 | 0.0108 | 0.0151 | 0.0219 | 0.0289 | 20% |
| Pb–O | 2.469 | 1 | 0.0047 | 0.0063 | 0.0097 | 0.0136 | 0.0196 | 0.0258 | 19% |
| Pb–O | 2.496 | 1 | 0.0048 | 0.0069 | 0.0109 | 0.0154 | 0.0224 | 0.0295 | 15% |
| Pb–O | 2.592 | 1 | 0.0058 | 0.0089 | 0.0146 | 0.0209 | 0.0306 | 0.0404 | −4% |
| Pb–O | 2.655 | 1 | 0.0063 | 0.0102 | 0.0171 | 0.0246 | 0.0362 | 0.0479 | −9% |
| Pb–O | 2.738 | 1 | 0.0054 | 0.0080 | 0.0129 | 0.0183 | 0.0267 | 0.0352 | 1% |
| Pb–O | 2.751 | 1 | 0.0056 | 0.0085 | 0.0139 | 0.0199 | 0.0291 | 0.0384 | −2% |
| Pb–O | 2.765 | 1 | 0.0059 | 0.0092 | 0.0153 | 0.0219 | 0.0321 | 0.0425 | −5% |
| Pb–O | 2.862 | 1 | 0.0058 | 0.0091 | 0.0151 | 0.0216 | 0.0317 | 0.0419 | −8% |
| Pb–O | 2.865 | 1 | 0.0058 | 0.0091 | 0.0152 | 0.0217 | 0.0319 | 0.0421 | −4% |
| Pb–O | 2.915 | 1 | 0.0065 | 0.0108 | 0.0184 | 0.0266 | 0.0392 | 0.0520 | −13% |
| Pb–O | 2.999 | 1 | 0.0062 | 0.0094 | 0.0156 | 0.0223 | 0.0328 | 0.0434 | −1% |
| Pb–O | 3.217 | 1 | 0.0052 | 0.0078 | 0.0125 | 0.0178 | 0.0260 | 0.0343 | 1% |

Where a shell is narrow, a measurement sees its thermal σ² and the static variance of its lengths added together. By kind, and split at any gap of over 0.2 Å, these are:

| Pair | Contacts in the primitive cell | Mean length (Å) | Static variance (Å²) | Thermal σ² at 20 K (Å²) | At 300 K | Range of lengths (Å) | Range of σ² at 300 K |
| --- | --- | --- | --- | --- | --- | --- | --- |
| Ti–O | 54 | 1.965 | 0.0068 | 0.0034 | 0.0061 | 1.823 to 2.135 | 0.0031 to 0.0094 |
| Sr–O from 2.47 Å | 59 | 2.742 | 0.0232 | 0.0053 | 0.0130 | 2.473 to 3.044 | 0.0069 to 0.0205 |
| Sr–O from 3.25 Å | 1 | 3.252 | 0.0000 | 0.0053 | 0.0145 | 3.252 to 3.252 | 0.0145 to 0.0145 |
| Hg–O | 9 | 2.314 | 0.0014 | 0.0042 | 0.0102 | 2.269 to 2.374 | 0.0075 to 0.0151 |
| Pb–O from 2.47 Å | 11 | 2.737 | 0.0265 | 0.0057 | 0.0206 | 2.469 to 2.999 | 0.0136 to 0.0266 |
| Pb–O from 3.22 Å | 1 | 3.217 | 0.0000 | 0.0052 | 0.0178 | 3.217 to 3.217 | 0.0178 to 0.0178 |

#### Pair distribution

Every pair within 13.5 Å adds a Gaussian of variance σ² at its distance. With ρᵢⱼ(r) the pairs of two elements per Å and per atom, each counted from both of its atoms, ρ the atoms per Å³ and w an element's weight, G(r) = Σ wᵢ·wⱼ·ρᵢⱼ(r)/(⟨w⟩²·r) − 4πr·ρ. Here ρ = 1/11.668. For X-rays w is taken as the atomic number, and for neutrons it is the natural element's scattering length in pymatgen's table. That length is negative for Ti, whose pairs with the other elements give negative peaks. At 300 K, in 1/Å²:

| r (Å) | X-rays | neutrons |
| --- | --- | --- |
| 1.20 | −1.29 | −1.29 |
| 1.30 | −1.40 | −1.40 |
| 1.40 | −1.51 | −1.51 |
| 1.50 | −1.62 | −1.62 |
| 1.60 | −1.72 | −1.72 |
| 1.70 | −1.77 | −1.98 |
| 1.80 | −1.12 | −3.78 |
| 1.90 | −0.41 | −5.71 |
| 2.00 | −0.68 | −5.41 |
| 2.10 | −1.26 | −3.91 |
| 2.20 | −1.50 | −1.39 |
| 2.30 | −1.27 | 0.14 |
| 2.40 | −1.24 | 0.45 |
| 2.50 | −0.78 | 2.22 |
| 2.60 | −0.07 | 6.51 |
| 2.70 | 0.40 | 11.18 |
| 2.80 | 0.25 | 10.97 |
| 2.90 | −0.48 | 6.55 |
| 3.00 | −1.34 | 2.40 |
| 3.10 | −1.67 | −0.32 |
| 3.20 | 0.71 | −3.00 |
| 3.30 | 6.68 | −7.06 |
| 3.40 | 6.42 | −7.65 |
| 3.50 | 0.28 | −4.80 |
| 3.60 | −2.43 | −3.01 |
| 3.70 | −1.00 | −1.61 |
| 3.80 | 3.17 | 1.18 |
| 3.90 | 4.80 | 2.78 |
| 4.00 | 1.24 | −0.95 |
| 4.10 | −1.89 | −4.65 |
| 4.20 | −2.85 | −5.86 |
| 4.30 | −2.82 | −5.52 |
| 4.40 | −2.36 | −3.57 |
| 4.50 | −1.43 | 0.16 |
| 4.60 | −0.18 | 5.03 |
| 4.70 | 0.56 | 8.82 |
| 4.80 | −0.07 | 8.82 |
| 4.90 | −1.62 | 5.67 |
| 5.00 | −3.19 | 1.81 |
| 5.10 | −4.29 | −1.22 |
| 5.20 | −4.03 | −2.20 |
| 5.30 | −0.78 | −0.13 |
| 5.40 | 5.32 | 4.06 |
| 5.50 | 7.87 | 4.96 |
| 5.60 | 3.62 | 0.93 |
| 5.70 | −0.76 | −2.71 |
| 5.80 | −2.35 | −3.53 |
| 5.90 | −2.58 | −2.44 |
| 6.00 | −2.74 | −0.41 |
| 6.10 | −2.88 | 1.07 |
| 6.20 | −1.47 | 0.66 |
| 6.30 | 4.12 | −2.89 |
| 6.40 | 10.22 | −7.38 |
| 6.50 | 8.20 | −7.25 |
| 6.60 | 3.12 | −3.81 |
| 6.70 | 1.21 | −1.67 |
| 6.80 | −0.44 | −1.57 |
| 6.90 | −2.06 | −1.09 |
| 7.00 | −2.41 | 1.08 |
| 7.10 | −2.17 | 4.49 |
| 7.20 | −2.07 | 7.58 |
| 7.30 | −2.43 | 8.73 |
| 7.40 | −3.19 | 7.29 |
| 7.50 | −3.81 | 3.94 |
| 7.60 | −3.39 | 0.46 |
| 7.70 | −2.06 | −1.70 |
| 7.80 | −2.04 | −3.93 |
| 7.90 | −3.52 | −5.88 |
| 8.00 | −4.14 | −4.54 |

#### Kinetic energies and isotopes

An atom's kinetic energy K is half of its share of every mode's energy, and its mean force constant is its mass times its mean square angular frequency. K exceeds the classical 3kT/2 by an amount that, when hot, goes as the force constant over the mass, so among one element's sites the stiffest draws the heavy isotopes most. Modes too soft to count elsewhere are given their classical energy here. For a nominal isotope one unit heavier than the element's mean mass m, whether or not it has one, ln β = (K/kT − 3/2)/(m + 1), to first order in the mass. For the first site below at 300 K that is (51.623/25.852 − 1.5)/(16.00 + 1) = 29.23×10⁻³. Between two phases at equilibrium the difference of their 1000 ln β is the vibrational part of the fractionation, per thousand. In the heaviest elements the nucleus's size matters more.

| Element | Atoms | Nearest neighbour (Å) | K at 20 K (meV) | K at 300 K | K at 600 K | Force constant (N/m) | 1000 ln β at 300 K | At 600 K |
| --- | --- | --- | --- | --- | --- | --- | --- | --- |
| O | 1 | 1.901 | 37.145 | 51.623 | 84.508 | 182 | 29.23 | 7.91 |
| O | 1 | 1.891 | 37.819 | 52.123 | 84.832 | 191 | 30.37 | 8.28 |
| O | 1 | 1.928 | 36.823 | 51.395 | 84.385 | 179 | 28.71 | 7.77 |
| O | 1 | 1.912 | 36.628 | 51.041 | 84.157 | 172 | 27.90 | 7.51 |
| O | 1 | 1.877 | 37.511 | 52.122 | 84.841 | 191 | 30.37 | 8.29 |
| O | 1 | 1.887 | 37.970 | 52.255 | 84.910 | 193 | 30.67 | 8.37 |
| O | 1 | 1.854 | 38.871 | 52.506 | 85.017 | 196 | 31.24 | 8.49 |
| O | 1 | 1.902 | 38.723 | 52.418 | 84.960 | 194 | 31.04 | 8.42 |
| O | 1 | 1.948 | 36.333 | 50.972 | 84.131 | 172 | 27.75 | 7.48 |
| O | 1 | 1.823 | 39.255 | 53.117 | 85.424 | 207 | 32.63 | 8.95 |
| O | 1 | 1.890 | 36.553 | 51.264 | 84.325 | 177 | 28.41 | 7.70 |
| O | 1 | 1.921 | 35.254 | 50.465 | 83.864 | 165 | 26.59 | 7.18 |
| O | 1 | 1.840 | 37.913 | 52.401 | 85.018 | 196 | 31.00 | 8.49 |
| O | 1 | 1.889 | 37.255 | 51.495 | 84.424 | 180 | 28.94 | 7.81 |
| O | 1 | 1.869 | 36.623 | 51.606 | 84.547 | 183 | 29.19 | 7.95 |
| O | 1 | 1.833 | 38.485 | 52.908 | 85.322 | 205 | 32.15 | 8.84 |
| O | 1 | 1.844 | 37.369 | 52.005 | 84.768 | 189 | 30.10 | 8.21 |
| O | 1 | 1.915 | 36.133 | 51.083 | 84.220 | 174 | 28.00 | 7.58 |
| O | 1 | 1.927 | 35.884 | 50.607 | 83.911 | 166 | 26.92 | 7.23 |
| O | 1 | 1.885 | 37.270 | 51.400 | 84.358 | 178 | 28.72 | 7.74 |
| O | 1 | 1.878 | 37.106 | 51.858 | 84.685 | 187 | 29.76 | 8.11 |
| O | 1 | 1.883 | 37.288 | 51.769 | 84.610 | 185 | 29.56 | 8.03 |
| O | 1 | 1.855 | 38.377 | 52.490 | 85.043 | 197 | 31.20 | 8.52 |
| O | 1 | 1.933 | 36.048 | 50.635 | 83.920 | 166 | 26.98 | 7.24 |
| O | 1 | 1.974 | 36.334 | 50.725 | 83.957 | 167 | 27.19 | 7.28 |
| O | 1 | 1.960 | 35.532 | 50.427 | 83.803 | 163 | 26.51 | 7.11 |
| O | 1 | 1.898 | 36.915 | 51.830 | 84.678 | 187 | 29.70 | 8.10 |
| Ti | 1 | 1.840 | 29.897 | 47.464 | 82.169 | 358 | 6.88 | 1.83 |
| Ti | 1 | 1.833 | 29.638 | 47.304 | 82.079 | 351 | 6.75 | 1.79 |
| Ti | 1 | 1.902 | 27.260 | 46.198 | 81.470 | 303 | 5.87 | 1.55 |
| Ti | 1 | 1.869 | 28.538 | 46.718 | 81.752 | 325 | 6.29 | 1.66 |
| Ti | 1 | 1.889 | 26.940 | 46.072 | 81.405 | 298 | 5.77 | 1.52 |
| Ti | 1 | 1.844 | 29.072 | 47.043 | 81.935 | 340 | 6.54 | 1.73 |
| Ti | 1 | 1.885 | 27.954 | 46.487 | 81.631 | 316 | 6.10 | 1.61 |
| Ti | 1 | 1.854 | 30.003 | 47.474 | 82.171 | 358 | 6.88 | 1.83 |
| Ti | 1 | 1.823 | 28.674 | 46.890 | 81.860 | 334 | 6.42 | 1.70 |
| Sr | 1 | 2.541 | 12.984 | 40.470 | 78.419 | 121 | 0.74 | 0.19 |
| Sr | 1 | 2.558 | 13.273 | 40.521 | 78.444 | 124 | 0.76 | 0.19 |
| Sr | 1 | 2.526 | 12.711 | 40.409 | 78.387 | 116 | 0.71 | 0.18 |
| Sr | 1 | 2.473 | 13.142 | 40.561 | 78.465 | 127 | 0.78 | 0.20 |
| Sr | 1 | 2.500 | 13.228 | 40.560 | 78.464 | 127 | 0.78 | 0.20 |
| Hg | 1 | 2.271 | 7.135 | 39.372 | 77.859 | 97 | 0.11 | 0.03 |
| Hg | 1 | 2.297 | 6.969 | 39.346 | 77.846 | 93 | 0.11 | 0.03 |
| Hg | 1 | 2.269 | 7.337 | 39.402 | 77.875 | 102 | 0.12 | 0.03 |
| Pb | 1 | 2.469 | 6.725 | 39.354 | 77.852 | 98 | 0.11 | 0.03 |

### Ordering F1-146

The phonons are the learned potential's, from a supercell of 3240 atoms and a mesh of 10×6×6 wave vectors. Distances are those of its static structure, with no thermal expansion.

#### Near contacts

Each row is a set of contacts that symmetry makes equal, in the first shell of its two elements. Two elements are listed if their shortest distance is within 1.25 times the larger of their nearest-neighbour distances. A shell ends at the widest gap in their distances that begins within 1.35 times the shortest. σ² is in Å². The last column is the share of the two atoms' separate motion at 300 K that their moving together removes.

| Pair | Length (Å) | In the primitive cell | σ² at 20 K | σ² at 100 K | σ² at 200 K | σ² at 300 K | σ² at 450 K | σ² at 600 K | Correlation |
| --- | --- | --- | --- | --- | --- | --- | --- | --- | --- |
| Ti–O | 1.837 | 1 | 0.0026 | 0.0027 | 0.0031 | 0.0037 | 0.0048 | 0.0060 | 54% |
| Ti–O | 1.843 | 1 | 0.0026 | 0.0027 | 0.0030 | 0.0035 | 0.0044 | 0.0055 | 54% |
| Ti–O | 1.848 | 1 | 0.0026 | 0.0027 | 0.0030 | 0.0036 | 0.0046 | 0.0057 | 54% |
| Ti–O | 1.850 | 1 | 0.0028 | 0.0030 | 0.0036 | 0.0043 | 0.0057 | 0.0072 | 47% |
| Ti–O | 1.850 | 1 | 0.0026 | 0.0028 | 0.0031 | 0.0037 | 0.0048 | 0.0060 | 51% |
| Ti–O | 1.852 | 1 | 0.0026 | 0.0028 | 0.0033 | 0.0040 | 0.0052 | 0.0065 | 46% |
| Ti–O | 1.854 | 1 | 0.0026 | 0.0028 | 0.0032 | 0.0037 | 0.0048 | 0.0061 | 52% |
| Ti–O | 1.855 | 1 | 0.0027 | 0.0028 | 0.0033 | 0.0039 | 0.0051 | 0.0064 | 47% |
| Ti–O | 1.859 | 1 | 0.0026 | 0.0027 | 0.0031 | 0.0037 | 0.0047 | 0.0059 | 47% |
| Ti–O | 1.861 | 1 | 0.0027 | 0.0028 | 0.0032 | 0.0039 | 0.0050 | 0.0063 | 51% |
| Ti–O | 1.863 | 1 | 0.0029 | 0.0031 | 0.0037 | 0.0045 | 0.0060 | 0.0076 | 43% |
| Ti–O | 1.868 | 1 | 0.0027 | 0.0028 | 0.0033 | 0.0039 | 0.0050 | 0.0063 | 44% |
| Ti–O | 1.872 | 1 | 0.0029 | 0.0030 | 0.0035 | 0.0043 | 0.0057 | 0.0071 | 42% |
| Ti–O | 1.873 | 1 | 0.0030 | 0.0032 | 0.0039 | 0.0048 | 0.0064 | 0.0082 | 42% |
| Ti–O | 1.876 | 1 | 0.0029 | 0.0031 | 0.0038 | 0.0047 | 0.0062 | 0.0079 | 41% |
| Ti–O | 1.878 | 1 | 0.0029 | 0.0031 | 0.0038 | 0.0047 | 0.0062 | 0.0079 | 47% |
| Ti–O | 1.882 | 1 | 0.0029 | 0.0032 | 0.0039 | 0.0048 | 0.0065 | 0.0082 | 35% |
| Ti–O | 1.883 | 1 | 0.0029 | 0.0031 | 0.0036 | 0.0043 | 0.0057 | 0.0072 | 49% |
| Ti–O | 1.897 | 1 | 0.0030 | 0.0033 | 0.0041 | 0.0051 | 0.0068 | 0.0087 | 33% |
| Ti–O | 1.898 | 1 | 0.0031 | 0.0034 | 0.0042 | 0.0053 | 0.0072 | 0.0092 | 34% |
| Ti–O | 1.905 | 1 | 0.0032 | 0.0036 | 0.0045 | 0.0057 | 0.0078 | 0.0100 | 33% |
| Ti–O | 1.920 | 1 | 0.0032 | 0.0034 | 0.0042 | 0.0052 | 0.0069 | 0.0088 | 43% |
| Ti–O | 1.929 | 1 | 0.0033 | 0.0036 | 0.0045 | 0.0057 | 0.0077 | 0.0099 | 37% |
| Ti–O | 1.935 | 1 | 0.0035 | 0.0038 | 0.0048 | 0.0062 | 0.0084 | 0.0108 | 36% |
| Ti–O | 1.938 | 1 | 0.0035 | 0.0038 | 0.0049 | 0.0062 | 0.0085 | 0.0109 | 39% |
| Ti–O | 1.941 | 1 | 0.0034 | 0.0036 | 0.0045 | 0.0056 | 0.0076 | 0.0098 | 34% |
| Ti–O | 1.946 | 1 | 0.0034 | 0.0037 | 0.0046 | 0.0057 | 0.0078 | 0.0100 | 39% |
| Ti–O | 1.984 | 1 | 0.0034 | 0.0038 | 0.0047 | 0.0060 | 0.0082 | 0.0106 | 22% |
| Ti–O | 2.004 | 1 | 0.0031 | 0.0033 | 0.0040 | 0.0049 | 0.0065 | 0.0083 | 29% |
| Ti–O | 2.006 | 1 | 0.0034 | 0.0038 | 0.0048 | 0.0061 | 0.0083 | 0.0106 | 24% |
| Ti–O | 2.009 | 1 | 0.0034 | 0.0037 | 0.0047 | 0.0060 | 0.0081 | 0.0104 | 25% |
| Ti–O | 2.015 | 1 | 0.0035 | 0.0040 | 0.0051 | 0.0065 | 0.0090 | 0.0115 | 17% |
| Ti–O | 2.017 | 1 | 0.0032 | 0.0034 | 0.0042 | 0.0052 | 0.0070 | 0.0089 | 30% |
| Ti–O | 2.020 | 1 | 0.0037 | 0.0041 | 0.0053 | 0.0068 | 0.0094 | 0.0121 | 22% |
| Ti–O | 2.020 | 1 | 0.0033 | 0.0035 | 0.0042 | 0.0053 | 0.0072 | 0.0091 | 24% |
| Ti–O | 2.020 | 1 | 0.0033 | 0.0036 | 0.0045 | 0.0057 | 0.0077 | 0.0099 | 22% |
| Ti–O | 2.022 | 1 | 0.0033 | 0.0035 | 0.0042 | 0.0052 | 0.0071 | 0.0090 | 24% |
| Ti–O | 2.027 | 1 | 0.0036 | 0.0040 | 0.0052 | 0.0066 | 0.0091 | 0.0118 | 19% |
| Ti–O | 2.035 | 1 | 0.0037 | 0.0043 | 0.0056 | 0.0074 | 0.0102 | 0.0132 | 16% |
| Ti–O | 2.044 | 1 | 0.0033 | 0.0036 | 0.0045 | 0.0056 | 0.0076 | 0.0098 | 21% |
| Ti–O | 2.046 | 1 | 0.0038 | 0.0042 | 0.0055 | 0.0072 | 0.0100 | 0.0129 | 19% |
| Ti–O | 2.050 | 1 | 0.0036 | 0.0040 | 0.0052 | 0.0066 | 0.0091 | 0.0118 | 24% |
| Ti–O | 2.063 | 1 | 0.0037 | 0.0041 | 0.0053 | 0.0069 | 0.0095 | 0.0122 | 18% |
| Ti–O | 2.072 | 1 | 0.0035 | 0.0037 | 0.0045 | 0.0057 | 0.0077 | 0.0098 | 28% |
| Ti–O | 2.073 | 1 | 0.0034 | 0.0036 | 0.0045 | 0.0056 | 0.0076 | 0.0098 | 28% |
| Ti–O | 2.073 | 1 | 0.0033 | 0.0036 | 0.0044 | 0.0055 | 0.0075 | 0.0095 | 23% |
| Ti–O | 2.078 | 1 | 0.0040 | 0.0046 | 0.0060 | 0.0079 | 0.0110 | 0.0143 | 19% |
| Ti–O | 2.079 | 1 | 0.0037 | 0.0041 | 0.0053 | 0.0069 | 0.0095 | 0.0122 | 16% |
| Ti–O | 2.090 | 1 | 0.0038 | 0.0042 | 0.0056 | 0.0073 | 0.0101 | 0.0131 | 18% |
| Ti–O | 2.091 | 1 | 0.0036 | 0.0040 | 0.0051 | 0.0065 | 0.0090 | 0.0115 | 18% |
| Ti–O | 2.100 | 1 | 0.0036 | 0.0039 | 0.0049 | 0.0062 | 0.0084 | 0.0108 | 25% |
| Ti–O | 2.108 | 1 | 0.0042 | 0.0049 | 0.0065 | 0.0086 | 0.0121 | 0.0157 | 13% |
| Ti–O | 2.113 | 1 | 0.0040 | 0.0045 | 0.0058 | 0.0076 | 0.0106 | 0.0137 | 13% |
| Ti–O | 2.159 | 1 | 0.0038 | 0.0041 | 0.0053 | 0.0069 | 0.0095 | 0.0123 | 14% |
| Sr–O | 2.485 | 1 | 0.0039 | 0.0042 | 0.0053 | 0.0069 | 0.0096 | 0.0125 | 47% |
| Sr–O | 2.488 | 1 | 0.0039 | 0.0042 | 0.0053 | 0.0069 | 0.0095 | 0.0123 | 45% |
| Sr–O | 2.490 | 1 | 0.0038 | 0.0041 | 0.0051 | 0.0067 | 0.0092 | 0.0119 | 42% |
| Sr–O | 2.538 | 1 | 0.0043 | 0.0049 | 0.0065 | 0.0087 | 0.0123 | 0.0161 | 37% |
| Sr–O | 2.560 | 1 | 0.0046 | 0.0052 | 0.0072 | 0.0098 | 0.0139 | 0.0181 | 33% |
| Sr–O | 2.568 | 1 | 0.0045 | 0.0051 | 0.0071 | 0.0095 | 0.0135 | 0.0176 | 36% |
| Sr–O | 2.583 | 1 | 0.0048 | 0.0056 | 0.0079 | 0.0107 | 0.0153 | 0.0200 | 31% |
| Sr–O | 2.598 | 1 | 0.0047 | 0.0054 | 0.0076 | 0.0103 | 0.0146 | 0.0191 | 33% |
| Sr–O | 2.600 | 1 | 0.0048 | 0.0055 | 0.0076 | 0.0103 | 0.0147 | 0.0192 | 30% |
| Sr–O | 2.603 | 1 | 0.0049 | 0.0056 | 0.0079 | 0.0108 | 0.0154 | 0.0201 | 28% |
| Sr–O | 2.608 | 1 | 0.0049 | 0.0056 | 0.0080 | 0.0109 | 0.0155 | 0.0203 | 28% |
| Sr–O | 2.619 | 1 | 0.0054 | 0.0069 | 0.0104 | 0.0145 | 0.0209 | 0.0275 | 23% |
| Sr–O | 2.624 | 1 | 0.0049 | 0.0057 | 0.0080 | 0.0109 | 0.0156 | 0.0205 | 28% |
| Sr–O | 2.625 | 1 | 0.0050 | 0.0061 | 0.0088 | 0.0121 | 0.0174 | 0.0228 | 23% |
| Sr–O | 2.631 | 1 | 0.0051 | 0.0060 | 0.0086 | 0.0118 | 0.0169 | 0.0222 | 24% |
| Sr–O | 2.634 | 1 | 0.0050 | 0.0058 | 0.0082 | 0.0112 | 0.0160 | 0.0210 | 26% |
| Sr–O | 2.652 | 1 | 0.0052 | 0.0062 | 0.0091 | 0.0125 | 0.0179 | 0.0235 | 22% |
| Sr–O | 2.653 | 1 | 0.0049 | 0.0057 | 0.0080 | 0.0110 | 0.0156 | 0.0205 | 19% |
| Sr–O | 2.657 | 1 | 0.0052 | 0.0062 | 0.0091 | 0.0125 | 0.0179 | 0.0235 | 23% |
| Sr–O | 2.660 | 1 | 0.0054 | 0.0066 | 0.0097 | 0.0135 | 0.0194 | 0.0255 | 18% |
| Sr–O | 2.660 | 1 | 0.0051 | 0.0059 | 0.0084 | 0.0115 | 0.0165 | 0.0216 | 25% |
| Sr–O | 2.682 | 1 | 0.0055 | 0.0070 | 0.0107 | 0.0150 | 0.0217 | 0.0285 | 11% |
| Sr–O | 2.691 | 1 | 0.0054 | 0.0064 | 0.0094 | 0.0129 | 0.0186 | 0.0244 | 18% |
| Sr–O | 2.695 | 1 | 0.0058 | 0.0079 | 0.0124 | 0.0174 | 0.0254 | 0.0334 | 7% |
| Sr–O | 2.695 | 1 | 0.0062 | 0.0083 | 0.0131 | 0.0185 | 0.0269 | 0.0355 | 9% |
| Sr–O | 2.700 | 1 | 0.0057 | 0.0068 | 0.0101 | 0.0140 | 0.0203 | 0.0266 | 20% |
| Sr–O | 2.702 | 1 | 0.0057 | 0.0073 | 0.0112 | 0.0156 | 0.0226 | 0.0298 | 11% |
| Sr–O | 2.721 | 1 | 0.0059 | 0.0075 | 0.0115 | 0.0161 | 0.0234 | 0.0308 | 5% |
| Sr–O | 2.724 | 1 | 0.0056 | 0.0070 | 0.0106 | 0.0147 | 0.0213 | 0.0280 | 12% |
| Sr–O | 2.725 | 1 | 0.0057 | 0.0071 | 0.0107 | 0.0150 | 0.0217 | 0.0285 | 12% |
| Sr–O | 2.734 | 1 | 0.0061 | 0.0078 | 0.0120 | 0.0169 | 0.0246 | 0.0324 | 6% |
| Sr–O | 2.735 | 1 | 0.0055 | 0.0069 | 0.0104 | 0.0144 | 0.0208 | 0.0274 | 10% |
| Sr–O | 2.737 | 1 | 0.0052 | 0.0063 | 0.0093 | 0.0128 | 0.0184 | 0.0241 | 5% |
| Sr–O | 2.740 | 1 | 0.0057 | 0.0073 | 0.0112 | 0.0157 | 0.0227 | 0.0299 | 8% |
| Sr–O | 2.751 | 1 | 0.0058 | 0.0075 | 0.0115 | 0.0161 | 0.0234 | 0.0308 | 8% |
| Sr–O | 2.751 | 1 | 0.0058 | 0.0073 | 0.0111 | 0.0156 | 0.0226 | 0.0297 | 12% |
| Sr–O | 2.770 | 1 | 0.0060 | 0.0074 | 0.0111 | 0.0156 | 0.0225 | 0.0297 | 14% |
| Sr–O | 2.778 | 1 | 0.0057 | 0.0076 | 0.0118 | 0.0165 | 0.0240 | 0.0317 | −1% |
| Sr–O | 2.784 | 1 | 0.0059 | 0.0073 | 0.0110 | 0.0154 | 0.0223 | 0.0294 | 6% |
| Sr–O | 2.800 | 1 | 0.0057 | 0.0074 | 0.0113 | 0.0159 | 0.0230 | 0.0303 | 2% |
| Sr–O | 2.804 | 1 | 0.0055 | 0.0067 | 0.0099 | 0.0138 | 0.0199 | 0.0261 | 8% |
| Sr–O | 2.806 | 1 | 0.0053 | 0.0066 | 0.0100 | 0.0138 | 0.0200 | 0.0263 | 8% |
| Sr–O | 2.808 | 1 | 0.0060 | 0.0077 | 0.0120 | 0.0169 | 0.0245 | 0.0323 | 5% |
| Sr–O | 2.821 | 1 | 0.0060 | 0.0079 | 0.0123 | 0.0173 | 0.0252 | 0.0332 | 2% |
| Sr–O | 2.835 | 1 | 0.0057 | 0.0072 | 0.0109 | 0.0152 | 0.0221 | 0.0290 | 0% |
| Sr–O | 2.837 | 1 | 0.0057 | 0.0072 | 0.0109 | 0.0152 | 0.0221 | 0.0290 | 0% |
| Sr–O | 2.848 | 1 | 0.0093 | 0.0182 | 0.0327 | 0.0478 | 0.0710 | 0.0942 | −17% |
| Sr–O | 2.855 | 1 | 0.0060 | 0.0082 | 0.0129 | 0.0183 | 0.0267 | 0.0352 | 2% |
| Sr–O | 2.856 | 1 | 0.0058 | 0.0074 | 0.0115 | 0.0161 | 0.0233 | 0.0307 | 10% |
| Sr–O | 2.859 | 1 | 0.0063 | 0.0090 | 0.0146 | 0.0208 | 0.0305 | 0.0403 | −4% |
| Sr–O | 2.883 | 1 | 0.0061 | 0.0078 | 0.0121 | 0.0169 | 0.0246 | 0.0324 | 0% |
| Sr–O | 2.913 | 1 | 0.0056 | 0.0072 | 0.0110 | 0.0153 | 0.0222 | 0.0292 | −6% |
| Sr–O | 2.931 | 1 | 0.0061 | 0.0079 | 0.0123 | 0.0173 | 0.0252 | 0.0332 | −3% |
| Sr–O | 2.934 | 1 | 0.0072 | 0.0106 | 0.0176 | 0.0253 | 0.0371 | 0.0491 | −11% |
| Sr–O | 2.941 | 1 | 0.0062 | 0.0084 | 0.0134 | 0.0189 | 0.0276 | 0.0364 | −8% |
| Sr–O | 2.946 | 1 | 0.0052 | 0.0065 | 0.0099 | 0.0137 | 0.0198 | 0.0260 | −1% |
| Sr–O | 3.018 | 1 | 0.0069 | 0.0096 | 0.0155 | 0.0222 | 0.0324 | 0.0429 | −9% |
| Sr–O | 3.096 | 1 | 0.0054 | 0.0069 | 0.0104 | 0.0146 | 0.0211 | 0.0277 | −5% |
| Sr–O | 3.212 | 1 | 0.0058 | 0.0078 | 0.0123 | 0.0173 | 0.0252 | 0.0333 | −4% |
| Sr–O | 3.319 | 1 | 0.0047 | 0.0059 | 0.0086 | 0.0118 | 0.0170 | 0.0222 | 5% |
| Hg–O | 2.219 | 1 | 0.0033 | 0.0037 | 0.0049 | 0.0064 | 0.0089 | 0.0115 | 55% |
| Hg–O | 2.236 | 1 | 0.0034 | 0.0038 | 0.0049 | 0.0064 | 0.0088 | 0.0115 | 54% |
| Hg–O | 2.274 | 1 | 0.0037 | 0.0043 | 0.0059 | 0.0079 | 0.0111 | 0.0144 | 46% |
| Hg–O | 2.277 | 1 | 0.0038 | 0.0045 | 0.0062 | 0.0084 | 0.0118 | 0.0154 | 42% |
| Hg–O | 2.314 | 1 | 0.0044 | 0.0056 | 0.0083 | 0.0114 | 0.0164 | 0.0215 | 40% |
| Hg–O | 2.330 | 1 | 0.0045 | 0.0056 | 0.0083 | 0.0115 | 0.0165 | 0.0217 | 36% |
| Hg–O | 2.335 | 1 | 0.0048 | 0.0068 | 0.0106 | 0.0149 | 0.0217 | 0.0285 | 33% |
| Hg–O | 2.360 | 1 | 0.0047 | 0.0063 | 0.0096 | 0.0134 | 0.0193 | 0.0254 | 34% |
| Hg–O | 2.371 | 1 | 0.0047 | 0.0062 | 0.0094 | 0.0130 | 0.0189 | 0.0248 | 26% |
| Pb–O | 2.552 | 1 | 0.0053 | 0.0074 | 0.0118 | 0.0167 | 0.0243 | 0.0321 | 13% |
| Pb–O | 2.556 | 1 | 0.0049 | 0.0069 | 0.0109 | 0.0153 | 0.0222 | 0.0293 | 14% |
| Pb–O | 2.571 | 1 | 0.0058 | 0.0092 | 0.0154 | 0.0221 | 0.0324 | 0.0428 | 0% |
| Pb–O | 2.600 | 1 | 0.0055 | 0.0081 | 0.0131 | 0.0187 | 0.0273 | 0.0360 | 3% |
| Pb–O | 2.669 | 1 | 0.0061 | 0.0099 | 0.0167 | 0.0240 | 0.0353 | 0.0467 | −7% |
| Pb–O | 2.704 | 1 | 0.0058 | 0.0089 | 0.0147 | 0.0210 | 0.0308 | 0.0407 | 2% |
| Pb–O | 2.730 | 1 | 0.0063 | 0.0104 | 0.0178 | 0.0257 | 0.0378 | 0.0500 | −12% |
| Pb–O | 2.865 | 1 | 0.0058 | 0.0088 | 0.0144 | 0.0206 | 0.0302 | 0.0400 | −6% |
| Pb–O | 2.895 | 1 | 0.0055 | 0.0083 | 0.0136 | 0.0194 | 0.0283 | 0.0374 | −2% |
| Pb–O | 2.911 | 1 | 0.0060 | 0.0096 | 0.0159 | 0.0229 | 0.0336 | 0.0444 | −8% |
| Pb–O | 2.948 | 1 | 0.0068 | 0.0115 | 0.0198 | 0.0286 | 0.0422 | 0.0559 | −11% |
| Pb–O | 3.239 | 1 | 0.0047 | 0.0069 | 0.0110 | 0.0155 | 0.0226 | 0.0298 | 7% |

Where a shell is narrow, a measurement sees its thermal σ² and the static variance of its lengths added together. By kind, and split at any gap of over 0.2 Å, these are:

| Pair | Contacts in the primitive cell | Mean length (Å) | Static variance (Å²) | Thermal σ² at 20 K (Å²) | At 300 K | Range of lengths (Å) | Range of σ² at 300 K |
| --- | --- | --- | --- | --- | --- | --- | --- |
| Ti–O | 54 | 1.967 | 0.0086 | 0.0033 | 0.0055 | 1.837 to 2.159 | 0.0035 to 0.0086 |
| Sr–O | 60 | 2.750 | 0.0262 | 0.0055 | 0.0148 | 2.485 to 3.319 | 0.0067 to 0.0478 |
| Hg–O | 9 | 2.302 | 0.0025 | 0.0041 | 0.0104 | 2.219 to 2.371 | 0.0064 to 0.0149 |
| Pb–O from 2.55 Å | 11 | 2.727 | 0.0213 | 0.0058 | 0.0213 | 2.552 to 2.948 | 0.0153 to 0.0286 |
| Pb–O from 3.24 Å | 1 | 3.239 | 0.0000 | 0.0047 | 0.0155 | 3.239 to 3.239 | 0.0155 to 0.0155 |

#### Pair distribution

Every pair within 13.5 Å adds a Gaussian of variance σ² at its distance. With ρᵢⱼ(r) the pairs of two elements per Å and per atom, each counted from both of its atoms, ρ the atoms per Å³ and w an element's weight, G(r) = Σ wᵢ·wⱼ·ρᵢⱼ(r)/(⟨w⟩²·r) − 4πr·ρ. Here ρ = 1/11.697. For X-rays w is taken as the atomic number, and for neutrons it is the natural element's scattering length in pymatgen's table. That length is negative for Ti, whose pairs with the other elements give negative peaks. At 300 K, in 1/Å²:

| r (Å) | X-rays | neutrons |
| --- | --- | --- |
| 1.20 | −1.29 | −1.29 |
| 1.30 | −1.40 | −1.40 |
| 1.40 | −1.50 | −1.50 |
| 1.50 | −1.61 | −1.61 |
| 1.60 | −1.72 | −1.72 |
| 1.70 | −1.76 | −1.96 |
| 1.80 | −1.05 | −3.92 |
| 1.90 | −0.45 | −5.60 |
| 2.00 | −0.79 | −5.11 |
| 2.10 | −1.13 | −3.86 |
| 2.20 | −1.34 | −1.20 |
| 2.30 | −1.35 | −0.06 |
| 2.40 | −1.37 | 0.17 |
| 2.50 | −0.88 | 1.87 |
| 2.60 | −0.09 | 6.16 |
| 2.70 | 0.48 | 11.38 |
| 2.80 | 0.27 | 11.42 |
| 2.90 | −0.55 | 6.56 |
| 3.00 | −1.36 | 2.17 |
| 3.10 | −1.60 | −0.25 |
| 3.20 | 0.78 | −2.93 |
| 3.30 | 6.49 | −6.91 |
| 3.40 | 6.40 | −7.64 |
| 3.50 | 0.52 | −4.96 |
| 3.60 | −2.18 | −3.05 |
| 3.70 | −0.65 | −1.52 |
| 3.80 | 3.42 | 1.28 |
| 3.90 | 5.10 | 2.94 |
| 4.00 | 1.60 | −0.40 |
| 4.10 | −1.64 | −4.18 |
| 4.20 | −2.70 | −5.86 |
| 4.30 | −2.65 | −5.78 |
| 4.40 | −2.24 | −3.83 |
| 4.50 | −1.44 | 0.00 |
| 4.60 | −0.19 | 5.22 |
| 4.70 | 0.39 | 8.82 |
| 4.80 | −0.37 | 8.33 |
| 4.90 | −1.72 | 5.42 |
| 5.00 | −3.09 | 1.87 |
| 5.10 | −4.06 | −0.93 |
| 5.20 | −3.79 | −1.75 |
| 5.30 | −0.83 | 0.08 |
| 5.40 | 4.63 | 3.51 |
| 5.50 | 7.19 | 4.49 |
| 5.60 | 3.61 | 1.32 |
| 5.70 | −0.71 | −2.42 |
| 5.80 | −2.49 | −3.89 |
| 5.90 | −2.85 | −3.03 |
| 6.00 | −2.92 | −0.66 |
| 6.10 | −2.82 | 1.43 |
| 6.20 | −1.45 | 0.93 |
| 6.30 | 3.64 | −3.05 |
| 6.40 | 9.57 | −7.52 |
| 6.50 | 8.25 | −7.34 |
| 6.60 | 3.48 | −3.64 |
| 6.70 | 1.59 | −1.24 |
| 6.80 | −0.11 | −1.47 |
| 6.90 | −1.91 | −1.57 |
| 7.00 | −2.35 | 0.88 |
| 7.10 | −2.03 | 4.93 |
| 7.20 | −1.92 | 7.93 |
| 7.30 | −2.40 | 8.48 |
| 7.40 | −3.23 | 6.80 |
| 7.50 | −3.74 | 3.75 |
| 7.60 | −3.34 | 0.64 |
| 7.70 | −2.33 | −1.47 |
| 7.80 | −2.34 | −3.78 |
| 7.90 | −3.49 | −5.64 |
| 8.00 | −4.00 | −4.25 |

#### Kinetic energies and isotopes

An atom's kinetic energy K is half of its share of every mode's energy, and its mean force constant is its mass times its mean square angular frequency. K exceeds the classical 3kT/2 by an amount that, when hot, goes as the force constant over the mass, so among one element's sites the stiffest draws the heavy isotopes most. Modes too soft to count elsewhere are given their classical energy here. For a nominal isotope one unit heavier than the element's mean mass m, whether or not it has one, ln β = (K/kT − 3/2)/(m + 1), to first order in the mass. For the first site below at 300 K that is (51.810/25.852 − 1.5)/(16.00 + 1) = 29.66×10⁻³. Between two phases at equilibrium the difference of their 1000 ln β is the vibrational part of the fractionation, per thousand. In the heaviest elements the nucleus's size matters more.

| Element | Atoms | Nearest neighbour (Å) | K at 20 K (meV) | K at 300 K | K at 600 K | Force constant (N/m) | 1000 ln β at 300 K | At 600 K |
| --- | --- | --- | --- | --- | --- | --- | --- | --- |
| O | 1 | 1.852 | 36.326 | 51.810 | 84.696 | 188 | 29.66 | 8.12 |
| O | 1 | 1.850 | 39.003 | 52.936 | 85.289 | 203 | 32.22 | 8.80 |
| O | 1 | 1.850 | 37.816 | 52.258 | 84.914 | 193 | 30.67 | 8.37 |
| O | 1 | 1.859 | 38.969 | 52.954 | 85.326 | 204 | 32.26 | 8.84 |
| O | 1 | 1.935 | 35.549 | 50.287 | 83.713 | 160 | 26.19 | 7.01 |
| O | 1 | 1.861 | 36.349 | 51.242 | 84.316 | 177 | 28.36 | 7.69 |
| O | 1 | 1.897 | 37.427 | 51.947 | 84.727 | 188 | 29.97 | 8.16 |
| O | 1 | 1.938 | 35.854 | 50.435 | 83.789 | 162 | 26.53 | 7.09 |
| O | 1 | 1.863 | 36.537 | 51.347 | 84.383 | 179 | 28.60 | 7.77 |
| O | 1 | 1.905 | 36.489 | 51.501 | 84.477 | 181 | 28.95 | 7.87 |
| O | 1 | 1.946 | 37.030 | 51.029 | 84.113 | 171 | 27.88 | 7.46 |
| O | 1 | 1.878 | 35.890 | 51.081 | 84.230 | 175 | 28.00 | 7.59 |
| O | 1 | 1.929 | 35.566 | 50.611 | 83.933 | 166 | 26.93 | 7.25 |
| O | 1 | 1.872 | 38.818 | 52.517 | 85.022 | 196 | 31.26 | 8.49 |
| O | 1 | 1.854 | 36.512 | 51.491 | 84.482 | 182 | 28.93 | 7.88 |
| O | 1 | 1.873 | 38.327 | 52.080 | 84.757 | 188 | 30.27 | 8.19 |
| O | 1 | 1.855 | 39.140 | 53.007 | 85.346 | 205 | 32.38 | 8.86 |
| O | 1 | 1.941 | 36.636 | 51.110 | 84.197 | 173 | 28.06 | 7.56 |
| O | 1 | 1.837 | 38.330 | 52.288 | 84.903 | 193 | 30.74 | 8.36 |
| O | 1 | 1.868 | 37.181 | 51.938 | 84.743 | 189 | 29.95 | 8.18 |
| O | 1 | 1.920 | 36.010 | 50.797 | 84.034 | 169 | 27.35 | 7.37 |
| O | 1 | 1.883 | 37.577 | 51.550 | 84.439 | 180 | 29.06 | 7.83 |
| O | 1 | 1.882 | 38.158 | 52.365 | 84.968 | 195 | 30.92 | 8.43 |
| O | 1 | 1.848 | 38.855 | 52.837 | 85.254 | 202 | 31.99 | 8.76 |
| O | 1 | 1.843 | 37.952 | 52.267 | 84.917 | 193 | 30.69 | 8.38 |
| O | 1 | 1.898 | 35.936 | 51.122 | 84.262 | 176 | 28.09 | 7.63 |
| O | 1 | 1.876 | 38.029 | 52.390 | 84.992 | 195 | 30.97 | 8.46 |
| Ti | 1 | 1.850 | 28.730 | 46.863 | 81.840 | 332 | 6.40 | 1.70 |
| Ti | 1 | 1.863 | 27.997 | 46.451 | 81.609 | 314 | 6.07 | 1.60 |
| Ti | 1 | 1.837 | 27.662 | 46.299 | 81.532 | 308 | 5.95 | 1.57 |
| Ti | 1 | 1.854 | 28.345 | 46.694 | 81.750 | 325 | 6.27 | 1.66 |
| Ti | 1 | 1.843 | 30.020 | 47.516 | 82.197 | 360 | 6.92 | 1.84 |
| Ti | 1 | 1.852 | 29.799 | 47.435 | 82.159 | 358 | 6.85 | 1.82 |
| Ti | 1 | 1.848 | 31.053 | 48.026 | 82.481 | 383 | 7.32 | 1.95 |
| Ti | 1 | 1.876 | 29.487 | 47.186 | 82.009 | 345 | 6.66 | 1.76 |
| Ti | 1 | 1.850 | 28.998 | 46.958 | 81.887 | 336 | 6.48 | 1.71 |
| Sr | 1 | 2.603 | 12.521 | 40.340 | 78.352 | 111 | 0.68 | 0.17 |
| Sr | 1 | 2.490 | 13.411 | 40.572 | 78.470 | 128 | 0.78 | 0.20 |
| Sr | 1 | 2.485 | 13.498 | 40.636 | 78.504 | 133 | 0.81 | 0.21 |
| Sr | 1 | 2.598 | 12.703 | 40.393 | 78.379 | 115 | 0.70 | 0.18 |
| Sr | 1 | 2.568 | 12.976 | 40.450 | 78.409 | 119 | 0.73 | 0.19 |
| Hg | 1 | 2.236 | 7.073 | 39.381 | 77.864 | 99 | 0.12 | 0.03 |
| Hg | 1 | 2.274 | 7.367 | 39.414 | 77.880 | 104 | 0.12 | 0.03 |
| Hg | 1 | 2.219 | 7.028 | 39.396 | 77.872 | 101 | 0.12 | 0.03 |
| Pb | 1 | 2.552 | 6.623 | 39.339 | 77.845 | 96 | 0.10 | 0.03 |

### Limits

As a test, six supercells were drawn from the harmonic phonons' own distribution of displacements, with zero-point motion. This is the rms force that the harmonic constants miss in them, as a share of the whole, at the first of 100, 300 and 600 K where it passes 40%. The test's supercell is smaller than the phonons', and has harmonic constants of its own. A large share need not shift an element's mean frequency much.

| T (K) | All atoms of ordering F1-45 | Hg | Ti | O | Sr | Pb |
| --- | --- | --- | --- | --- | --- | --- |
| 300 | 32% | 42% | 37% | 29% | 26% | 34% |
| 600 | 49% | 52% | 54% | 46% | 35% | 43% |

| T (K) | All atoms of ordering F1-200 | Hg | Ti | O | Sr | Pb |
| --- | --- | --- | --- | --- | --- | --- |
| 300 | 33% | 41% | 38% | 30% | 25% | 44% |
| 600 | 49% | 58% | 54% | 45% | 36% | 63% |

| T (K) | All atoms of ordering F1-146 | Sr | Ti | O | Pb | Hg |
| --- | --- | --- | --- | --- | --- | --- |
| 300 | 33% | 26% | 33% | 30% | 33% | 60% |
| 600 | 46% | 41% | 42% | 43% | 64% | 74% |

The motion is harmonic, so the peaks are symmetric. These values have no error bar of their own. With the force constants interpolated between the supercell's own wave vectors, ordering F1-45 has imaginary modes down to 0.19i THz, which are left out of any sum that meets them. At q = (0, 0, −1/8) in the conventional cell's reciprocal axes, interpolation gives 0.19i THz, and a supercell that holds that wave vector gives 0.42 THz. So that mode is an artefact of the interpolation. With the force constants interpolated between the supercell's own wave vectors, ordering F1-200 has imaginary modes down to 0.06i THz, which are left out of any sum that meets them. At q = (1/26, −1/13, 1/13) in the conventional cell's reciprocal axes, interpolation gives 0.06i THz, and a supercell that holds that wave vector gives 0.57 THz. So that mode is an artefact of the interpolation. With the force constants interpolated between the supercell's own wave vectors, ordering F1-146 has imaginary modes down to 1.28i THz, which are left out of any sum that meets them. At q = (0, 0, 1/2) in the conventional cell's reciprocal axes, interpolation gives 1.28i THz, and a supercell that holds that wave vector gives 1.07i THz. So the structure may distort when cold, and values that hang on the lowest modes are unsure. In ordering F1-45 49% of the rms force at 600 K isn't harmonic, so its values at that temperature and above are rough. For Hg in ordering F1-45 42% of the rms force isn't harmonic at 300 K, so that element's motion is rough from there. In ordering F1-200 49% of the rms force at 600 K isn't harmonic, so its values at that temperature and above are rough. For Pb in ordering F1-200 44% of the rms force isn't harmonic at 300 K, so that element's motion is rough from there. In ordering F1-146 46% of the rms force at 600 K isn't harmonic, so its values at that temperature and above are rough. For Hg in ordering F1-146 60% of the rms force isn't harmonic at 300 K, so that element's motion is rough from there. No separate long-range electric term is added to the phonons, so the splitting of longitudinal from transverse optical modes is missing at Γ and rough near it. The Hg–O shell has no clear end, as the next distance after 2.411 Å is 2.523 Å. Neutrons are strongly absorbed by natural Hg, and that absorption is left out.

## Optical properties of Sr5Ti9Hg3PbO27 in polymorph F1

Values are weighted means over 2 orderings of this polymorph, ordering F1-45 (P1) (75%) and ordering F1-200 (P1) (12%), which together stand for 88% of its weight at 300 K. Each one's share includes the orderings that it stands for, which have no DFT of their own.

### Ordering F1-45 (P1)

#### Set-up

The cell has 45 atoms, and these vectors in Å, which fix the axes x, y and z and all fractional coordinates: a₁ = (5.4823, 0.0168, 0.0286); a₂ = (-2.7025, 9.1675, -0.0499); a₃ = (0.0337, -4.9976, 10.5066). The ground state is that of r²SCAN+rVV10 in VASP, at 600 eV on a 3×2×2 mesh, with 396 valence electrons.

```
       N       E                     dE             d eps       ncg     rms          rms(c)
DAV:   1    -0.722432367434E+03   -0.72243E+03   -0.11721E+01  6928   0.218E+01    0.218E+01
DAV:   2    -0.722235640766E+03    0.19673E+00   -0.12527E+00  7072   0.109E+01    0.128E+01
DAV:   3    -0.722251807901E+03   -0.16167E-01   -0.38445E-01  7168   0.558E+00    0.138E+00
DAV:   4    -0.722222971285E+03    0.28837E-01   -0.12724E-01  7384   0.308E+00    0.948E-01
DAV:   5    -0.722223056834E+03   -0.85549E-04   -0.27737E-02  7152   0.965E-01    0.821E-01
DAV:   6    -0.722223262313E+03   -0.20548E-03   -0.32923E-03  7248   0.362E-01    0.474E-01
DAV:   7    -0.722222918290E+03    0.34402E-03   -0.20909E-03  7016   0.291E-01    0.150E-01
DAV:   8    -0.722222885117E+03    0.33172E-04   -0.66801E-04  6952   0.180E-01    0.655E-02
DAV:   9    -0.722222897442E+03   -0.12325E-04   -0.15035E-04  5024   0.717E-02    0.432E-02
DAV:  10    -0.722222902380E+03   -0.49383E-05   -0.15377E-05  3072   0.492E-02
   1 F= -.72222290E+03 E0= -.72222290E+03  d E =-.519957E-21
```

Its density was then held while many empty bands were found on other meshes. ε₂ is the sum of the squared dipoles of all the vertical transitions at each energy, integrated by tetrahedra, and ε₁ follows from it by the Kramers–Kronig relation. This treats electrons and holes as independent, so it has no excitons, no local fields and no transitions that need a phonon. These are the optical run's main settings.

```
ENCUT = 600
NBANDS = 355
ISMEAR = -5
SIGMA = 0.03
METAGGA = R2SCAN
LUSE_VDW = True
BPARAM = 11.95
CPARAM = 0.0093
ICHARG = 11
LOPTICS = True
OMEGAMAX = 120
NEDOS = 12001
CSHIFT = 1e-06
```

#### Convergence

On the 3×2×2 mesh VASP's real part begins with the static tensor:

```
  frequency dependent      REAL DIELECTRIC FUNCTION (independent particle, no local field effects) density-density
     E(ev)        X           Y           Z          XY          YZ          ZX
    0.000000    6.130211    6.006154    6.378908   -0.106404   -0.028846   -0.130551
```

On the 4×3×2 mesh VASP's real part begins with the static tensor:

```
  frequency dependent      REAL DIELECTRIC FUNCTION (independent particle, no local field effects) density-density
     E(ev)        X           Y           Z          XY          YZ          ZX
    0.000000    6.096585    6.031104    6.398773   -0.107698   -0.029898   -0.129320
```

| Mesh | Distinct points | Bands | Complete to (eV) | Least direct gap (eV) | ε₁(0) along x | Along y | Along z | Mean |
| --- | --- | --- | --- | --- | --- | --- | --- | --- |
| 3×2×2 | 8 | 360 | 22.07 | 2.453 | 6.130 | 6.006 | 6.379 | 6.172 |
| 4×3×2 | 14 | 368 | 22.88 | 2.453 | 6.097 | 6.031 | 6.399 | 6.175 |

A run is complete up to its top band's lowest level, measured from the valence top. VASP rounds the number of bands up to suit its processors, so two meshes can have unlike numbers. The finer mesh is the one used from here on. As a check, the static limit was also summed directly from the dipoles at the mesh's points, as ε = 1 + (8π e²/V) Σ w r²/ΔE, where r² is the squared dipole as a mean over x, y and z, with e² = 14.400 eV Å, V = 527.54 Å³ and w each point's weight with its spins. That gives 6.188, against 6.175 from VASP. Up to 20 eV, where both runs are complete, this sum is 5.843 on the coarser mesh and 5.822 on the finer. The table shows how this sum and the oscillator strengths build up with the transitions' energy.

| Up to (eV) | ε₁(0) so far | Electrons' worth of strength |
| --- | --- | --- |
| 3 | 1.066 | 0.21 |
| 4 | 2.063 | 5.06 |
| 5 | 3.204 | 13.84 |
| 6 | 3.745 | 20.02 |
| 7 | 4.210 | 27.55 |
| 8 | 4.557 | 34.98 |
| 9 | 4.867 | 43.56 |
| 10 | 5.127 | 52.46 |
| 12 | 5.429 | 66.25 |
| 14 | 5.581 | 75.92 |
| 16 | 5.659 | 82.55 |
| 18 | 5.734 | 90.89 |
| 20 | 5.822 | 103.16 |
| 22 | 5.924 | 120.29 |
| 24 | 6.024 | 140.68 |
| 26 | 6.102 | 158.84 |
| 28 | 6.118 | 163.16 |
| 30 | 6.121 | 164.33 |
| all | 6.188 | 202.91 |

A complete set of bands would give about the cell's 396 electrons, so 193 are missing, all in transitions above 22.88 eV. One electron's strength at the energy ΔE adds (4π e² ħ²/mV)/ΔE² = 2.61 eV²/ΔE² to the static permittivity. So the permittivity here is too low, by at most 193 × 2.61/22.88² = 0.96, and by less as far as those transitions lie higher.

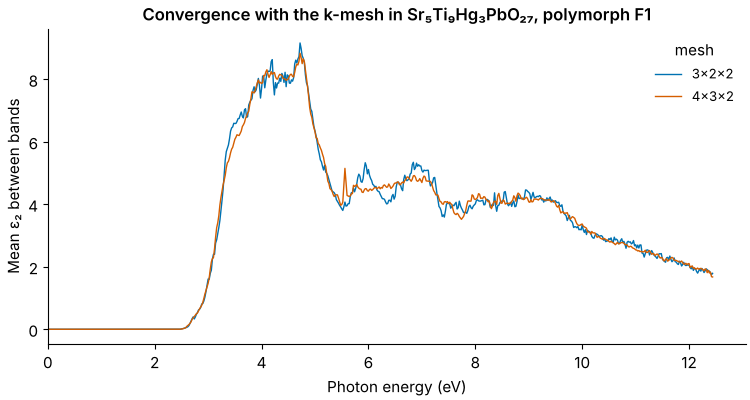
Ordering F1-45 (P1). The mean ε₂ of transitions between bands on each k-mesh, as calculated, with no shift and no further smoothing.

#### The gap

The band edges were sought on the finer mesh and in a further run at the held density, at Γ and at the band edges' own points. These are VASP's levels in eV round the gap, where the edges and the least direct gap lie.

```
 k-point     2 :       0.0000    0.0000    0.5000
  band No.  band energies     occupation
    197       5.0891      2.00000
    198       5.2542      2.00000
    199       7.7571      0.00000
    200       7.8429      0.00000
 k-point     1 :       0.0000    0.0000    0.0000
  band No.  band energies     occupation
    197       5.0483      2.00000
    198       5.0715      2.00000
    199       7.5241      0.00000
    200       7.7215      0.00000
```

So r²SCAN+rVV10 has the valence top at (0, 0, 0.5) and the conduction bottom at Γ, and its gap is 7.5241 − 5.2542 = 2.270 eV. The least direct gap is 2.453 eV, at Γ.

A semilocal functional tends to make gaps too narrow, so the levels were calculated again in the hybrid HSE06. A gap needs fewer k-points than a spectrum does. It was run at 500 eV on a 3×2×2 mesh, with the band edges' own points added at no weight where the mesh lacks them. r²SCAN was run first with the same settings and no rVV10, to give the starting orbitals and a gap to compare with.

```
 k-point     5 :       0.0000    0.0000    0.5000
  band No.  band energies     occupation
    197       5.1052      2.00000
    198       5.2698      2.00000
    199       7.7789      0.00000
    200       7.8633      0.00000
 k-point     1 :       0.0000    0.0000    0.0000
  band No.  band energies     occupation
    197       5.0646      2.00000
    198       5.0870      2.00000
    199       7.5497      0.00000
    200       7.7411      0.00000
```

Its gap is 7.5497 − 5.2698 = 2.280 eV, and its least direct gap among these few points 2.463 eV. The hybrid then took these settings and cycles.

```
ENCUT = 500
NBANDS = 232
GGA = PE
LHFCALC = True
HFSCREEN = 0.20787
PRECFOCK = Fast
```

```
       N       E                     dE             d eps       ncg     rms          rms(c)
DAV:   1    -0.457619642190E+03   -0.45762E+03   -0.98758E+00  6228   0.274E+01    0.738E+00
DAV:   2    -0.457520802822E+03    0.98839E-01   -0.81870E-01  7204   0.688E+00    0.874E+00
DAV:   3    -0.457395766775E+03    0.12504E+00   -0.25932E-01  6676   0.419E+00    0.873E+00
DAV:   4    -0.457379574855E+03    0.16192E-01   -0.89697E-02  6892   0.240E+00    0.754E+00
DAV:   5    -0.457372752829E+03    0.68220E-02   -0.24097E-02  5400   0.116E+00    0.592E+00
DAV:   6    -0.457369768531E+03    0.29843E-02   -0.10518E-02  5024   0.654E-01    0.456E+00
DAV:   7    -0.457368952176E+03    0.81636E-03   -0.28187E-03  3036   0.403E-01    0.344E+00
DAV:   8    -0.457368607441E+03    0.34473E-03   -0.17723E-03  2780   0.319E-01
   1 F= -.45736861E+03 E0= -.45736861E+03  d E =-.861637-148
```

These are its levels at every point that was run.

```
 k-point     1 :       0.0000    0.0000    0.0000
  band No.  band energies     occupation
    197       4.4039      2.00000
    198       4.4053      2.00000
    199       7.9366      0.00000
    200       8.1614      0.00000
 k-point     2 :       0.3333    0.0000    0.0000
  band No.  band energies     occupation
    197       4.3640      2.00000
    198       4.5888      2.00000
    199       8.2793      0.00000
    200       8.3742      0.00000
 k-point     3 :       0.0000    0.5000    0.0000
  band No.  band energies     occupation
    197       4.3571      2.00000
    198       4.4678      2.00000
    199       8.1597      0.00000
    200       8.2726      0.00000
 k-point     4 :       0.3333    0.5000    0.0000
  band No.  band energies     occupation
    197       4.3744      2.00000
    198       4.6089      2.00000
    199       8.2015      0.00000
    200       8.2744      0.00000
 k-point     5 :       0.0000    0.0000    0.5000
  band No.  band energies     occupation
    197       4.4323      2.00000
    198       4.6004      2.00000
    199       8.2040      0.00000
    200       8.2917      0.00000
 k-point     6 :       0.3333    0.0000    0.5000
  band No.  band energies     occupation
    197       4.4721      2.00000
    198       4.6202      2.00000
    199       8.3729      0.00000
    200       8.5230      0.00000
 k-point     7 :       0.0000    0.5000    0.5000
  band No.  band energies     occupation
    197       4.3698      2.00000
    198       4.4235      2.00000
    199       8.0973      0.00000
    200       8.2313      0.00000
 k-point     8 :       0.3333    0.5000    0.5000
  band No.  band energies     occupation
    197       4.4765      2.00000
    198       4.6321      2.00000
    199       8.3845      0.00000
    200       8.5929      0.00000
```

The valence top lies at (0.333, 0.5, 0.5) and the conduction bottom at Γ, so the gap is 7.9366 − 4.6321 = 3.304 eV. Among these points the least direct gap is 3.531 eV, at Γ. At the same settings the hybrid thus changes the gap by +1.025 eV. Those settings, with no rVV10, a lower cutoff and fewer points, take the gap from r²SCAN+rVV10's 2.270 to 2.280 eV, which no error bar here covers. Against the gap of the spectrum's own bands, HSE06's lies 3.3045 − 2.2699 = 1.0346 eV higher. Moving all their empty levels up by that puts their least direct gap at 2.453 + 1.035 = 3.49 eV.

For an error bar both were run again on a 2×2×1 mesh. First r²SCAN, then HSE06:

```
 k-point     5 :       0.0000    0.0000    0.5000
  band No.  band energies     occupation
    197       5.1144      2.00000
    198       5.2803      1.99996
    199       7.7707      0.00000
    200       7.8534      0.00000
 k-point     1 :       0.0000    0.0000    0.0000
  band No.  band energies     occupation
    197       5.0719      2.00000
    198       5.0975      2.00000
    199       7.5417      0.00000
    200       7.7292      0.00000
```

```
 k-point     2 :       0.5000    0.0000    0.0000
  band No.  band energies     occupation
    197       4.4664      2.00000
    198       4.6948      2.00000
    199       8.2383      0.00000
    200       8.5076      0.00000
 k-point     1 :       0.0000    0.0000    0.0000
  band No.  band energies     occupation
    197       4.4081      2.00000
    198       4.4153      2.00000
    199       7.9331      0.00000
    200       8.1526      0.00000
```

Here the gaps are 7.5417 − 5.2803 = 2.261 eV and 7.9331 − 4.6948 = 3.238 eV, so the hybrid's change is +0.977 eV. HSE06's gaps on the two meshes differ by |3.3045 − 3.2383| = 0.0662 eV.

Spin–orbit coupling was left out, since no p, d or f shell of arsenic or a heavier element makes up 5% of either band edge.

#### Which transitions are allowed

A transition's oscillator strength along an axis is f = ΔE |r|² / (ħ²/2m), with r the dipole between its two states, read from VASP's file WAVEDER. It is added up over degenerate levels, for one spin. ħ²/2m is 3.810 eV Å². Here and below, physical constants are CODATA's. V1 is the highest filled band and C1 the lowest empty one. Here a transition counts as allowed if f reaches 0.05 along some axis, as forbidden if it stays under 0.001, and as weak in between. These are the lowest at the points of the further run, among those from at most the 11 highest filled bands to at most the 7 lowest empty ones, with r²SCAN+rVV10's own energies.

At Γ:

| ΔE (eV) | From | To | r² along x, y, z (Å²) | f along x | f along y | f along z | Kind |
| --- | --- | --- | --- | --- | --- | --- | --- |
| 2.453 | V1 (O p 93%) | C1 (Ti d 58%, Hg s 17% and O p 13%) | 0.0112, 0.0008, 0.0021 | 0.0072 | 0.0005 | 0.0013 | weak |
| 2.476 | V2+3 (O p 93%) | C1 (Ti d 58%, Hg s 17% and O p 13%) | 0.0082, 0.0027, 0.0054 | 0.0053 | 0.0017 | 0.0035 | weak |
| 2.590 | V4 (O p 93%) | C1 (Ti d 58%, Hg s 17% and O p 13%) | 0.0023, 0.0029, 0.0472 | 0.0015 | 0.0020 | 0.0321 | weak |
| 2.632 | V5 (O p 93%) | C1 (Ti d 58%, Hg s 17% and O p 13%) | 0.0004, 0.0159, 0.0707 | 0.0003 | 0.0110 | 0.0489 | weak |
| 2.650 | V1 (O p 93%) | C2 (Ti d 88%) | 0.0031, 0.0016, 0.0000 | 0.0021 | 0.0011 | 0.0000 | weak |
| 2.663 | V6 (O p 89%) | C1 (Ti d 58%, Hg s 17% and O p 13%) | 0.0002, 0.0001, 0.0109 | 0.0002 | 0.0001 | 0.0076 | weak |
| 2.674 | V2+3 (O p 93%) | C2 (Ti d 88%) | 0.0207, 0.0160, 0.0053 | 0.0145 | 0.0113 | 0.0037 | weak |
| 2.705 | V1 (O p 93%) | C3 (Ti d 92%) | 0.0136, 0.0027, 0.0019 | 0.0096 | 0.0019 | 0.0014 | weak |
| 2.728 | V2+3 (O p 93%) | C3 (Ti d 92%) | 0.0127, 0.1066, 0.0230 | 0.0091 | 0.0763 | 0.0164 | allowed |
| 2.736 | V7 (O p 88%) | C1 (Ti d 58%, Hg s 17% and O p 13%) | 0.0627, 0.0395, 0.2507 | 0.0450 | 0.0284 | 0.1800 | allowed |
| 2.788 | V4 (O p 93%) | C2 (Ti d 88%) | 0.0000, 0.0029, 0.0083 | 0.0000 | 0.0022 | 0.0060 | weak |
| 2.804 | V8 (O p 87%) | C1 (Ti d 58%, Hg s 17% and O p 13%) | 0.0467, 0.0241, 0.4521 | 0.0343 | 0.0177 | 0.3328 | allowed |

At (0, 0, 0.5):

| ΔE (eV) | From | To | r² along x, y, z (Å²) | f along x | f along y | f along z | Kind |
| --- | --- | --- | --- | --- | --- | --- | --- |
| 2.503 | V1 (O p 96%) | C1 (Ti d 70%, Hg s 14% and O p 10%) | 0.0001, 0.0033, 0.0002 | 0.0001 | 0.0021 | 0.0001 | weak |
| 2.589 | V1 (O p 96%) | C2 (Ti d 78%) | 0.0007, 0.0074, 0.0082 | 0.0005 | 0.0050 | 0.0056 | weak |
| 2.635 | V1 (O p 96%) | C3 (Ti d 83%) | 0.0008, 0.0001, 0.0024 | 0.0005 | 0.0001 | 0.0017 | weak |
| 2.668 | V2 (O p 95%) | C1 (Ti d 70%, Hg s 14% and O p 10%) | 0.0046, 0.0001, 0.0033 | 0.0032 | 0.0000 | 0.0023 | weak |
| 2.716 | V1 (O p 96%) | C4 (Ti d 36%, Hg s 28% and O p 26%) | 0.0009, 0.0022, 0.0118 | 0.0006 | 0.0016 | 0.0084 | weak |
| 2.754 | V2 (O p 95%) | C2 (Ti d 78%) | 0.0026, 0.0356, 0.0009 | 0.0019 | 0.0257 | 0.0007 | weak |
| 2.783 | V3 (O p 89%) | C1 (Ti d 70%, Hg s 14% and O p 10%) | 0.0019, 0.0001, 0.0015 | 0.0014 | 0.0000 | 0.0011 | weak |
| 2.800 | V2 (O p 95%) | C3 (Ti d 83%) | 0.0119, 0.0012, 0.0000 | 0.0088 | 0.0009 | 0.0000 | weak |
| 2.802 | V4 (O p 96%) | C1 (Ti d 70%, Hg s 14% and O p 10%) | 0.0085, 0.0131, 0.0001 | 0.0063 | 0.0097 | 0.0001 | weak |
| 2.869 | V3 (O p 89%) | C2 (Ti d 78%) | 0.0009, 0.0002, 0.0000 | 0.0006 | 0.0002 | 0.0000 | forbidden |
| 2.881 | V2 (O p 95%) | C4 (Ti d 36%, Hg s 28% and O p 26%) | 0.0046, 0.0040, 0.0116 | 0.0035 | 0.0030 | 0.0088 | weak |
| 2.888 | V4 (O p 96%) | C2 (Ti d 78%) | 0.0145, 0.0162, 0.0155 | 0.0110 | 0.0123 | 0.0118 | weak |

The lowest transition, at Γ, goes from O p 93% to Ti d 58%, Hg s 17% and O p 13%. It is weak, with f = 0.007 along x. The lowest allowed one at the points listed lies 0.275 eV higher, at Γ.

#### The spectrum

These are rows of VASP's imaginary part, every 0.1 eV and then every 0.5, on the 4×3×2 mesh, from just under the gap, before any shift.

```
  frequency dependent IMAGINARY DIELECTRIC FUNCTION (independent particle, no local field effects) density-density
     E(ev)      X         Y         Z        XY        YZ        ZX
    2.200000    0.000000    0.000000    0.000000    0.000000    0.000000    0.000000
    2.300000    0.000000    0.000000    0.000000    0.000000    0.000000    0.000000
    2.400000    0.000000    0.000000    0.000000    0.000000    0.000000    0.000000
    2.500000    0.010057    0.004805    0.006009   -0.000011   -0.000685   -0.003210
    2.600000    0.123407    0.063953    0.100346    0.000274    0.014024    0.001036
    2.700000    0.382095    0.170175    0.412437    0.036006    0.033729    0.069114
    2.800000    0.553597    0.385140    0.601892   -0.079638    0.071948    0.021272
    2.900000    0.808399    0.693489    1.075874   -0.047332    0.142488    0.012698
    3.000000    1.392873    1.283728    1.706069   -0.140033    0.038832   -0.060017
    3.100000    2.155698    2.009958    2.623187   -0.286905    0.015763   -0.241245
    3.200000    3.620875    3.080715    4.173240   -0.687516    0.165184   -0.459489
    3.300000    4.891129    4.279204    5.130483   -0.691609    0.160114   -0.398048
    3.400000    5.602908    5.116809    5.747242   -0.684541    0.067579   -0.111742
    3.500000    5.979881    5.753312    6.542709   -0.509935   -0.045140   -0.000866
    3.600000    5.981538    6.088097    6.737118   -0.381339   -0.253166   -0.106103
    3.700000    6.231792    6.463264    7.586118   -0.420200   -0.322744   -0.427673
    3.800000    6.864395    6.818164    8.364614   -0.541412   -0.515030   -0.260138
    3.900000    7.264470    7.018538    8.974961   -0.602020   -0.238131    0.103005
    4.000000    7.476734    7.246274    8.856798   -0.568272   -0.354597    0.177199
    4.100000    8.241231    7.997587    8.636973   -0.356294   -0.257104   -0.170524
    4.200000    7.964557    7.997535    8.446976   -0.132051    0.103779   -0.309566
    4.300000    7.956527    7.830725    8.196387   -0.149813    0.051601   -0.519238
    4.400000    7.498608    7.961194    8.645853   -0.189123    0.087793   -0.534115
    4.500000    7.487199    7.998207    8.535998    0.086116   -0.075901   -0.609042
    4.600000    7.428581    8.110298    8.650667    0.124294   -0.434481   -0.398467
    4.700000    8.177944    8.594732    8.917167   -0.162033   -0.407234   -0.517154
    4.800000    8.281485    8.573597    8.859344   -0.324355   -0.039659   -0.687704
    4.900000    6.806960    7.064453    7.396129    0.134530   -0.063992   -0.250271
    5.000000    6.364350    5.958395    6.661435    0.115527    0.112017   -0.229309
    5.100000    6.211466    5.054179    6.082185    0.163631    0.070944   -0.014455
    5.200000    5.585982    4.545746    5.518092    0.290858    0.135396   -0.381481
    5.300000    4.824062    3.929355    4.666716    0.050253   -0.013706   -0.395766
    5.400000    4.702357    3.808203    4.368915    0.024931    0.211528   -0.249561
    5.500000    4.406505    3.496887    3.940860   -0.087586    0.093885   -0.307754
    5.600000    4.590909    3.762560    4.426738   -0.402373    0.136820   -0.359608
    5.700000    4.200879    3.922626    4.775296   -0.169323   -0.032007   -0.220731
    5.800000    4.294998    4.377572    4.975848   -0.000873    0.010230   -0.085351
    5.900000    4.271165    4.382837    4.457382    0.170870    0.101102   -0.158558
    6.000000    4.351848    4.313862    4.565168   -0.036798    0.200942   -0.313050
    6.100000    4.407816    4.404874    4.727430   -0.021685    0.242826   -0.512051
    6.200000    4.667009    4.495615    4.586756   -0.082198    0.107124   -0.609489
    6.300000    4.789111    4.300366    4.628870   -0.155059    0.091002   -0.613173
    6.400000    4.675644    4.245857    4.842061    0.108170    0.258238   -0.583253
    6.500000    4.383871    4.656701    5.044898    0.297359    0.040441   -0.244555
    6.600000    4.205488    4.757299    4.944425    0.170210   -0.157630    0.029578
    6.700000    4.435565    5.053468    4.824623    0.032073    0.090989   -0.121493
    6.800000    4.321501    4.768184    5.088994   -0.002909   -0.388445   -0.086488
    6.900000    4.101589    4.802868    5.315425   -0.145942   -0.319349   -0.000216
    7.000000    4.002785    4.521316    5.521025   -0.130742   -0.466361   -0.057463
    7.100000    4.199936    4.363767    5.603484   -0.009274   -0.512127    0.061841
    7.200000    4.190532    4.320553    5.043325    0.030124   -0.227098   -0.017459
    7.300000    3.947787    4.326978    4.572364    0.073450   -0.020087   -0.051524
    7.400000    3.872872    4.069714    4.063481   -0.250070   -0.051490   -0.021661
    7.500000    4.114690    3.906470    3.926132   -0.448582   -0.006722   -0.140158
    7.600000    3.720966    3.738039    3.700195   -0.098024    0.023672    0.091447
    7.700000    3.579653    3.650321    3.509045   -0.070590    0.195514    0.103803
    7.800000    3.629964    3.854729    3.603011   -0.137966    0.103536    0.020700
    7.900000    3.761695    4.314087    4.208171    0.203052   -0.018485    0.028252
    8.000000    4.182432    4.039163    4.267308    0.190977   -0.119085   -0.233315
    8.100000    4.355935    3.989614    4.154392    0.139163    0.162591   -0.098913
    8.200000    4.217649    4.270103    3.978587    0.014869    0.178575   -0.165885
    8.300000    3.724511    3.965597    3.837630   -0.025798    0.123927   -0.126187
    8.400000    4.067850    3.894486    3.955277   -0.185969    0.029159   -0.169196
    8.500000    4.006238    3.911694    4.095608   -0.096972   -0.167401   -0.027576
    8.600000    4.015345    4.104684    4.016818   -0.084666   -0.093606    0.010623
    8.700000    4.003387    4.181137    4.164559   -0.090515   -0.148730    0.104782
    8.800000    3.957558    4.666209    4.460404    0.011470   -0.456239    0.134920
    8.900000    3.723531    4.380456    4.329586    0.074837   -0.531836    0.093186
    9.000000    3.371463    4.402704    4.427226    0.008506   -0.733210    0.019999
    9.100000    3.628354    4.546705    4.368422    0.152247   -0.681573    0.114288
    9.200000    3.951862    4.447888    4.145966   -0.000701   -0.317596   -0.048021
    9.300000    3.977397    4.330586    4.077150    0.032241   -0.112784    0.044785
    9.400000    3.989306    4.437194    3.850178    0.037304   -0.058140    0.085800
    9.500000    4.064350    4.329823    3.677308    0.137586    0.091244    0.087463
    9.600000    3.738020    3.931485    3.476616    0.015154    0.009361    0.080464
    9.700000    3.896194    3.862227    3.370417   -0.085822    0.017156    0.218286
    9.800000    3.790290    3.594496    3.333911   -0.047882    0.070458    0.143470
    9.900000    3.590390    3.388600    3.142090    0.013797    0.141457    0.037319
   10.000000    3.569913    3.481421    3.097653   -0.059969    0.149923    0.061280
   10.100000    3.374426    3.076544    2.851055    0.010892    0.166624    0.136927
   10.200000    3.236880    3.118082    2.856411    0.025934    0.168825    0.100688
   10.300000    3.118305    3.023408    2.769575    0.069536    0.149227    0.110698
   10.400000    3.024348    3.044006    2.715961    0.011399    0.110885    0.085960
   10.500000    2.886012    2.932140    2.607887    0.020552    0.087758   -0.026045
   10.600000    2.830241    2.784896    2.638305    0.095844    0.096236    0.055630
   10.700000    2.701149    2.774110    2.736954    0.072371    0.070219    0.148910
   10.800000    2.681051    2.809885    2.631266    0.012347    0.058922    0.165046
   10.900000    2.620267    2.735148    2.627176    0.009299    0.100778    0.061113
   11.000000    2.557098    2.591708    2.467687   -0.065498    0.039799    0.101210
   11.100000    2.466562    2.582763    2.426987    0.008376   -0.026317    0.068755
   11.200000    2.461314    2.462588    2.387065    0.020233    0.034010    0.110593
   11.300000    2.388089    2.406390    2.375192    0.001447   -0.036754    0.113604
   11.400000    2.464342    2.374524    2.387690    0.094136   -0.038963    0.252172
   11.500000    2.400661    2.309845    2.211373    0.039633    0.099749    0.141010
   11.600000    2.235618    2.173803    2.088604    0.063136    0.045969    0.139859
   11.700000    2.324561    2.176867    2.349026    0.044511    0.088005    0.075978
   11.800000    2.220373    1.977601    2.298874   -0.005583    0.056616    0.050788
   11.900000    2.119687    2.026529    2.090778    0.014095    0.022107    0.094997
   12.000000    2.184528    1.976944    2.187530    0.142965    0.006501    0.132158
   12.100000    1.949285    1.936338    2.040274    0.085245    0.049770    0.088541
   12.200000    1.963572    1.886109    1.993524    0.028928    0.145056    0.100621
   12.300000    2.054074    1.825204    1.924969    0.026836    0.105840    0.094606
   12.400000    1.912749    1.799896    1.851071    0.068860    0.068082    0.093293
   12.500000    2.106241    1.624430    1.649676    0.068154    0.062306    0.007340
   13.000000    1.575713    1.434343    1.528715    0.039656    0.141220    0.003159
   13.500000    1.273696    1.352272    1.380804    0.083235    0.017357    0.002393
   14.000000    1.016377    1.065611    1.069575   -0.000458   -0.004579    0.006200
   14.500000    0.897573    0.919359    0.940090   -0.018834   -0.004144    0.000751
   15.000000    0.873120    0.919741    0.834063   -0.026539    0.007234   -0.029379
   15.500000    0.920806    0.980416    0.780648    0.040197    0.016870    0.054223
   16.000000    0.937933    1.072242    0.793103    0.005430    0.024135    0.066778
   16.500000    0.925052    1.058253    0.812280   -0.021931    0.056046    0.033652
   17.000000    0.976264    1.041941    0.952357    0.008892   -0.050567    0.009850
   17.500000    1.013480    1.057727    0.985677   -0.013107   -0.031878   -0.040508
   18.000000    1.079582    1.070324    1.157077    0.003444   -0.067674   -0.006219
   18.500000    1.236060    1.215221    1.300372   -0.010480    0.002416   -0.092752
   19.000000    1.327817    1.299086    1.391416   -0.015082   -0.028858   -0.032988
   19.500000    1.427851    1.377912    1.351224   -0.023073   -0.034590   -0.051005
   20.000000    1.536364    1.613207    1.515548   -0.000964   -0.028345    0.030529
   20.500000    1.523759    1.532462    1.557634    0.019675    0.016157    0.041490
   21.000000    1.850226    1.717677    1.569198    0.016408   -0.002127    0.037952
   21.500000    1.774737    1.780275    1.749580    0.007225    0.016317    0.053585
   22.000000    1.668952    1.640226    1.492825    0.034385   -0.008982    0.030296
   22.500000    1.619307    1.644269    1.562489    0.026147   -0.018459   -0.046046
```

Every transition under 30 eV was moved up by the 1.035 eV that brings the gap to HSE06's, with its dipole kept, and ε₁ was found again. That takes the mean static permittivity from 6.18 to 5.41, with principal values from 5.21 to 5.62.

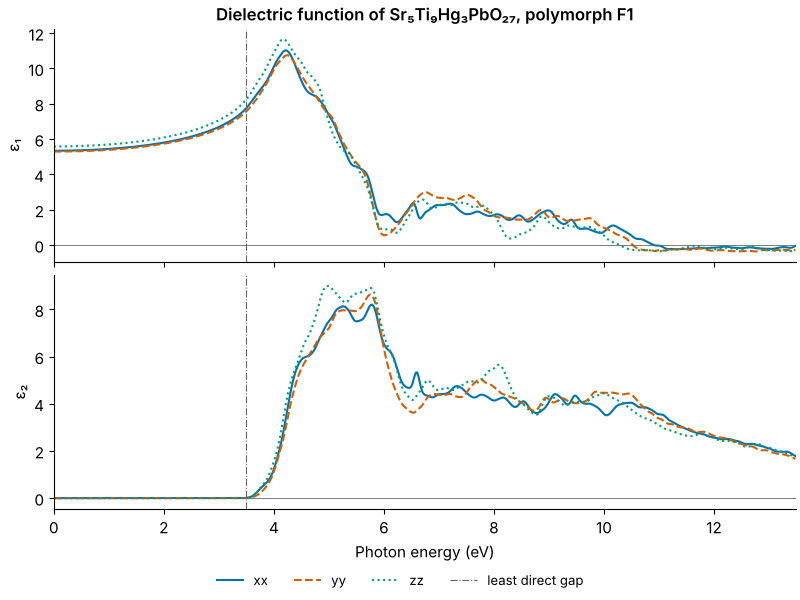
Ordering F1-45 (P1). The real (top) and imaginary (bottom) diagonal parts of the dielectric tensor from independent transitions in r²SCAN+rVV10, moved up by 1.03 eV to HSE06's gap, smoothed by 0.05 eV.

The table gives the tensor that results, in the axes above, each value as a mean over 0.02 eV. The complex index is n + ik = √ε, the absorption coefficient is α = 4πk/λ, and the reflectance face on is |(√ε − 1)/(√ε + 1)|². In the table n, k and α are those of the mean of the tensor's diagonal, and R is the mean over its three principal polarisations.

| Energy (eV) | ε₁ xx | ε₁ yy | ε₁ zz | ε₁ xy | ε₁ xz | ε₁ yz | ε₂ xx | ε₂ yy | ε₂ zz | ε₂ xy | ε₂ xz | ε₂ yz | n | k | α (1/µm) | R (%) |
| --- | --- | --- | --- | --- | --- | --- | --- | --- | --- | --- | --- | --- | --- | --- | --- | --- |
| 0.0 | 5.34 | 5.29 | 5.58 | -0.08 | -0.10 | -0.02 | 0.00 | 0.00 | 0.00 | 0.00 | 0.00 | 0.00 | 2.325 | 0.000 | 0.00 | 15.9 |
| 0.5 | 5.37 | 5.32 | 5.61 | -0.08 | -0.10 | -0.02 | 0.00 | 0.00 | 0.00 | 0.00 | 0.00 | 0.00 | 2.331 | 0.000 | 0.00 | 16.0 |
| 1.0 | 5.44 | 5.39 | 5.69 | -0.09 | -0.11 | -0.03 | 0.00 | 0.00 | 0.00 | 0.00 | 0.00 | 0.00 | 2.348 | 0.000 | 0.00 | 16.2 |
| 1.5 | 5.58 | 5.53 | 5.85 | -0.09 | -0.11 | -0.03 | 0.00 | 0.00 | 0.00 | 0.00 | 0.00 | 0.00 | 2.378 | 0.000 | 0.00 | 16.6 |
| 2.0 | 5.80 | 5.74 | 6.09 | -0.10 | -0.12 | -0.03 | 0.00 | 0.00 | 0.00 | 0.00 | 0.00 | 0.00 | 2.424 | 0.000 | 0.00 | 17.3 |
| 2.5 | 6.14 | 6.07 | 6.46 | -0.12 | -0.13 | -0.03 | 0.00 | 0.00 | 0.00 | 0.00 | 0.00 | 0.00 | 2.495 | 0.000 | 0.00 | 18.3 |
| 2.6 | 6.23 | 6.15 | 6.56 | -0.12 | -0.14 | -0.03 | 0.00 | 0.00 | 0.00 | 0.00 | 0.00 | 0.00 | 2.512 | 0.000 | 0.00 | 18.5 |
| 2.7 | 6.33 | 6.24 | 6.67 | -0.13 | -0.14 | -0.03 | 0.00 | 0.00 | 0.00 | 0.00 | 0.00 | 0.00 | 2.532 | 0.000 | 0.00 | 18.8 |
| 2.8 | 6.43 | 6.35 | 6.78 | -0.14 | -0.15 | -0.03 | 0.00 | 0.00 | 0.00 | 0.00 | 0.00 | 0.00 | 2.554 | 0.000 | 0.00 | 19.1 |
| 2.9 | 6.55 | 6.46 | 6.92 | -0.14 | -0.15 | -0.03 | 0.00 | 0.00 | 0.00 | 0.00 | 0.00 | 0.00 | 2.577 | 0.000 | 0.00 | 19.4 |
| 3.0 | 6.69 | 6.59 | 7.06 | -0.15 | -0.15 | -0.03 | 0.00 | 0.00 | 0.00 | 0.00 | 0.00 | 0.00 | 2.604 | 0.000 | 0.00 | 19.8 |
| 3.1 | 6.84 | 6.73 | 7.23 | -0.16 | -0.16 | -0.03 | 0.00 | 0.00 | 0.00 | 0.00 | 0.00 | 0.00 | 2.633 | 0.000 | 0.00 | 20.2 |
| 3.2 | 7.01 | 6.89 | 7.42 | -0.17 | -0.17 | -0.03 | 0.00 | 0.00 | 0.00 | 0.00 | 0.00 | 0.00 | 2.666 | 0.000 | 0.00 | 20.6 |
| 3.3 | 7.21 | 7.08 | 7.64 | -0.18 | -0.17 | -0.03 | 0.00 | 0.00 | 0.00 | 0.00 | 0.00 | 0.00 | 2.704 | 0.000 | 0.00 | 21.1 |
| 3.4 | 7.45 | 7.30 | 7.91 | -0.20 | -0.18 | -0.03 | 0.00 | 0.00 | 0.00 | 0.00 | 0.00 | 0.00 | 2.748 | 0.000 | 0.00 | 21.7 |
| 3.5 | 7.75 | 7.57 | 8.24 | -0.22 | -0.19 | -0.02 | 0.00 | 0.00 | 0.00 | 0.00 | 0.00 | 0.00 | 2.802 | 0.000 | 0.01 | 22.4 |
| 3.6 | 8.15 | 7.91 | 8.69 | -0.23 | -0.19 | 0.00 | 0.05 | 0.03 | 0.04 | 0.00 | -0.01 | 0.00 | 2.872 | 0.006 | 0.24 | 23.4 |
| 3.7 | 8.60 | 8.32 | 9.24 | -0.27 | -0.18 | 0.00 | 0.25 | 0.12 | 0.23 | 0.03 | 0.01 | 0.03 | 2.953 | 0.034 | 1.28 | 24.4 |
| 3.8 | 8.95 | 8.82 | 9.64 | -0.40 | -0.30 | 0.02 | 0.52 | 0.31 | 0.57 | -0.03 | 0.06 | 0.06 | 3.024 | 0.077 | 2.95 | 25.3 |
| 3.9 | 9.43 | 9.30 | 10.29 | -0.34 | -0.31 | -0.04 | 0.71 | 0.61 | 0.86 | -0.09 | -0.01 | 0.14 | 3.112 | 0.117 | 4.62 | 26.4 |
| 4.0 | 10.11 | 9.94 | 10.84 | -0.49 | -0.40 | -0.14 | 1.17 | 1.07 | 1.56 | -0.09 | -0.02 | 0.08 | 3.215 | 0.197 | 7.98 | 27.7 |
| 4.1 | 10.61 | 10.34 | 11.48 | -0.55 | -0.46 | -0.07 | 2.12 | 1.99 | 2.43 | -0.25 | -0.18 | 0.00 | 3.304 | 0.330 | 13.71 | 29.0 |
| 4.2 | 11.15 | 10.71 | 11.63 | -0.64 | -0.44 | -0.02 | 3.20 | 2.81 | 3.87 | -0.54 | -0.35 | 0.14 | 3.377 | 0.488 | 20.75 | 30.3 |
| 4.3 | 10.84 | 10.66 | 11.19 | -0.29 | -0.16 | -0.19 | 4.47 | 4.04 | 4.94 | -0.68 | -0.38 | 0.25 | 3.368 | 0.665 | 29.00 | 31.0 |
| 4.4 | 10.02 | 10.20 | 10.70 | -0.09 | 0.02 | -0.32 | 5.48 | 4.92 | 5.61 | -0.69 | -0.17 | 0.11 | 3.310 | 0.806 | 35.96 | 31.2 |
| 4.5 | 9.26 | 9.63 | 10.41 | 0.07 | -0.07 | -0.43 | 5.91 | 5.50 | 6.17 | -0.53 | -0.03 | 0.03 | 3.252 | 0.901 | 41.07 | 31.1 |
| 4.6 | 8.65 | 9.12 | 9.67 | 0.11 | -0.31 | -0.43 | 5.98 | 5.88 | 6.76 | -0.45 | -0.04 | -0.18 | 3.178 | 0.976 | 45.52 | 30.9 |
| 4.7 | 8.48 | 8.71 | 9.53 | -0.02 | -0.32 | -0.32 | 6.14 | 6.27 | 7.27 | -0.33 | -0.34 | -0.39 | 3.160 | 1.038 | 49.46 | 31.2 |
| 4.8 | 8.41 | 8.32 | 9.17 | -0.03 | 0.07 | -0.16 | 6.56 | 6.70 | 7.85 | -0.54 | -0.36 | -0.60 | 3.144 | 1.119 | 54.45 | 31.7 |
| 4.9 | 7.93 | 7.71 | 8.07 | 0.13 | 0.06 | 0.14 | 6.98 | 6.86 | 8.91 | -0.58 | 0.04 | -0.31 | 3.070 | 1.235 | 61.32 | 32.1 |
| 5.0 | 7.26 | 7.35 | 6.88 | 0.33 | -0.20 | -0.07 | 7.52 | 7.06 | 9.07 | -0.54 | 0.24 | -0.24 | 2.984 | 1.321 | 66.92 | 32.3 |
| 5.1 | 6.94 | 7.04 | 6.06 | 0.46 | -0.63 | 0.22 | 7.86 | 7.81 | 8.76 | -0.38 | 0.01 | -0.43 | 2.934 | 1.388 | 71.77 | 32.7 |
| 5.2 | 6.11 | 6.25 | 5.63 | 0.46 | -0.56 | 0.35 | 8.06 | 7.90 | 8.54 | -0.16 | -0.22 | 0.01 | 2.840 | 1.438 | 75.80 | 32.5 |
| 5.3 | 5.17 | 5.48 | 5.27 | 0.23 | -0.49 | 0.03 | 8.13 | 7.94 | 8.13 | -0.08 | -0.48 | 0.10 | 2.735 | 1.475 | 79.22 | 32.1 |
| 5.4 | 4.45 | 5.11 | 5.14 | 0.32 | -0.36 | 0.08 | 7.84 | 8.00 | 8.56 | -0.23 | -0.54 | -0.07 | 2.683 | 1.516 | 82.99 | 32.3 |
| 5.5 | 4.51 | 4.70 | 4.36 | 0.41 | -0.23 | -0.21 | 7.44 | 7.84 | 8.63 | -0.03 | -0.62 | 0.04 | 2.616 | 1.523 | 84.91 | 32.0 |
| 5.6 | 4.17 | 4.29 | 3.85 | 0.20 | 0.01 | -0.18 | 7.51 | 8.12 | 8.80 | 0.10 | -0.48 | -0.41 | 2.571 | 1.583 | 89.86 | 32.5 |
| 5.7 | 4.06 | 3.57 | 3.30 | -0.01 | -0.16 | 0.16 | 7.99 | 8.60 | 8.84 | -0.09 | -0.54 | -0.44 | 2.537 | 1.671 | 96.53 | 33.7 |
| 5.8 | 2.90 | 2.25 | 2.27 | 0.24 | 0.02 | 0.34 | 8.20 | 8.51 | 8.91 | -0.28 | -0.69 | -0.03 | 2.384 | 1.791 | 105.31 | 34.9 |
| 5.9 | 1.59 | 0.81 | 0.92 | 0.45 | 0.37 | 0.27 | 7.39 | 7.79 | 7.90 | 0.03 | -0.43 | -0.07 | 2.107 | 1.825 | 109.14 | 35.1 |
| 6.0 | 1.75 | 0.52 | 0.87 | 0.22 | 0.14 | 0.27 | 6.47 | 6.29 | 6.86 | 0.15 | -0.22 | 0.08 | 1.958 | 1.670 | 101.55 | 32.3 |
| 6.1 | 1.77 | 0.63 | 0.91 | 0.16 | 0.07 | 0.14 | 6.25 | 5.35 | 6.20 | 0.23 | -0.06 | 0.09 | 1.889 | 1.570 | 97.06 | 30.3 |
| 6.2 | 1.25 | 0.97 | 0.69 | 0.09 | -0.13 | 0.16 | 5.87 | 4.57 | 5.89 | 0.20 | -0.36 | 0.12 | 1.803 | 1.510 | 94.87 | 28.8 |
| 6.3 | 1.38 | 1.29 | 0.87 | -0.14 | -0.03 | 0.03 | 5.02 | 4.03 | 4.82 | 0.10 | -0.35 | 0.06 | 1.725 | 1.339 | 85.52 | 25.1 |
| 6.4 | 1.92 | 1.83 | 1.43 | -0.06 | 0.01 | 0.17 | 4.64 | 3.77 | 4.36 | 0.00 | -0.29 | 0.12 | 1.778 | 1.198 | 77.69 | 22.2 |
| 6.5 | 2.16 | 2.13 | 1.76 | -0.16 | -0.02 | 0.01 | 4.51 | 3.59 | 4.05 | -0.03 | -0.35 | 0.11 | 1.809 | 1.119 | 73.74 | 20.8 |
| 6.6 | 1.62 | 2.72 | 2.47 | -0.13 | 0.17 | 0.01 | 6.87 | 3.72 | 4.52 | -0.47 | -0.84 | 0.20 | 1.974 | 1.275 | 85.32 | 24.2 |
| 6.7 | 1.69 | 2.93 | 2.66 | 0.29 | 0.22 | -0.11 | 4.37 | 3.89 | 4.61 | -0.27 | -0.25 | 0.07 | 1.918 | 1.118 | 75.89 | 21.7 |
| 6.8 | 1.98 | 2.98 | 2.28 | 0.29 | 0.19 | 0.06 | 4.35 | 4.33 | 5.12 | -0.07 | -0.14 | -0.10 | 1.951 | 1.180 | 81.31 | 22.9 |
| 6.9 | 2.19 | 2.76 | 1.95 | 0.17 | -0.02 | 0.06 | 4.20 | 4.45 | 4.72 | 0.15 | -0.12 | 0.10 | 1.912 | 1.165 | 81.50 | 22.3 |
| 7.0 | 2.20 | 2.64 | 2.25 | -0.01 | -0.11 | 0.09 | 4.46 | 4.40 | 4.57 | 0.00 | -0.31 | 0.12 | 1.927 | 1.162 | 82.44 | 22.3 |
| 7.1 | 2.26 | 2.68 | 2.32 | 0.12 | -0.09 | -0.09 | 4.40 | 4.31 | 4.64 | -0.01 | -0.45 | 0.28 | 1.935 | 1.150 | 82.75 | 22.1 |
| 7.2 | 2.37 | 2.63 | 2.20 | 0.06 | 0.05 | -0.18 | 4.46 | 4.45 | 4.60 | -0.04 | -0.57 | 0.13 | 1.937 | 1.163 | 84.85 | 22.3 |
| 7.3 | 2.22 | 2.59 | 2.43 | 0.09 | 0.21 | -0.11 | 4.77 | 4.30 | 4.55 | -0.10 | -0.61 | 0.02 | 1.943 | 1.168 | 86.41 | 22.5 |
| 7.4 | 1.93 | 2.69 | 2.44 | 0.32 | 0.38 | -0.13 | 4.66 | 4.27 | 4.81 | 0.00 | -0.54 | 0.16 | 1.937 | 1.183 | 88.71 | 22.8 |
| 7.5 | 1.71 | 2.92 | 2.46 | 0.18 | 0.59 | -0.38 | 4.44 | 4.44 | 4.93 | 0.27 | -0.31 | 0.14 | 1.941 | 1.185 | 90.06 | 23.1 |
| 7.6 | 1.74 | 2.70 | 2.11 | -0.12 | 0.52 | -0.30 | 4.28 | 4.84 | 4.95 | 0.31 | -0.05 | -0.17 | 1.918 | 1.222 | 94.16 | 23.5 |
| 7.7 | 1.99 | 2.52 | 2.12 | -0.15 | 0.32 | -0.20 | 4.30 | 4.99 | 4.82 | 0.07 | -0.13 | 0.02 | 1.924 | 1.222 | 95.36 | 23.4 |
| 7.8 | 1.75 | 1.93 | 2.21 | -0.14 | 0.31 | -0.45 | 4.42 | 5.00 | 5.03 | -0.03 | -0.06 | -0.27 | 1.893 | 1.272 | 100.58 | 24.3 |
| 7.9 | 1.61 | 1.88 | 1.94 | -0.19 | 0.32 | -0.13 | 4.34 | 4.84 | 5.53 | -0.08 | 0.00 | -0.42 | 1.876 | 1.307 | 104.67 | 24.8 |
| 8.0 | 1.69 | 1.61 | 1.79 | 0.03 | 0.26 | -0.20 | 4.14 | 4.75 | 5.52 | -0.22 | -0.10 | -0.35 | 1.842 | 1.304 | 105.72 | 24.5 |
| 8.1 | 1.69 | 1.49 | 1.15 | 0.07 | 0.32 | 0.08 | 4.25 | 4.51 | 5.76 | -0.01 | 0.00 | -0.52 | 1.802 | 1.343 | 110.25 | 25.2 |
| 8.2 | 1.52 | 1.60 | 0.50 | -0.01 | 0.14 | 0.32 | 4.36 | 4.40 | 5.39 | 0.03 | 0.04 | -0.33 | 1.743 | 1.353 | 112.42 | 25.5 |
| 8.3 | 1.43 | 1.54 | 0.37 | -0.10 | 0.18 | 0.34 | 3.98 | 4.27 | 4.66 | 0.06 | -0.08 | -0.12 | 1.667 | 1.290 | 108.50 | 24.3 |
| 8.4 | 1.65 | 1.42 | 0.42 | -0.28 | 0.19 | 0.19 | 3.79 | 4.22 | 4.17 | -0.15 | -0.05 | 0.00 | 1.642 | 1.236 | 105.26 | 23.2 |
| 8.5 | 1.69 | 1.42 | 0.66 | -0.02 | 0.20 | 0.18 | 4.11 | 4.04 | 4.06 | -0.48 | -0.14 | -0.05 | 1.661 | 1.225 | 105.55 | 22.8 |
| 8.6 | 1.21 | 1.37 | 0.71 | 0.42 | 0.38 | 0.14 | 4.06 | 3.98 | 3.83 | -0.37 | -0.02 | 0.08 | 1.613 | 1.226 | 106.85 | 22.8 |
| 8.7 | 1.43 | 1.63 | 0.96 | 0.19 | 0.18 | 0.13 | 3.71 | 3.73 | 3.66 | -0.01 | 0.16 | 0.17 | 1.624 | 1.140 | 100.49 | 20.8 |
| 8.8 | 1.71 | 1.95 | 1.44 | 0.16 | 0.08 | -0.06 | 3.59 | 3.70 | 3.43 | -0.15 | 0.03 | 0.15 | 1.682 | 1.063 | 94.80 | 19.2 |
| 8.9 | 1.85 | 1.95 | 1.65 | 0.38 | 0.05 | -0.11 | 3.81 | 4.31 | 4.18 | -0.06 | 0.03 | -0.08 | 1.776 | 1.155 | 104.21 | 21.5 |
| 9.0 | 1.98 | 1.45 | 1.18 | 0.14 | 0.03 | 0.01 | 4.10 | 4.22 | 4.40 | 0.25 | -0.15 | -0.15 | 1.739 | 1.220 | 111.30 | 22.7 |
| 9.1 | 1.67 | 1.64 | 1.05 | 0.05 | 0.18 | 0.15 | 4.64 | 4.06 | 4.30 | 0.17 | -0.08 | 0.14 | 1.735 | 1.248 | 115.15 | 23.3 |
| 9.2 | 1.32 | 1.64 | 0.90 | -0.04 | 0.19 | -0.04 | 4.38 | 4.23 | 4.11 | 0.09 | -0.13 | 0.19 | 1.691 | 1.254 | 116.95 | 23.3 |
| 9.3 | 1.11 | 1.29 | 1.01 | -0.09 | 0.22 | -0.14 | 4.12 | 4.22 | 3.87 | 0.02 | -0.13 | 0.15 | 1.638 | 1.242 | 117.10 | 23.0 |
| 9.4 | 1.56 | 1.32 | 1.06 | -0.05 | 0.26 | -0.26 | 4.10 | 4.07 | 4.11 | -0.23 | -0.07 | 0.02 | 1.675 | 1.223 | 116.51 | 22.7 |
| 9.5 | 0.79 | 1.34 | 0.99 | 0.15 | 0.29 | -0.32 | 4.39 | 3.98 | 4.08 | -0.16 | -0.03 | -0.06 | 1.631 | 1.273 | 122.58 | 23.8 |
| 9.6 | 0.94 | 1.42 | 0.91 | 0.10 | 0.26 | -0.16 | 4.01 | 4.03 | 3.99 | -0.12 | 0.01 | -0.20 | 1.620 | 1.238 | 120.46 | 23.0 |
| 9.7 | 0.97 | 1.53 | 1.07 | 0.13 | 0.29 | -0.32 | 3.97 | 4.09 | 4.08 | -0.09 | 0.12 | -0.09 | 1.644 | 1.230 | 120.97 | 22.9 |
| 9.8 | 0.79 | 1.53 | 1.02 | 0.20 | 0.19 | -0.39 | 3.85 | 4.38 | 4.20 | 0.00 | 0.06 | -0.33 | 1.643 | 1.261 | 125.25 | 23.6 |
| 9.9 | 0.69 | 1.05 | 0.74 | 0.14 | 0.15 | -0.22 | 3.83 | 4.42 | 4.29 | 0.05 | 0.09 | -0.49 | 1.595 | 1.310 | 131.45 | 24.6 |
| 10.0 | 0.67 | 0.99 | 0.54 | 0.09 | 0.14 | -0.07 | 3.53 | 4.55 | 4.55 | 0.02 | 0.03 | -0.72 | 1.582 | 1.330 | 134.84 | 24.8 |
| 10.1 | 1.04 | 0.86 | 0.26 | 0.14 | 0.15 | 0.30 | 3.53 | 4.43 | 4.27 | 0.07 | 0.10 | -0.68 | 1.559 | 1.308 | 133.86 | 24.3 |
| 10.2 | 1.12 | 0.63 | 0.09 | 0.00 | 0.08 | 0.55 | 3.87 | 4.44 | 4.14 | 0.06 | 0.03 | -0.44 | 1.551 | 1.338 | 138.32 | 25.3 |
| 10.3 | 0.88 | 0.49 | -0.02 | 0.08 | 0.21 | 0.51 | 3.98 | 4.41 | 4.12 | 0.02 | 0.00 | -0.14 | 1.524 | 1.368 | 142.78 | 26.3 |
| 10.4 | 0.74 | 0.42 | -0.18 | 0.07 | 0.20 | 0.39 | 4.05 | 4.42 | 3.94 | 0.03 | 0.08 | -0.08 | 1.496 | 1.383 | 145.74 | 26.8 |
| 10.5 | 0.57 | 0.06 | -0.24 | 0.09 | 0.22 | 0.38 | 4.11 | 4.44 | 3.77 | 0.10 | 0.08 | 0.04 | 1.456 | 1.411 | 150.14 | 27.7 |
| 10.6 | 0.31 | -0.22 | -0.32 | -0.11 | 0.18 | 0.25 | 3.92 | 4.25 | 3.62 | 0.12 | 0.08 | -0.03 | 1.388 | 1.414 | 151.96 | 28.0 |
| 10.7 | 0.36 | -0.26 | -0.28 | -0.01 | 0.22 | 0.27 | 3.83 | 3.88 | 3.42 | -0.07 | 0.16 | 0.02 | 1.351 | 1.373 | 148.93 | 27.4 |
| 10.8 | 0.13 | -0.29 | -0.31 | 0.06 | 0.03 | 0.31 | 3.75 | 3.58 | 3.30 | -0.05 | 0.22 | 0.01 | 1.301 | 1.361 | 148.93 | 27.3 |
| 10.9 | -0.03 | -0.40 | -0.36 | 0.11 | 0.02 | 0.32 | 3.73 | 3.59 | 3.25 | -0.02 | 0.09 | 0.06 | 1.279 | 1.378 | 152.27 | 28.1 |
| 11.0 | 0.01 | -0.19 | -0.35 | 0.05 | 0.12 | 0.20 | 3.52 | 3.35 | 3.14 | -0.02 | 0.03 | 0.18 | 1.258 | 1.326 | 147.82 | 26.8 |
| 11.1 | -0.20 | -0.35 | -0.31 | 0.11 | 0.12 | 0.24 | 3.55 | 3.26 | 2.94 | 0.01 | 0.12 | 0.08 | 1.221 | 1.332 | 149.81 | 27.3 |
| 11.2 | -0.20 | -0.17 | -0.25 | 0.08 | 0.06 | 0.10 | 3.22 | 3.12 | 2.85 | 0.02 | 0.09 | 0.20 | 1.197 | 1.281 | 145.38 | 26.1 |
| 11.3 | -0.27 | -0.29 | -0.27 | 0.04 | 0.07 | 0.10 | 3.12 | 3.06 | 2.78 | 0.11 | 0.10 | 0.14 | 1.166 | 1.280 | 146.64 | 26.4 |
| 11.4 | -0.23 | -0.19 | -0.19 | 0.02 | 0.03 | 0.05 | 3.01 | 2.98 | 2.69 | 0.00 | 0.13 | 0.10 | 1.161 | 1.246 | 144.02 | 25.4 |
| 11.5 | -0.23 | -0.23 | -0.15 | 0.07 | 0.02 | 0.04 | 2.91 | 3.00 | 2.64 | 0.01 | 0.01 | 0.10 | 1.152 | 1.237 | 144.18 | 25.2 |
| 11.6 | -0.18 | -0.32 | -0.07 | 0.10 | 0.13 | 0.05 | 2.83 | 2.89 | 2.62 | 0.07 | 0.06 | 0.10 | 1.139 | 1.220 | 143.42 | 24.9 |
| 11.7 | -0.19 | -0.20 | -0.02 | 0.01 | 0.14 | 0.03 | 2.76 | 2.80 | 2.74 | 0.09 | 0.11 | 0.07 | 1.148 | 1.205 | 142.95 | 24.4 |
| 11.8 | -0.17 | -0.21 | -0.18 | 0.00 | 0.06 | 0.03 | 2.76 | 2.85 | 2.70 | 0.03 | 0.16 | 0.06 | 1.138 | 1.217 | 145.55 | 24.8 |
| 11.9 | -0.17 | -0.31 | -0.19 | 0.00 | -0.02 | 0.05 | 2.58 | 2.74 | 2.61 | 0.05 | 0.11 | 0.08 | 1.102 | 1.199 | 144.61 | 24.7 |
| 12.0 | -0.13 | -0.32 | -0.25 | -0.01 | 0.05 | -0.02 | 2.58 | 2.62 | 2.56 | -0.05 | 0.08 | 0.06 | 1.087 | 1.190 | 144.78 | 24.7 |
| 12.1 | -0.15 | -0.26 | -0.20 | 0.09 | 0.03 | 0.00 | 2.51 | 2.57 | 2.45 | -0.02 | 0.09 | -0.04 | 1.076 | 1.166 | 143.00 | 24.1 |
| 12.2 | -0.05 | -0.31 | -0.13 | 0.06 | 0.07 | 0.08 | 2.52 | 2.56 | 2.41 | 0.05 | 0.07 | -0.01 | 1.082 | 1.155 | 142.78 | 23.7 |
| 12.3 | -0.16 | -0.35 | -0.19 | 0.05 | 0.10 | 0.01 | 2.57 | 2.47 | 2.47 | 0.03 | 0.09 | -0.01 | 1.068 | 1.172 | 146.10 | 24.5 |
| 12.4 | -0.14 | -0.36 | -0.19 | 0.11 | 0.10 | 0.06 | 2.39 | 2.37 | 2.33 | 0.08 | 0.21 | -0.01 | 1.036 | 1.141 | 143.40 | 24.1 |
| 12.5 | -0.19 | -0.33 | -0.27 | 0.02 | -0.04 | 0.17 | 2.31 | 2.28 | 2.25 | 0.05 | 0.16 | 0.05 | 1.009 | 1.131 | 143.33 | 24.1 |
| 12.6 | -0.10 | -0.30 | -0.14 | 0.05 | -0.05 | 0.07 | 2.32 | 2.23 | 2.18 | 0.12 | 0.12 | 0.09 | 1.017 | 1.103 | 140.87 | 23.1 |
| 12.7 | -0.12 | -0.33 | -0.03 | 0.05 | -0.06 | 0.09 | 2.35 | 2.21 | 2.30 | 0.02 | 0.10 | 0.11 | 1.032 | 1.107 | 142.47 | 23.0 |
| 12.8 | -0.18 | -0.39 | -0.15 | 0.00 | -0.05 | 0.02 | 2.22 | 2.03 | 2.33 | 0.02 | 0.08 | 0.11 | 0.992 | 1.106 | 143.54 | 23.7 |
| 12.9 | -0.24 | -0.25 | -0.30 | 0.08 | 0.02 | 0.02 | 2.21 | 2.07 | 2.23 | -0.01 | 0.07 | 0.03 | 0.981 | 1.107 | 144.67 | 23.8 |
| 13.0 | -0.17 | -0.32 | -0.26 | 0.09 | -0.05 | 0.05 | 2.09 | 1.99 | 2.14 | 0.12 | 0.19 | 0.01 | 0.958 | 1.082 | 142.61 | 23.5 |
| 13.1 | -0.23 | -0.27 | -0.34 | -0.01 | -0.04 | 0.11 | 2.00 | 1.93 | 2.08 | 0.10 | 0.05 | 0.02 | 0.933 | 1.073 | 142.49 | 23.7 |
| 13.2 | -0.15 | -0.22 | -0.30 | -0.01 | -0.07 | 0.11 | 1.99 | 1.87 | 1.98 | 0.03 | 0.14 | 0.14 | 0.932 | 1.046 | 139.89 | 22.8 |
| 13.3 | -0.10 | -0.29 | -0.35 | 0.04 | -0.09 | 0.07 | 1.97 | 1.80 | 1.91 | 0.04 | 0.07 | 0.10 | 0.913 | 1.038 | 139.96 | 23.0 |
| 13.4 | -0.18 | -0.30 | -0.33 | 0.03 | -0.12 | 0.05 | 1.94 | 1.78 | 1.86 | 0.08 | 0.07 | 0.06 | 0.897 | 1.037 | 140.81 | 23.3 |
| 13.5 | 0.07 | -0.24 | -0.31 | 0.01 | -0.12 | 0.04 | 1.93 | 1.69 | 1.76 | 0.07 | 0.01 | 0.12 | 0.907 | 0.991 | 135.61 | 21.8 |
| 14.0 | -0.25 | -0.08 | -0.16 | -0.06 | -0.02 | -0.01 | 1.72 | 1.53 | 1.58 | 0.06 | -0.10 | 0.18 | 0.853 | 0.944 | 133.99 | 21.1 |
| 14.5 | -0.31 | -0.03 | -0.13 | 0.01 | 0.11 | -0.10 | 1.33 | 1.34 | 1.34 | 0.07 | 0.00 | 0.02 | 0.772 | 0.866 | 127.26 | 20.8 |
| 15.0 | 0.01 | 0.18 | 0.01 | -0.10 | -0.01 | -0.09 | 1.00 | 1.04 | 1.09 | 0.01 | 0.01 | 0.02 | 0.745 | 0.700 | 106.39 | 15.8 |
| 15.5 | 0.28 | 0.34 | 0.18 | -0.03 | 0.01 | -0.03 | 0.91 | 0.96 | 0.99 | -0.02 | 0.01 | -0.01 | 0.792 | 0.602 | 94.55 | 11.4 |
| 16.0 | 0.56 | 0.56 | 0.42 | 0.00 | 0.03 | -0.03 | 0.83 | 0.90 | 0.80 | -0.02 | -0.03 | 0.01 | 0.866 | 0.485 | 78.72 | 6.9 |
| 16.5 | 0.64 | 0.79 | 0.55 | 0.03 | 0.07 | -0.03 | 0.99 | 0.99 | 0.85 | 0.02 | 0.02 | 0.01 | 0.952 | 0.496 | 82.94 | 6.3 |
| 17.0 | 0.77 | 0.91 | 0.73 | 0.00 | 0.02 | -0.01 | 0.93 | 1.02 | 0.80 | -0.01 | 0.05 | 0.00 | 1.006 | 0.457 | 78.79 | 5.0 |
| 17.5 | 0.83 | 0.81 | 0.93 | -0.01 | -0.05 | -0.07 | 0.97 | 1.09 | 0.80 | 0.00 | 0.05 | 0.06 | 1.034 | 0.462 | 81.88 | 5.0 |
| 18.0 | 0.94 | 0.88 | 0.95 | -0.02 | -0.08 | 0.00 | 0.94 | 1.03 | 0.95 | -0.01 | 0.03 | -0.08 | 1.064 | 0.457 | 83.41 | 4.8 |
| 18.5 | 1.09 | 0.94 | 1.00 | -0.03 | -0.04 | -0.02 | 0.98 | 1.06 | 1.03 | 0.01 | -0.02 | -0.02 | 1.106 | 0.463 | 86.87 | 4.9 |
| 19.0 | 1.07 | 1.03 | 1.09 | -0.02 | -0.03 | 0.03 | 1.12 | 1.06 | 1.14 | -0.01 | 0.00 | -0.07 | 1.141 | 0.486 | 93.53 | 5.3 |
| 19.5 | 1.08 | 1.17 | 1.18 | 0.02 | -0.05 | 0.03 | 1.32 | 1.22 | 1.28 | 0.00 | -0.08 | 0.00 | 1.195 | 0.533 | 105.29 | 6.3 |
| 20.0 | 1.14 | 1.17 | 1.07 | 0.00 | 0.00 | -0.01 | 1.33 | 1.26 | 1.36 | -0.01 | -0.04 | -0.03 | 1.195 | 0.550 | 111.58 | 6.7 |
| 20.5 | 1.11 | 1.17 | 1.07 | -0.02 | 0.03 | -0.02 | 1.42 | 1.39 | 1.36 | -0.02 | -0.04 | 0.00 | 1.205 | 0.577 | 119.96 | 7.2 |
| 21.0 | 1.15 | 1.04 | 0.96 | -0.01 | 0.07 | -0.03 | 1.49 | 1.59 | 1.50 | 0.00 | 0.02 | -0.02 | 1.205 | 0.633 | 134.68 | 8.4 |
| 21.5 | 1.03 | 0.97 | 0.99 | 0.01 | 0.02 | 0.05 | 1.55 | 1.57 | 1.59 | 0.03 | 0.04 | 0.00 | 1.196 | 0.657 | 143.23 | 9.0 |
| 22.0 | 0.98 | 0.96 | 0.79 | 0.04 | 0.02 | -0.01 | 1.82 | 1.70 | 1.57 | 0.03 | 0.04 | 0.03 | 1.191 | 0.714 | 159.12 | 10.3 |
| 22.5 | 0.65 | 0.69 | 0.67 | 0.00 | -0.02 | 0.02 | 1.83 | 1.82 | 1.77 | -0.01 | 0.05 | 0.00 | 1.140 | 0.793 | 180.80 | 12.4 |
| 23.0 | 0.62 | 0.52 | 0.43 | 0.04 | 0.00 | 0.02 | 1.65 | 1.65 | 1.54 | 0.02 | 0.02 | 0.00 | 1.052 | 0.765 | 178.34 | 12.3 |
| 23.5 | 0.54 | 0.49 | 0.73 | -0.04 | -0.06 | -0.08 | 1.71 | 1.74 | 1.46 | -0.03 | -0.02 | -0.01 | 1.079 | 0.757 | 180.40 | 11.9 |

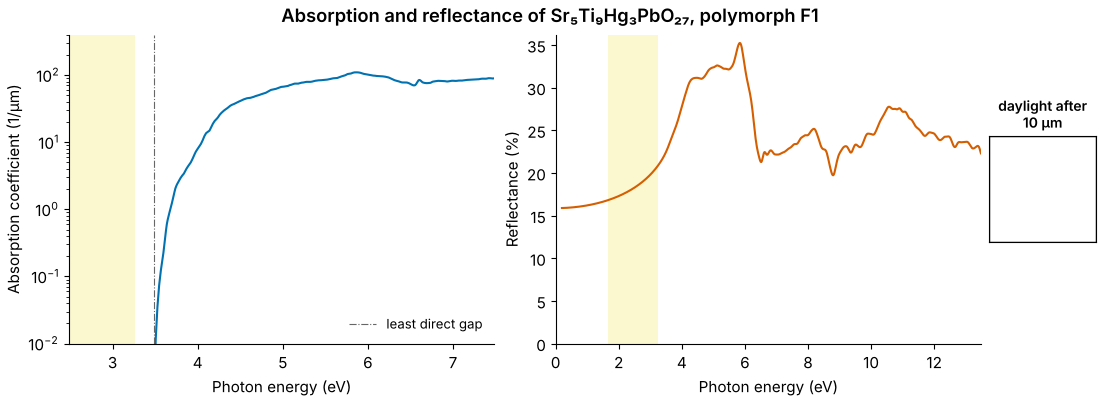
Ordering F1-45 (P1). The absorption coefficient of the mean permittivity (left), and the reflectance face on as a mean over polarisations, smoothed by 0.05 eV (middle), moved up by 1.03 eV to HSE06's gap. Yellow marks the visible range. The square is the colour of daylight after 10 µm of the crystal, with no loss to reflection.

Daylight that has passed 10 µm of the crystal has the CIELAB coordinates L* 100, a* 0, b* 0, which is colourless. With no shift it has L* 98, a* -24, b* 110, which is yellow. Daylight and the eye are the CIE's standards, D65 and the observer of 1931. Excitons, which are left out, absorb below the gap, and so could colour it.

These are the most prominent peaks of the mean ε₂ between bands below 13 eV, after smoothing by 0.1 eV. The shares are those of the transitions within 0.25 eV of each, by the shells on which they start and end.

| Energy (eV) | ε₂ | Largest shares |
| --- | --- | --- |
| 5.72 | 8.36 | O p → Ti d 67% and O p → O p 12% |

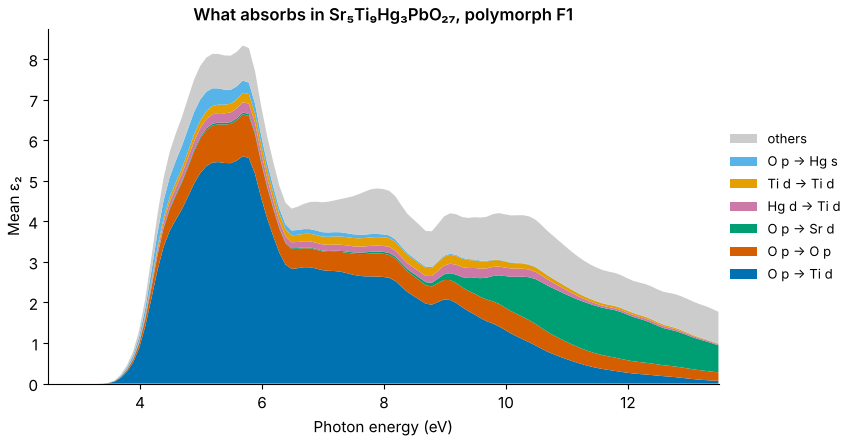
Ordering F1-45 (P1). The mean ε₂, moved up by 1.03 eV to HSE06's gap, smoothed by 0.1 eV and split by the shells on which its transitions start and end. The shares are those at the coarser mesh's points, by the states' weights in the atoms' spheres.

#### Energy loss and films

A fast electron loses energy in proportion to −Im(1/ε), which peaks at a plasmon, where ε₁ passes through zero. A peak at which ε₁ stays far from zero comes from transitions between bands, and the main plasmon can lie above the range shown. Local fields, which are left out, move such peaks, and transitions above 30 eV count here only by their static part.

A free-standing film of thickness d passes the share |(1 − r²) e^(iδ) / (1 − r² e^(2iδ))|² of the light, with r = (√ε − 1)/(√ε + 1) and δ = 2π √ε d/λ. The table gives it in %, for the mean permittivity.

| Wavelength (nm) | 50 nm | 200 nm | 1000 nm |
| --- | --- | --- | --- |
| 193 | 1.8 | 0.0 | 0.0 |
| 248 | 1.9 | 0.0 | 0.0 |
| 355 | 63.8 | 76.0 | 58.7 |
| 405 | 49.9 | 46.3 | 96.3 |
| 486 | 47.5 | 96.2 | 57.7 |
| 589 | 51.2 | 55.5 | 62.8 |
| 656 | 54.5 | 50.3 | 55.4 |
| 1064 | 72.3 | 89.7 | 53.0 |
| 1550 | 84.0 | 54.9 | 99.7 |
| 2500 | 93.0 | 56.6 | 86.6 |

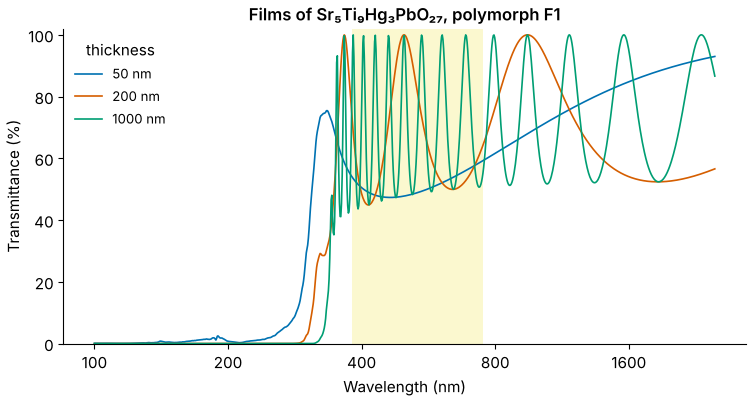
Ordering F1-45 (P1). The transmittance of free-standing films of fine grains, with their interference fringes, moved up by 1.03 eV to HSE06's gap. Yellow marks the visible range.

#### Refractive index

Under the gap the principal indices are the roots of the tensor's eigenvalues, and the birefringence is the greatest less the least. The lattice's part, which lowers the index in the infrared, is left out.

| Wavelength (nm) | Least | Middle | Greatest | Mean | Birefringence |
| --- | --- | --- | --- | --- | --- |
| 405 | 2.557 | 2.618 | 2.687 | 2.621 | 0.130 |
| 486 | 2.449 | 2.499 | 2.561 | 2.503 | 0.112 |
| 589 | 2.387 | 2.432 | 2.490 | 2.436 | 0.103 |
| 656 | 2.364 | 2.408 | 2.464 | 2.412 | 0.100 |
| 1064 | 2.312 | 2.351 | 2.404 | 2.356 | 0.092 |
| 1550 | 2.296 | 2.335 | 2.386 | 2.339 | 0.090 |
| 2500 | 2.288 | 2.326 | 2.377 | 2.330 | 0.089 |
| 5000 | 2.284 | 2.322 | 2.372 | 2.326 | 0.088 |

The Abbe number is (n₅₈₉ − 1)/(n₄₈₆ − n₆₅₆) = 1.4364/0.09110 = 16. Infrared phonons and excitons, which are missing, would both lower it.

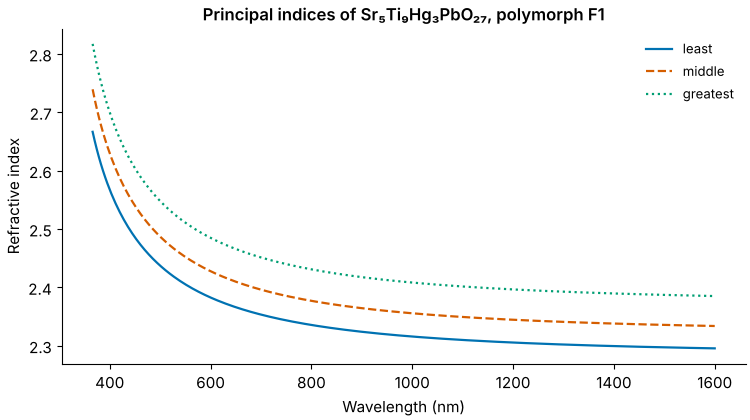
Ordering F1-45 (P1). The three principal refractive indices where the crystal doesn't absorb by direct transitions, moved up by 1.03 eV to HSE06's gap. The lattice's part is left out.

Up to 2.62 eV the mean permittivity fits Sellmeier's form n² = 2.7123 + 2.6942 λ²/(λ² − 0.05718), with λ in µm, and misses by 3.4e-04 as a root mean square. From it come the group index, n − λ dn/dλ, and the dispersion of the group velocity, λ³/(2πc²) d²n/dλ². The lattice's part, which turns the dispersion negative in the infrared, is left out.

| Wavelength (nm) | Index | Group index | Dispersion (fs²/mm) |
| --- | --- | --- | --- |
| 486 | 2.503 | 2.957 | 1599 |
| 589 | 2.437 | 2.698 | 1003 |
| 656 | 2.412 | 2.610 | 810 |
| 1064 | 2.356 | 2.420 | 385 |
| 1550 | 2.339 | 2.368 | 244 |
| 2500 | 2.331 | 2.341 | 145 |

#### Excitons

The gap is indirect, so this is the exciton between the two band edges, and not the one that light makes directly. The band structure's run gave the edges' curvatures along x, y and z, as inverse masses in units of the free electron's: 0.430, 0.546, 0.703 for holes and 0.892, 0.556, 1.690 for electrons. Their means are 0.560 and 1.046, so the reduced mass is μ = 1/(0.560 + 1.046) = 0.623. With the electronic permittivity ε = 5.41, the hydrogen model binds an exciton by 13.606 eV × μ/ε² = 290 meV, at a radius of 0.529 Å × ε/μ = 4.6 Å. That radius is under 8 Å, the least at which the model is trusted here, so the number only says that the exciton is tightly bound.

#### As a solar absorber

A film of thickness d with a mirror behind it absorbs the share 1 − exp(−2αd) of each energy in the standard spectrum AM1.5G (ASTM G173, 1000 W/m²), which gives its short-circuit current J. Its dark current is taken as the emission of a perfect absorber with its gap of 3.3045 eV, without spin–orbit coupling, at 300 K: J₀ = 2πq (kT)³ (x² + 2x + 2) exp(−x)/(h³c²) = 1.39e-49 mA/cm², with q the electron's charge and x the gap over kT. So a weak edge lowers the current, and isn't allowed to raise the open-circuit voltage, V = kT ln(J/J₀ + 1)/q. The efficiency is the greatest power on the diode's curve, J × V × the fill factor, over the sunlight's. All the sunlight above the gap would give 0.8 mA/cm² and 2.2%, which is Shockley and Queisser's limit. Defects, reflection and transport are left out.

| Thickness (nm) | J (mA/cm²) | Share of the light above the gap (%) | V (V) | Fill factor | Efficiency (%) |
| --- | --- | --- | --- | --- | --- |
| 50 | 0.06 | 7 | 2.834 | 0.948 | 0.2 |
| 100 | 0.10 | 12 | 2.848 | 0.949 | 0.3 |
| 200 | 0.15 | 19 | 2.860 | 0.949 | 0.4 |
| 500 | 0.23 | 29 | 2.871 | 0.949 | 0.6 |
| 1000 | 0.28 | 35 | 2.876 | 0.949 | 0.8 |
| 2000 | 0.32 | 40 | 2.879 | 0.949 | 0.9 |
| 5000 | 0.37 | 45 | 2.882 | 0.949 | 1.0 |

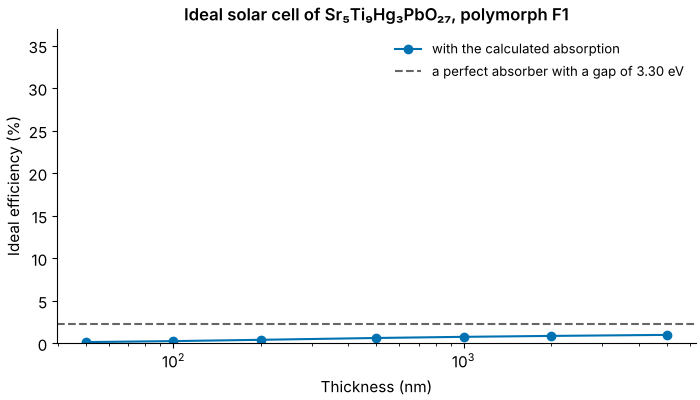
Ordering F1-45 (P1). An ideal solar cell's efficiency against the film's thickness, with two passes of the light and a perfect absorber's dark current.

#### Error bars

Each value was found again from the coarser mesh's spectrum, and with the gap raised by its own error bar. Its error bar is the root of the sum of the two changes' squares. That covers the sampling of the Brillouin zone alone, and not along a₃, where both meshes have the same count. The last column has each value with r²SCAN+rVV10's own gap, and so shows how much it hangs on the functional. Neither covers excitons, local fields or the lattice's motion.

|  | Finer mesh | Coarser mesh | Gap raised by its error bar | ± | With no shift |
| --- | --- | --- | --- | --- | --- |
| Mean electronic permittivity after the shift | 5.406 | 5.419 | 5.366 | 0.042 | 6.175 |
| Least principal permittivity | 5.212 | 5.227 | 5.175 | 0.040 | 5.928 |
| Greatest principal permittivity | 5.621 | 5.629 | 5.578 | 0.044 | 6.447 |
| Mean index at 589 nm | 2.4364 | 2.4398 | 2.4237 | 0.0131 | 2.7128 |
| Birefringence at 589 nm without local fields | 0.1029 | 0.1013 | 0.1014 | 0.0022 | 0.1391 |
| Abbe number | 15.8 | 15.7 | 16.3 | 0.6 | – |
| Energy at which absorption first reaches 1 per µm (eV) | 3.679 | 3.687 | 3.743 | 0.065 | 2.674 |
| Absorption 0.5 eV above the least direct gap (1/µm) | 7.55 | 7.17 | 7.68 | 0.39 | 5.51 |
| Absorption 1 eV above the least direct gap (1/µm) | 40.52 | 44.62 | 41.10 | 4.14 | 30.78 |
| Ideal solar efficiency of a 500 nm film (%) | 0.63 | 0.62 | 0.45 | 0.18 | 8.15 |
| Ideal solar efficiency of a 2 µm film (%) | 0.88 | 0.88 | 0.67 | 0.21 | 9.84 |
| Solar limit of a perfect absorber with the same gap (%) | 2.23 | 2.23 | 1.87 | 0.36 | 17.11 |
| Reflectance at 589 nm (%) | 17.47 | 17.52 | 17.29 | 0.19 | 21.28 |

The error bar of HSE06's gaps is the 0.0662 eV between its two meshes, and covers the mesh alone.

### Ordering F1-200 (P1)

#### Set-up

The cell has 45 atoms, and these vectors in Å, which fix the axes x, y and z and all fractional coordinates: a₁ = (5.4649, 0.0013, 0.0085); a₂ = (-2.7197, 9.0984, 0.0141); a₃ = (0.0086, -4.8933, 10.6027). The ground state is that of r²SCAN+rVV10 in VASP, at 600 eV on a 3×2×2 mesh, with 396 valence electrons.

```
       N       E                     dE             d eps       ncg     rms          rms(c)
DAV:   1    -0.722483501478E+03   -0.72248E+03   -0.11497E+01  6768   0.219E+01    0.222E+01
DAV:   2    -0.722184667365E+03    0.29883E+00   -0.15364E+00  6960   0.120E+01    0.131E+01
DAV:   3    -0.722221881414E+03   -0.37214E-01   -0.40238E-01  7200   0.641E+00    0.190E+00
DAV:   4    -0.722179032565E+03    0.42849E-01   -0.10767E-01  7488   0.328E+00    0.875E-01
DAV:   5    -0.722180913364E+03   -0.18808E-02   -0.26420E-02  7440   0.102E+00    0.682E-01
DAV:   6    -0.722181405950E+03   -0.49259E-03   -0.50483E-03  7296   0.489E-01    0.391E-01
DAV:   7    -0.722181032629E+03    0.37332E-03   -0.20283E-03  6976   0.410E-01    0.891E-02
DAV:   8    -0.722181062220E+03   -0.29591E-04   -0.43698E-04  6440   0.117E-01    0.655E-02
DAV:   9    -0.722181056938E+03    0.52822E-05   -0.19565E-05  3128   0.459E-02
   1 F= -.72218106E+03 E0= -.72218106E+03  d E =-.126346E-43
```

Its density was then held while many empty bands were found on other meshes. ε₂ is the sum of the squared dipoles of all the vertical transitions at each energy, integrated by tetrahedra, and ε₁ follows from it by the Kramers–Kronig relation. This treats electrons and holes as independent, so it has no excitons, no local fields and no transitions that need a phonon. These are the optical run's main settings.

```
ENCUT = 600
NBANDS = 355
ISMEAR = -5
SIGMA = 0.03
METAGGA = R2SCAN
LUSE_VDW = True
BPARAM = 11.95
CPARAM = 0.0093
ICHARG = 11
LOPTICS = True
OMEGAMAX = 120
NEDOS = 12001
CSHIFT = 1e-06
```

#### Convergence

On the 3×2×2 mesh VASP's real part begins with the static tensor:

```
  frequency dependent      REAL DIELECTRIC FUNCTION (independent particle, no local field effects) density-density
     E(ev)        X           Y           Z          XY          YZ          ZX
    0.000000    6.291484    6.240426    6.077100    0.011781   -0.167441   -0.043329
```

On the 4×3×2 mesh VASP's real part begins with the static tensor:

```
  frequency dependent      REAL DIELECTRIC FUNCTION (independent particle, no local field effects) density-density
     E(ev)        X           Y           Z          XY          YZ          ZX
    0.000000    6.261510    6.261634    6.100771    0.011190   -0.165060   -0.043822
```

| Mesh | Distinct points | Bands | Complete to (eV) | Least direct gap (eV) | ε₁(0) along x | Along y | Along z | Mean |
| --- | --- | --- | --- | --- | --- | --- | --- | --- |
| 3×2×2 | 8 | 360 | 22.13 | 2.228 | 6.292 | 6.240 | 6.077 | 6.203 |
| 4×3×2 | 14 | 368 | 22.78 | 2.228 | 6.261 | 6.262 | 6.101 | 6.208 |

A run is complete up to its top band's lowest level, measured from the valence top. VASP rounds the number of bands up to suit its processors, so two meshes can have unlike numbers. The finer mesh is the one used from here on. As a check, the static limit was also summed directly from the dipoles at the mesh's points, as ε = 1 + (8π e²/V) Σ w r²/ΔE, where r² is the squared dipole as a mean over x, y and z, with e² = 14.400 eV Å, V = 527.71 Å³ and w each point's weight with its spins. That gives 6.222, against 6.208 from VASP. Up to 20 eV, where both runs are complete, this sum is 5.876 on the coarser mesh and 5.856 on the finer. The table shows how this sum and the oscillator strengths build up with the transitions' energy.

| Up to (eV) | ε₁(0) so far | Electrons' worth of strength |
| --- | --- | --- |
| 3 | 1.095 | 0.29 |
| 4 | 2.124 | 5.34 |
| 5 | 3.259 | 14.04 |
| 6 | 3.810 | 20.33 |
| 7 | 4.253 | 27.53 |
| 8 | 4.596 | 34.86 |
| 9 | 4.889 | 42.96 |
| 10 | 5.151 | 51.94 |
| 12 | 5.462 | 66.14 |
| 14 | 5.617 | 75.98 |
| 16 | 5.695 | 82.65 |
| 18 | 5.771 | 91.07 |
| 20 | 5.856 | 102.87 |
| 22 | 5.956 | 119.85 |
| 24 | 6.060 | 141.11 |
| 26 | 6.136 | 158.86 |
| 28 | 6.152 | 163.17 |
| 30 | 6.156 | 164.25 |
| all | 6.222 | 202.74 |

A complete set of bands would give about the cell's 396 electrons, so 193 are missing, all in transitions above 22.78 eV. One electron's strength at the energy ΔE adds (4π e² ħ²/mV)/ΔE² = 2.61 eV²/ΔE² to the static permittivity. So the permittivity here is too low, by at most 193 × 2.61/22.78² = 0.97, and by less as far as those transitions lie higher.

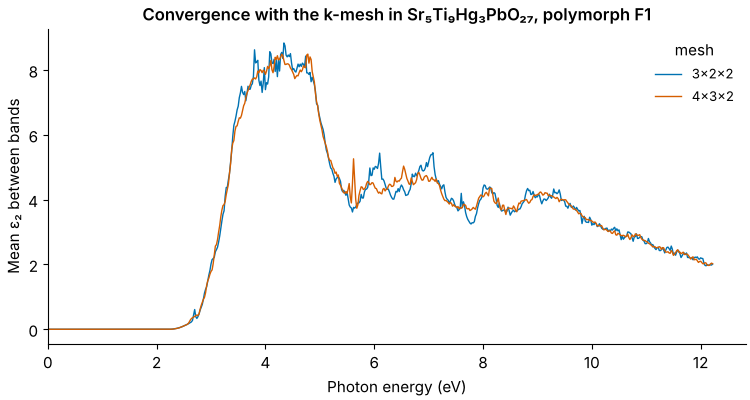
Ordering F1-200 (P1). The mean ε₂ of transitions between bands on each k-mesh, as calculated, with no shift and no further smoothing.

#### The gap

The band edges were sought on the finer mesh and in a further run at the held density, at Γ and at the band edges' own points. These are VASP's levels in eV round the gap, where the edges and the least direct gap lie.

```
 k-point    10 :       0.5000    0.0000    0.5000
  band No.  band energies     occupation
    197       5.0719      2.00000
    198       5.2430      2.00000
    199       7.9659      0.00000
    200       8.1332      0.00000
 k-point     1 :       0.0000    0.0000    0.5000
  band No.  band energies     occupation
    197       5.1399      2.00000
    198       5.1960      2.00000
    199       7.4245      0.00000
    200       7.8831      0.00000
```

So r²SCAN+rVV10 has the valence top at (0.5, 0, 0.5) and the conduction bottom at (0, 0, 0.5), and its gap is 7.4245 − 5.2430 = 2.181 eV. The least direct gap is 2.228 eV, at (0, 0, 0.5).

A semilocal functional tends to make gaps too narrow, so the levels were calculated again in the hybrid HSE06. A gap needs fewer k-points than a spectrum does. It was run at 500 eV on a 3×2×2 mesh, with the band edges' own points added at no weight where the mesh lacks them. r²SCAN was run first with the same settings and no rVV10, to give the starting orbitals and a gap to compare with.

```
 k-point     9 :       0.4000    0.0000    0.5000
  band No.  band energies     occupation
    197       5.0653      2.00000
    198       5.2270      2.00000
    199       7.9299      0.00000
    200       8.1597      0.00000
 k-point     5 :       0.0000    0.0000    0.5000
  band No.  band energies     occupation
    197       5.1561      2.00000
    198       5.2116      2.00000
    199       7.4553      0.00000
    200       7.9020      0.00000
```

Its gap is 7.4553 − 5.2270 = 2.228 eV, and its least direct gap among these few points 2.244 eV. The hybrid then took these settings and cycles.

```
ENCUT = 500
NBANDS = 240
GGA = PE
LHFCALC = True
HFSCREEN = 0.20787
PRECFOCK = Fast
```

```
       N       E                     dE             d eps       ncg     rms          rms(c)
DAV:   1    -0.457611745912E+03   -0.45761E+03   -0.93492E+00  6960   0.268E+01    0.761E+00
DAV:   2    -0.457465587476E+03    0.14616E+00   -0.75770E-01  8208   0.646E+00    0.873E+00
DAV:   3    -0.457356726951E+03    0.10886E+00   -0.26152E-01  7872   0.430E+00    0.879E+00
DAV:   4    -0.457344888063E+03    0.11839E-01   -0.75201E-02  8528   0.216E+00    0.737E+00
DAV:   5    -0.457336349121E+03    0.85389E-02   -0.21592E-02  7216   0.984E-01    0.579E+00
DAV:   6    -0.457333744632E+03    0.26045E-02   -0.89822E-03  6688   0.578E-01    0.444E+00
DAV:   7    -0.457332939549E+03    0.80508E-03   -0.12768E-03  3360   0.331E-01    0.333E+00
DAV:   8    -0.457332517794E+03    0.42175E-03   -0.11846E-03  3248   0.267E-01
   1 F= -.45733252E+03 E0= -.45733252E+03  d E =-.173712E-24
```

These are its levels at every point that was run.

```
 k-point     1 :       0.0000    0.0000    0.0000
  band No.  band energies     occupation
    197       4.4249      2.00000
    198       4.4723      2.00000
    199       7.8246      0.00000
    200       8.2143      0.00000
 k-point     2 :       0.3333    0.0000    0.0000
  band No.  band energies     occupation
    197       4.2861      2.00000
    198       4.6593      2.00000
    199       8.3132      0.00000
    200       8.4400      0.00000
 k-point     3 :       0.0000    0.5000    0.0000
  band No.  band energies     occupation
    197       4.3823      2.00000
    198       4.5321      2.00000
    199       8.0929      0.00000
    200       8.2964      0.00000
 k-point     4 :       0.3333    0.5000    0.0000
  band No.  band energies     occupation
    197       4.3152      2.00000
    198       4.6262      2.00000
    199       8.2750      0.00000
    200       8.3006      0.00000
 k-point     5 :       0.0000    0.0000    0.5000
  band No.  band energies     occupation
    197       4.4755      2.00000
    198       4.5590      2.00000
    199       7.8147      0.00000
    200       8.3499      0.00000
 k-point     6 :       0.3333    0.0000    0.5000
  band No.  band energies     occupation
    197       4.3922      2.00000
    198       4.6769      2.00000
    199       8.2824      0.00000
    200       8.6166      0.00000
 k-point     7 :       0.0000    0.5000    0.5000
  band No.  band energies     occupation
    197       4.3571      2.00000
    198       4.5101      2.00000
    199       8.0195      0.00000
    200       8.2773      0.00000
 k-point     8 :       0.3333    0.5000    0.5000
  band No.  band energies     occupation
    197       4.4431      2.00000
    198       4.6502      2.00000
    199       8.3542      0.00000
    200       8.6296      0.00000
 k-point     9 :       0.4000    0.0000    0.5000
  band No.  band energies     occupation
    197       4.3994      2.00000
    198       4.7359      2.00000
    199       8.3764      0.00000
    200       8.6296      0.00000
```

The valence top lies at (0.4, 0, 0.5) and the conduction bottom at (0, 0, 0.5), so the gap is 7.8147 − 4.7359 = 3.079 eV. Among these points the least direct gap is 3.256 eV, at (0, 0, 0.5). At the same settings the hybrid thus changes the gap by +0.851 eV. Those settings, with no rVV10, a lower cutoff and fewer points, take the gap from r²SCAN+rVV10's 2.181 to 2.228 eV, which no error bar here covers. Against the gap of the spectrum's own bands, HSE06's lies 3.0788 − 2.1815 = 0.8973 eV higher. Moving all their empty levels up by that puts their least direct gap at 2.228 + 0.897 = 3.13 eV.

For an error bar both were run again on a 2×2×1 mesh. First r²SCAN, then HSE06:

```
 k-point     2 :       0.5000    0.0000    0.0000
  band No.  band energies     occupation
    197       4.9740      2.00000
    198       5.2414      2.00000
    199       7.8294      0.00000
    200       8.0315      0.00000
 k-point     6 :       0.0000    0.0000    0.5000
  band No.  band energies     occupation
    197       5.1623      2.00000
    198       5.2217      2.00000
    199       7.4548      0.00000
    200       7.8932      0.00000
```

```
 k-point     2 :       0.5000    0.0000    0.0000
  band No.  band energies     occupation
    197       4.2954      2.00000
    198       4.7556      2.00000
    199       8.2710      0.00000
    200       8.4936      0.00000
 k-point     6 :       0.0000    0.0000    0.5000
  band No.  band energies     occupation
    197       4.4758      2.00000
    198       4.5682      2.00000
    199       7.8154      0.00000
    200       8.3473      0.00000
```

Here the gaps are 7.4548 − 5.2414 = 2.213 eV and 7.8154 − 4.7556 = 3.060 eV, so the hybrid's change is +0.846 eV. HSE06's gaps on the two meshes differ by |3.0788 − 3.0598| = 0.0190 eV.

Spin–orbit coupling was left out, since no p, d or f shell of arsenic or a heavier element makes up 5% of either band edge.

#### Which transitions are allowed

A transition's oscillator strength along an axis is f = ΔE |r|² / (ħ²/2m), with r the dipole between its two states, read from VASP's file WAVEDER. It is added up over degenerate levels, for one spin. ħ²/2m is 3.810 eV Å². Here and below, physical constants are CODATA's. V1 is the highest filled band and C1 the lowest empty one. Here a transition counts as allowed if f reaches 0.05 along some axis, as forbidden if it stays under 0.001, and as weak in between. These are the lowest at the points of the further run, among those from at most the 11 highest filled bands to at most the 7 lowest empty ones, with r²SCAN+rVV10's own energies.

At (0, 0, 0.5):

| ΔE (eV) | From | To | r² along x, y, z (Å²) | f along x | f along y | f along z | Kind |
| --- | --- | --- | --- | --- | --- | --- | --- |
| 2.229 | V1 (O p 94%) | C1 (Hg s 36%, O p 29% and Ti d 23%) | 0.0043, 0.0232, 0.0005 | 0.0025 | 0.0136 | 0.0003 | weak |
| 2.285 | V2 (O p 94%) | C1 (Hg s 36%, O p 29% and Ti d 23%) | 0.0151, 0.0036, 0.0008 | 0.0091 | 0.0021 | 0.0005 | weak |
| 2.358 | V3 (O p 92%) | C1 (Hg s 36%, O p 29% and Ti d 23%) | 0.0171, 0.0001, 0.0260 | 0.0106 | 0.0001 | 0.0161 | weak |
| 2.431 | V4 (O p 88%) | C1 (Hg s 36%, O p 29% and Ti d 23%) | 0.0035, 0.0030, 0.0778 | 0.0023 | 0.0019 | 0.0497 | weak |
| 2.608 | V5 (O p 91%) | C1 (Hg s 36%, O p 29% and Ti d 23%) | 0.0404, 0.0274, 0.0280 | 0.0277 | 0.0188 | 0.0192 | weak |
| 2.673 | V6 (O p 90%) | C1 (Hg s 36%, O p 29% and Ti d 23%) | 0.0054, 0.0214, 0.0078 | 0.0038 | 0.0150 | 0.0055 | weak |
| 2.687 | V1 (O p 94%) | C2 (Ti d 89%) | 0.0013, 0.0018, 0.0046 | 0.0009 | 0.0013 | 0.0032 | weak |
| 2.743 | V2 (O p 94%) | C2 (Ti d 89%) | 0.0016, 0.0100, 0.0010 | 0.0011 | 0.0072 | 0.0007 | weak |
| 2.801 | V7 (O p 84%) | C1 (Hg s 36%, O p 29% and Ti d 23%) | 0.0497, 0.0001, 0.0000 | 0.0366 | 0.0001 | 0.0000 | weak |
| 2.817 | V3 (O p 92%) | C2 (Ti d 89%) | 0.0197, 0.0296, 0.0090 | 0.0146 | 0.0219 | 0.0066 | weak |
| 2.824 | V8 (O p 88%) | C1 (Hg s 36%, O p 29% and Ti d 23%) | 0.0228, 0.0075, 0.0743 | 0.0169 | 0.0056 | 0.0551 | allowed |
| 2.832 | V1 (O p 94%) | C3 (Ti d 59%, Hg s 19% and O p 15%) | 0.0205, 0.0017, 0.0003 | 0.0153 | 0.0013 | 0.0002 | weak |

At (0.4, 0, 0.5):

| ΔE (eV) | From | To | r² along x, y, z (Å²) | f along x | f along y | f along z | Kind |
| --- | --- | --- | --- | --- | --- | --- | --- |
| 2.695 | V1 (O p 71% and Pb s 21%) | C1 (Ti d 57%, Hg s 24% and O p 13%) | 0.0050, 0.0289, 0.0127 | 0.0035 | 0.0205 | 0.0090 | weak |
| 2.858 | V2 (O p 91%) | C1 (Ti d 57%, Hg s 24% and O p 13%) | 0.0086, 0.0019, 0.0012 | 0.0065 | 0.0014 | 0.0009 | weak |
| 2.899 | V3 (O p 94%) | C1 (Ti d 57%, Hg s 24% and O p 13%) | 0.0151, 0.0074, 0.0233 | 0.0115 | 0.0057 | 0.0177 | weak |
| 2.928 | V1 (O p 71% and Pb s 21%) | C2 (Ti d 74%, Hg s 12% and O p 11%) | 0.0034, 0.0545, 0.0106 | 0.0026 | 0.0419 | 0.0081 | weak |
| 3.003 | V1 (O p 71% and Pb s 21%) | C3 (Ti d 86%) | 0.0076, 0.0388, 0.0103 | 0.0060 | 0.0306 | 0.0081 | weak |
| 3.062 | V4 (O p 90%) | C1 (Ti d 57%, Hg s 24% and O p 13%) | 0.0337, 0.0003, 0.0202 | 0.0271 | 0.0002 | 0.0163 | weak |
| 3.091 | V2 (O p 91%) | C2 (Ti d 74%, Hg s 12% and O p 11%) | 0.0081, 0.0232, 0.0086 | 0.0066 | 0.0188 | 0.0070 | weak |
| 3.097 | V1 (O p 71% and Pb s 21%) | C4 (Ti d 69%, O p 15% and Hg s 12%) | 0.0442, 0.0011, 0.0037 | 0.0359 | 0.0009 | 0.0030 | weak |
| 3.132 | V3 (O p 94%) | C2 (Ti d 74%, Hg s 12% and O p 11%) | 0.0017, 0.0140, 0.0102 | 0.0014 | 0.0115 | 0.0084 | weak |
| 3.142 | V1 (O p 71% and Pb s 21%) | C5 (Ti d 83% and O p 10%) | 0.0093, 0.0209, 0.0028 | 0.0077 | 0.0172 | 0.0023 | weak |
| 3.158 | V5 (O p 89%) | C1 (Ti d 57%, Hg s 24% and O p 13%) | 0.0168, 0.0114, 0.0029 | 0.0139 | 0.0095 | 0.0024 | weak |
| 3.167 | V2 (O p 91%) | C3 (Ti d 86%) | 0.0036, 0.0001, 0.0001 | 0.0030 | 0.0001 | 0.0001 | weak |

At Γ:

| ΔE (eV) | From | To | r² along x, y, z (Å²) | f along x | f along y | f along z | Kind |
| --- | --- | --- | --- | --- | --- | --- | --- |
| 2.312 | V1 (O p 94%) | C1 (Hg s 36%, O p 29% and Ti d 22%) | 0.0084, 0.0400, 0.0000 | 0.0051 | 0.0243 | 0.0000 | weak |
| 2.371 | V2 (O p 88%) | C1 (Hg s 36%, O p 29% and Ti d 22%) | 0.0531, 0.0169, 0.0077 | 0.0331 | 0.0105 | 0.0048 | weak |
| 2.455 | V3 (O p 91%) | C1 (Hg s 36%, O p 29% and Ti d 22%) | 0.0110, 0.0732, 0.0153 | 0.0071 | 0.0471 | 0.0099 | weak |
| 2.503 | V4 (O p 93%) | C1 (Hg s 36%, O p 29% and Ti d 22%) | 0.0074, 0.0732, 0.0386 | 0.0048 | 0.0481 | 0.0253 | weak |
| 2.541 | V5 (O p 92%) | C1 (Hg s 36%, O p 29% and Ti d 22%) | 0.0374, 0.0001, 0.0245 | 0.0249 | 0.0000 | 0.0163 | weak |
| 2.604 | V6 (O p 89%) | C1 (Hg s 36%, O p 29% and Ti d 22%) | 0.0855, 0.0174, 0.0041 | 0.0584 | 0.0119 | 0.0028 | allowed |
| 2.647 | V7 (O p 89%) | C1 (Hg s 36%, O p 29% and Ti d 22%) | 0.0077, 0.0000, 0.0011 | 0.0053 | 0.0000 | 0.0008 | weak |
| 2.651 | V1 (O p 94%) | C2 (Ti d 92%) | 0.0052, 0.0001, 0.0015 | 0.0036 | 0.0001 | 0.0010 | weak |
| 2.693 | V1 (O p 94%) | C3 (Ti d 90%) | 0.0037, 0.0093, 0.0114 | 0.0027 | 0.0066 | 0.0080 | weak |
| 2.698 | V8 (O p 88%) | C1 (Hg s 36%, O p 29% and Ti d 22%) | 0.0097, 0.0027, 0.0031 | 0.0069 | 0.0019 | 0.0022 | weak |
| 2.710 | V2 (O p 88%) | C2 (Ti d 92%) | 0.0056, 0.0004, 0.0026 | 0.0040 | 0.0003 | 0.0018 | weak |
| 2.742 | V9 (O p 91%) | C1 (Hg s 36%, O p 29% and Ti d 22%) | 0.2256, 0.0094, 0.0188 | 0.1623 | 0.0068 | 0.0135 | allowed |

The lowest transition, at (0, 0, 0.5), goes from O p 94% to Hg s 36%, O p 29% and Ti d 23%. It is weak, with f = 0.014 along y. The lowest allowed one at the points listed lies 0.375 eV higher, at Γ.

#### The spectrum

These are rows of VASP's imaginary part, every 0.1 eV and then every 0.5, on the 4×3×2 mesh, from just under the gap, before any shift.

```
  frequency dependent IMAGINARY DIELECTRIC FUNCTION (independent particle, no local field effects) density-density
     E(ev)      X         Y         Z        XY        YZ        ZX
    2.000000    0.000000    0.000000    0.000000    0.000000    0.000000    0.000000
    2.100000    0.000000    0.000000    0.000000    0.000000    0.000000    0.000000
    2.200000    0.000000    0.000000    0.000000    0.000000    0.000000    0.000000
    2.300000    0.004721    0.008235    0.004123    0.001496    0.001001   -0.000177
    2.400000    0.038743    0.044390    0.029217    0.015160    0.001745   -0.002904
    2.500000    0.095778    0.113740    0.097689    0.021365   -0.011348   -0.004977
    2.600000    0.188903    0.232186    0.248961    0.041194   -0.027545   -0.003823
    2.700000    0.347518    0.443947    0.395802    0.053387   -0.068983   -0.042886
    2.800000    0.578419    0.645794    0.653101    0.042927   -0.098167   -0.064786
    2.900000    1.343984    1.136932    0.882276    0.051585   -0.166723   -0.012754
    3.000000    1.980130    1.933978    1.460273    0.080474   -0.307713   -0.075420
    3.100000    2.924829    2.679737    2.230413   -0.072767   -0.524813   -0.041587
    3.200000    3.938464    3.632335    3.474370    0.030472   -1.003832   -0.118611
    3.300000    4.643041    4.291901    4.040568    0.024596   -0.995086   -0.335740
    3.400000    6.212697    6.140664    4.880695   -0.382794   -0.622312   -0.494414
    3.500000    6.505835    6.707706    6.003802    0.108422   -0.264897   -0.274681
    3.600000    6.766365    7.000260    6.952754    0.131427   -0.641535   -0.031687
    3.700000    7.035203    7.719283    7.622622   -0.175290   -0.977562   -0.030117
    3.800000    7.648732    8.002228    7.628881   -0.302092   -0.582348   -0.194856
    3.900000    7.864063    8.425224    7.737027   -0.047684   -0.467169   -0.157339
    4.000000    7.815841    7.829822    7.933841   -0.003943   -0.410157   -0.270644
    4.100000    7.839016    8.504902    8.622006   -0.014912   -0.704330   -0.296636
    4.200000    8.326983    8.890266    7.720943   -0.231972   -0.670582   -0.183683
    4.300000    9.054163    8.917925    7.577688    0.152910   -0.153956   -0.351172
    4.400000    8.662031    8.246485    7.689570    0.017547    0.139079   -0.401011
    4.500000    7.887753    7.776328    8.091706   -0.083904    0.134816   -0.519008
    4.600000    7.480862    7.939001    8.026323    0.103612   -0.046969   -0.089910
    4.700000    8.132684    8.366487    8.034181    0.043114    0.023389    0.086701
    4.800000    8.126220    8.336305    7.959841    0.216561    0.084360    0.353676
    4.900000    8.281292    7.582624    7.071076    0.248158   -0.071652    0.288626
    5.000000    7.203695    6.315469    5.759162    0.279072    0.022012   -0.033124
    5.100000    6.187113    5.793602    5.147957    0.284839   -0.072480    0.097995
    5.200000    5.660530    5.152459    4.838920    0.365583   -0.078619    0.151722
    5.300000    5.040127    4.912418    4.774174   -0.038034   -0.494082    0.120364
    5.400000    4.433605    4.236019    4.429315   -0.250167   -0.349325    0.093847
    5.500000    4.450487    4.249250    3.693084   -0.116870   -0.168997    0.055994
    5.600000    5.598289    4.098262    3.592876   -0.306611   -0.241579    0.117299
    5.700000    4.045680    3.865133    3.572449   -0.041042    0.008160    0.105623
    5.800000    4.495452    4.205098    4.270082   -0.244857   -0.013355   -0.018374
    5.900000    4.571203    4.400733    4.609984   -0.277929   -0.001541    0.021436
    6.000000    4.372657    4.488938    4.395175   -0.057780    0.051002    0.119165
    6.100000    4.435227    4.206062    4.110309   -0.124432    0.125405    0.069839
    6.200000    4.453890    4.283624    4.063896   -0.162670    0.232514    0.079940
    6.300000    4.671561    4.411230    4.324376   -0.184953    0.227382    0.169997
    6.400000    4.512943    4.348483    4.782009   -0.032946    0.413892    0.259982
    6.500000    4.199069    4.383574    5.377245    0.035055   -0.062704    0.126806
    6.600000    4.092651    4.248932    5.613722    0.096436   -0.456879   -0.112105
    6.700000    4.393263    4.522175    4.721039    0.220799   -0.183378   -0.268917
    6.800000    4.688999    4.920588    4.832799    0.149349   -0.094563   -0.158904
    6.900000    4.427495    4.745519    4.597952    0.181508   -0.120868   -0.173909
    7.000000    4.107963    4.930077    4.652665    0.373661   -0.172205   -0.128579
    7.100000    4.166241    4.901011    4.835858    0.263795   -0.171719   -0.145969
    7.200000    3.919608    4.409723    4.988692    0.209248   -0.385266    0.128956
    7.300000    3.680721    3.860280    4.363507    0.097341   -0.021467    0.034622
    7.400000    3.786574    4.056398    3.911049    0.094754    0.049992   -0.038878
    7.500000    3.640672    4.178143    3.561911    0.084372    0.123500   -0.045433
    7.600000    3.698992    4.065344    3.415961    0.020036    0.268219   -0.070823
    7.700000    3.878354    3.926034    3.349979    0.113280    0.071755   -0.017679
    7.800000    3.888873    3.813699    3.410596    0.286038   -0.029236    0.189437
    7.900000    3.718477    3.895400    4.137540    0.264018   -0.502296    0.188896
    8.000000    3.967707    4.083627    4.156738    0.184429   -0.331459    0.038950
    8.100000    4.272149    4.165166    3.860358    0.138129    0.039413    0.067449
    8.200000    4.104601    4.091455    3.643031    0.006656    0.025958    0.073849
    8.300000    3.982469    3.942924    3.497969    0.057518   -0.009581    0.014812
    8.400000    3.790587    3.703927    3.602027   -0.027808    0.093973   -0.037000
    8.500000    3.790319    3.781624    3.616388   -0.134532    0.072954   -0.078097
    8.600000    3.703261    3.801661    3.490276   -0.033163   -0.033185   -0.169286
    8.700000    3.948876    3.973483    3.942801    0.232690   -0.111415   -0.046379
    8.800000    3.783670    3.932323    4.278905    0.195545   -0.312083    0.035027
    8.900000    3.673383    3.846764    4.421052    0.032219   -0.283797   -0.039908
    9.000000    3.566420    4.091472    4.886162    0.136871   -0.383207   -0.072671
    9.100000    3.548905    4.077427    4.738120    0.086667   -0.279103    0.041769
    9.200000    3.670863    3.993370    4.701914   -0.050895   -0.042266    0.046168
    9.300000    3.710070    4.033488    4.497219   -0.178683    0.004921   -0.114122
    9.400000    3.625222    3.976369    4.168766   -0.146601    0.152058   -0.034261
    9.500000    3.900608    4.004468    4.069584   -0.103004    0.222337   -0.132348
    9.600000    3.896493    3.724816    3.906615   -0.017508    0.259285   -0.002424
    9.700000    3.728027    3.657486    3.699847   -0.019254    0.155969    0.077234
    9.800000    3.762631    3.568764    3.449511    0.005801    0.121673   -0.027387
    9.900000    3.556939    3.304181    3.268273   -0.018780    0.062902    0.028588
   10.000000    3.448982    3.304642    3.295042   -0.108254    0.080545    0.063416
   10.100000    3.292236    3.222865    3.026056   -0.088583    0.090651   -0.042190
   10.200000    3.238002    3.162742    2.980452   -0.092310    0.171755   -0.039237
   10.300000    3.044905    3.058413    2.944313   -0.094316    0.065941   -0.033257
   10.400000    2.999526    3.029161    2.983781   -0.036627    0.060098   -0.045809
   10.500000    2.909869    2.918506    2.971343    0.005113    0.081874    0.000056
   10.600000    2.857713    2.844370    2.946440    0.003336    0.092619    0.023385
   10.700000    2.810098    2.717690    2.765915    0.081820    0.065161   -0.026128
   10.800000    2.971168    2.932367    2.971047   -0.030333    0.014746   -0.004531
   10.900000    2.808001    2.838733    2.840849   -0.089585    0.094634    0.036561
   11.000000    2.754140    2.713172    2.670703   -0.024012    0.107823    0.017747
   11.100000    2.654123    2.551465    2.548604    0.012502    0.041526    0.015977
   11.200000    2.741968    2.536057    2.290093   -0.026451   -0.055981    0.021762
   11.300000    2.630510    2.510877    2.396794    0.079236   -0.061661    0.023522
   11.400000    2.470501    2.334445    2.371077    0.006360   -0.079506   -0.009535
   11.500000    2.524415    2.153659    2.172399   -0.013528   -0.079095    0.032105
   11.600000    2.435009    2.417382    2.242502   -0.017965   -0.128662    0.061923
   11.700000    2.403638    2.280614    2.197933   -0.026062    0.048624    0.072170
   11.800000    2.350475    2.179572    2.125659    0.028392   -0.036714    0.111387
   11.900000    2.213462    2.198089    2.032146    0.005725   -0.088511   -0.017501
   12.000000    2.220908    2.112333    1.980512    0.019478   -0.049683    0.030330
   12.100000    2.186112    2.080357    1.904259    0.042840   -0.077999    0.009067
   12.200000    2.143247    2.048108    1.959679   -0.050264   -0.041029   -0.045311
   12.500000    1.905422    1.889121    1.770043    0.007366   -0.031981    0.037581
   13.000000    1.646527    1.540041    1.414343   -0.029861   -0.084498    0.031506
   13.500000    1.328539    1.271377    1.332572   -0.038486    0.015008    0.090708
   14.000000    1.075532    1.111127    1.138039    0.036219   -0.004180    0.036161
   14.500000    0.866975    0.899857    0.992360   -0.041768   -0.001218   -0.021520
   15.000000    0.903195    0.860360    0.968457   -0.070179    0.017015    0.022247
   15.500000    0.863823    0.850240    0.925124   -0.027133    0.021548    0.029534
   16.000000    1.020870    0.950679    0.896302    0.015167    0.080439    0.037806
   16.500000    0.975015    0.941577    0.982877    0.025939    0.071733    0.013130
   17.000000    1.051836    1.027840    1.089999   -0.019203    0.069563   -0.009855
   17.500000    0.999375    1.074411    1.097919    0.003652   -0.055565    0.008767
   18.000000    1.049478    1.046793    1.040688    0.008390   -0.082040   -0.017298
   18.500000    1.152038    1.190678    1.143242    0.080574   -0.070691    0.013503
   19.000000    1.226855    1.280628    1.375738   -0.005051   -0.088069   -0.024743
   19.500000    1.400714    1.333818    1.494754   -0.010794   -0.034933    0.000554
   20.000000    1.410574    1.415266    1.561371   -0.032850    0.003816   -0.074254
   20.500000    1.586353    1.501581    1.560813   -0.049585    0.056621    0.005828
   21.000000    1.693922    1.664940    1.660092   -0.060948    0.061438    0.023645
   21.500000    1.826943    1.878093    1.818321    0.038456    0.071662   -0.001630
   22.000000    1.481905    1.549906    1.583869    0.011761    0.019878   -0.021813
   22.500000    1.541768    1.733725    1.540145   -0.042895    0.179745   -0.000566
```

Every transition under 30 eV was moved up by the 0.897 eV that brings the gap to HSE06's, with its dipole kept, and ε₁ was found again. That takes the mean static permittivity from 6.21 to 5.52, with principal values from 5.34 to 5.65.

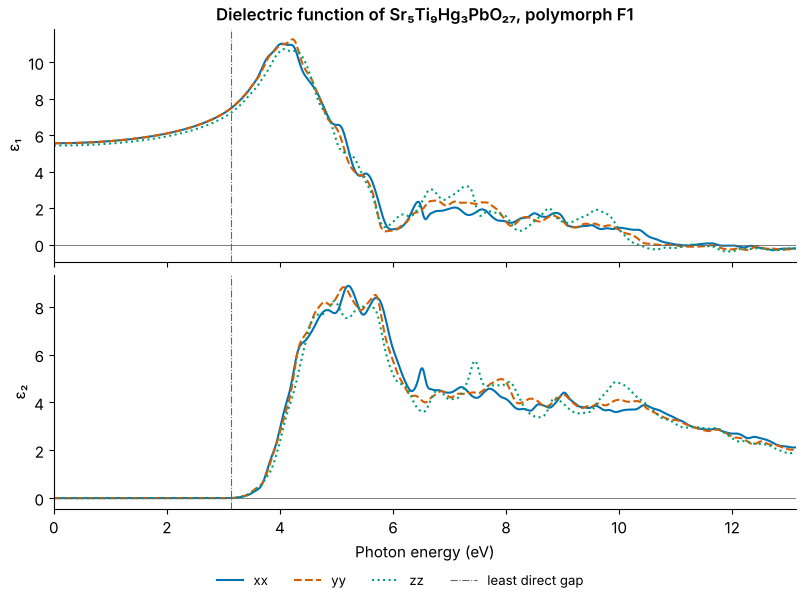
Ordering F1-200 (P1). The real (top) and imaginary (bottom) diagonal parts of the dielectric tensor from independent transitions in r²SCAN+rVV10, moved up by 0.90 eV to HSE06's gap, smoothed by 0.05 eV.

The table gives the tensor that results, in the axes above, each value as a mean over 0.02 eV. The complex index is n + ik = √ε, the absorption coefficient is α = 4πk/λ, and the reflectance face on is |(√ε − 1)/(√ε + 1)|². In the table n, k and α are those of the mean of the tensor's diagonal, and R is the mean over its three principal polarisations.

| Energy (eV) | ε₁ xx | ε₁ yy | ε₁ zz | ε₁ xy | ε₁ xz | ε₁ yz | ε₂ xx | ε₂ yy | ε₂ zz | ε₂ xy | ε₂ xz | ε₂ yz | n | k | α (1/µm) | R (%) |
| --- | --- | --- | --- | --- | --- | --- | --- | --- | --- | --- | --- | --- | --- | --- | --- | --- |
| 0.0 | 5.56 | 5.56 | 5.43 | 0.01 | -0.03 | -0.13 | 0.00 | 0.00 | 0.00 | 0.00 | 0.00 | 0.00 | 2.348 | 0.000 | 0.00 | 16.2 |
| 0.5 | 5.59 | 5.59 | 5.46 | 0.01 | -0.03 | -0.13 | 0.00 | 0.00 | 0.00 | 0.00 | 0.00 | 0.00 | 2.354 | 0.000 | 0.00 | 16.3 |
| 1.0 | 5.68 | 5.68 | 5.54 | 0.01 | -0.04 | -0.14 | 0.00 | 0.00 | 0.00 | 0.00 | 0.00 | 0.00 | 2.373 | 0.000 | 0.00 | 16.6 |
| 1.5 | 5.84 | 5.84 | 5.69 | 0.01 | -0.04 | -0.15 | 0.00 | 0.00 | 0.00 | 0.00 | 0.00 | 0.00 | 2.406 | 0.000 | 0.00 | 17.0 |
| 2.0 | 6.09 | 6.10 | 5.94 | 0.01 | -0.04 | -0.17 | 0.00 | 0.00 | 0.00 | 0.00 | 0.00 | 0.00 | 2.458 | 0.000 | 0.00 | 17.8 |
| 2.2 | 6.23 | 6.24 | 6.07 | 0.01 | -0.05 | -0.17 | 0.00 | 0.00 | 0.00 | 0.00 | 0.00 | 0.00 | 2.486 | 0.000 | 0.00 | 18.2 |
| 2.3 | 6.31 | 6.32 | 6.14 | 0.01 | -0.05 | -0.18 | 0.00 | 0.00 | 0.00 | 0.00 | 0.00 | 0.00 | 2.502 | 0.000 | 0.00 | 18.4 |
| 2.4 | 6.40 | 6.40 | 6.23 | 0.01 | -0.05 | -0.19 | 0.00 | 0.00 | 0.00 | 0.00 | 0.00 | 0.00 | 2.519 | 0.000 | 0.00 | 18.6 |
| 2.5 | 6.50 | 6.50 | 6.32 | 0.01 | -0.05 | -0.19 | 0.00 | 0.00 | 0.00 | 0.00 | 0.00 | 0.00 | 2.538 | 0.000 | 0.00 | 18.9 |
| 2.6 | 6.61 | 6.61 | 6.42 | 0.01 | -0.06 | -0.20 | 0.00 | 0.00 | 0.00 | 0.00 | 0.00 | 0.00 | 2.558 | 0.000 | 0.00 | 19.2 |
| 2.7 | 6.73 | 6.73 | 6.53 | 0.01 | -0.06 | -0.21 | 0.00 | 0.00 | 0.00 | 0.00 | 0.00 | 0.00 | 2.581 | 0.000 | 0.00 | 19.5 |
| 2.8 | 6.86 | 6.87 | 6.66 | 0.01 | -0.06 | -0.22 | 0.00 | 0.00 | 0.00 | 0.00 | 0.00 | 0.00 | 2.607 | 0.000 | 0.00 | 19.8 |
| 2.9 | 7.01 | 7.02 | 6.80 | 0.02 | -0.07 | -0.23 | 0.00 | 0.00 | 0.00 | 0.00 | 0.00 | 0.00 | 2.635 | 0.000 | 0.00 | 20.2 |
| 3.0 | 7.19 | 7.19 | 6.96 | 0.02 | -0.07 | -0.25 | 0.00 | 0.00 | 0.00 | 0.00 | 0.00 | 0.00 | 2.667 | 0.000 | 0.00 | 20.7 |
| 3.1 | 7.39 | 7.40 | 7.15 | 0.02 | -0.08 | -0.27 | 0.00 | 0.00 | 0.00 | 0.00 | 0.00 | 0.00 | 2.704 | 0.000 | 0.00 | 21.2 |
| 3.2 | 7.64 | 7.65 | 7.38 | 0.03 | -0.08 | -0.29 | 0.01 | 0.01 | 0.00 | 0.00 | 0.00 | 0.00 | 2.748 | 0.001 | 0.04 | 21.7 |
| 3.3 | 7.93 | 7.95 | 7.65 | 0.03 | -0.09 | -0.32 | 0.04 | 0.05 | 0.03 | 0.02 | 0.00 | 0.00 | 2.800 | 0.007 | 0.23 | 22.4 |
| 3.4 | 8.25 | 8.28 | 7.98 | 0.03 | -0.10 | -0.37 | 0.10 | 0.12 | 0.10 | 0.02 | 0.00 | -0.01 | 2.859 | 0.018 | 0.63 | 23.2 |
| 3.5 | 8.69 | 8.72 | 8.37 | 0.04 | -0.12 | -0.40 | 0.20 | 0.24 | 0.26 | 0.04 | 0.00 | -0.03 | 2.932 | 0.040 | 1.41 | 24.1 |
| 3.6 | 9.09 | 9.07 | 8.66 | -0.03 | -0.13 | -0.46 | 0.35 | 0.45 | 0.40 | 0.05 | -0.04 | -0.07 | 2.991 | 0.067 | 2.43 | 24.9 |
| 3.7 | 9.87 | 9.69 | 9.22 | 0.03 | -0.14 | -0.49 | 0.60 | 0.65 | 0.66 | 0.04 | -0.06 | -0.10 | 3.099 | 0.102 | 3.84 | 26.2 |
| 3.8 | 10.43 | 10.42 | 9.62 | 0.03 | -0.14 | -0.59 | 1.38 | 1.19 | 0.91 | 0.06 | -0.02 | -0.16 | 3.192 | 0.181 | 6.98 | 27.4 |
| 3.9 | 10.56 | 10.56 | 10.19 | -0.12 | -0.10 | -0.76 | 1.98 | 1.93 | 1.46 | 0.08 | -0.07 | -0.32 | 3.242 | 0.276 | 10.92 | 28.2 |
| 4.0 | 11.02 | 10.92 | 10.50 | -0.02 | -0.21 | -0.73 | 2.93 | 2.71 | 2.26 | -0.06 | -0.05 | -0.54 | 3.312 | 0.398 | 16.12 | 29.3 |
| 4.1 | 10.94 | 10.98 | 10.75 | -0.08 | -0.25 | -0.51 | 3.96 | 3.65 | 3.49 | 0.03 | -0.12 | -1.01 | 3.346 | 0.553 | 22.96 | 30.3 |
| 4.2 | 10.96 | 11.28 | 10.62 | -0.12 | -0.28 | -0.09 | 4.66 | 4.33 | 4.06 | 0.03 | -0.34 | -0.99 | 3.372 | 0.645 | 27.45 | 31.0 |
| 4.3 | 10.44 | 10.95 | 10.60 | 0.00 | -0.02 | 0.28 | 6.21 | 6.15 | 4.90 | -0.37 | -0.49 | -0.62 | 3.375 | 0.852 | 37.15 | 32.1 |
| 4.4 | 9.44 | 9.87 | 10.32 | 0.19 | 0.20 | -0.12 | 6.52 | 6.73 | 6.04 | 0.10 | -0.27 | -0.28 | 3.291 | 0.977 | 43.57 | 32.1 |
| 4.5 | 9.07 | 9.37 | 9.68 | -0.09 | 0.10 | -0.28 | 6.76 | 7.00 | 6.96 | 0.13 | -0.03 | -0.65 | 3.241 | 1.066 | 48.61 | 32.2 |
| 4.6 | 8.65 | 8.81 | 8.64 | -0.25 | -0.03 | 0.06 | 7.07 | 7.73 | 7.64 | -0.19 | -0.03 | -0.97 | 3.176 | 1.177 | 54.89 | 32.5 |
| 4.7 | 8.08 | 8.00 | 7.60 | 0.18 | -0.07 | 0.34 | 7.64 | 8.00 | 7.61 | -0.28 | -0.20 | -0.58 | 3.079 | 1.259 | 59.99 | 32.4 |
| 4.8 | 7.38 | 7.15 | 7.22 | 0.17 | -0.11 | 0.30 | 7.88 | 8.40 | 7.75 | -0.03 | -0.16 | -0.46 | 3.005 | 1.333 | 64.86 | 32.6 |
| 4.9 | 6.66 | 6.72 | 6.74 | 0.14 | -0.13 | 0.18 | 7.81 | 7.86 | 7.97 | 0.00 | -0.28 | -0.43 | 2.920 | 1.350 | 67.02 | 32.0 |
| 5.0 | 6.51 | 6.29 | 5.52 | -0.12 | 0.10 | 0.30 | 7.80 | 8.45 | 8.53 | -0.03 | -0.28 | -0.69 | 2.861 | 1.443 | 73.15 | 32.7 |
| 5.1 | 6.58 | 5.51 | 5.04 | 0.31 | 0.09 | 0.49 | 8.40 | 8.90 | 7.73 | -0.21 | -0.21 | -0.65 | 2.813 | 1.483 | 76.67 | 32.8 |
| 5.2 | 5.41 | 4.51 | 5.06 | 0.14 | 0.06 | 0.61 | 9.04 | 8.86 | 7.56 | 0.14 | -0.34 | -0.15 | 2.724 | 1.558 | 82.10 | 33.1 |
| 5.3 | 4.21 | 4.14 | 4.89 | 0.09 | 0.11 | 0.48 | 8.64 | 8.23 | 7.71 | 0.01 | -0.42 | 0.12 | 2.619 | 1.564 | 84.02 | 32.6 |
| 5.4 | 3.67 | 3.74 | 4.21 | 0.09 | 0.48 | 0.28 | 7.89 | 7.78 | 8.14 | -0.09 | -0.52 | 0.12 | 2.520 | 1.574 | 86.16 | 32.2 |
| 5.5 | 4.00 | 3.79 | 3.53 | 0.16 | 0.66 | 0.26 | 7.52 | 7.96 | 8.02 | 0.11 | -0.07 | -0.04 | 2.497 | 1.569 | 87.46 | 32.1 |
| 5.6 | 3.74 | 3.18 | 3.00 | 0.05 | 0.58 | 0.23 | 8.11 | 8.31 | 7.96 | -0.01 | 0.07 | 0.02 | 2.457 | 1.653 | 93.83 | 33.2 |
| 5.7 | 2.84 | 2.32 | 1.84 | 0.44 | 0.27 | 0.15 | 8.23 | 8.51 | 7.98 | 0.23 | 0.36 | 0.14 | 2.334 | 1.765 | 101.96 | 34.5 |
| 5.8 | 1.67 | 0.67 | 0.94 | 0.04 | 0.02 | -0.04 | 8.23 | 7.50 | 7.01 | 0.24 | 0.27 | -0.07 | 2.092 | 1.812 | 106.51 | 34.9 |
| 5.9 | 0.85 | 0.74 | 1.01 | 0.03 | 0.07 | -0.03 | 7.19 | 6.33 | 5.77 | 0.27 | -0.03 | 0.02 | 1.917 | 1.677 | 100.26 | 32.2 |
| 6.0 | 0.89 | 0.75 | 1.20 | -0.16 | 0.14 | -0.04 | 6.19 | 5.79 | 5.14 | 0.28 | 0.10 | -0.07 | 1.835 | 1.556 | 94.60 | 29.7 |
| 6.1 | 0.86 | 0.91 | 1.64 | -0.25 | 0.14 | -0.10 | 5.64 | 5.12 | 4.84 | 0.35 | 0.16 | -0.10 | 1.797 | 1.447 | 89.43 | 27.5 |
| 6.2 | 1.11 | 1.10 | 1.75 | -0.44 | -0.05 | -0.03 | 4.96 | 4.80 | 4.75 | -0.03 | 0.10 | -0.50 | 1.780 | 1.358 | 85.36 | 25.7 |
| 6.3 | 1.52 | 1.50 | 1.47 | -0.18 | 0.04 | 0.19 | 4.44 | 4.22 | 4.42 | -0.23 | 0.08 | -0.34 | 1.748 | 1.247 | 79.64 | 23.2 |
| 6.4 | 2.38 | 1.80 | 1.80 | -0.10 | 0.12 | 0.18 | 4.55 | 4.33 | 3.76 | -0.11 | 0.07 | -0.18 | 1.824 | 1.155 | 74.89 | 21.6 |
| 6.5 | 3.52 | 1.97 | 2.29 | -0.61 | 0.13 | 0.31 | 6.06 | 4.14 | 3.61 | -0.41 | 0.13 | -0.25 | 1.984 | 1.160 | 76.41 | 22.5 |
| 6.6 | 1.74 | 2.39 | 2.99 | -0.13 | -0.02 | 0.31 | 4.14 | 3.90 | 3.61 | -0.05 | 0.11 | 0.01 | 1.860 | 1.043 | 69.80 | 20.0 |
| 6.7 | 1.66 | 2.36 | 3.03 | 0.02 | 0.03 | 0.24 | 4.47 | 4.20 | 4.27 | -0.25 | 0.01 | 0.00 | 1.905 | 1.132 | 76.90 | 21.8 |
| 6.8 | 1.82 | 2.40 | 2.57 | 0.16 | 0.05 | 0.25 | 4.56 | 4.40 | 4.59 | -0.27 | 0.03 | 0.00 | 1.913 | 1.182 | 81.43 | 22.7 |
| 6.9 | 1.83 | 2.11 | 2.40 | 0.10 | 0.03 | 0.24 | 4.38 | 4.49 | 4.38 | -0.07 | 0.11 | 0.05 | 1.872 | 1.180 | 82.52 | 22.4 |
| 7.0 | 1.94 | 2.19 | 2.64 | 0.08 | -0.01 | 0.22 | 4.41 | 4.18 | 4.09 | -0.12 | 0.07 | 0.13 | 1.878 | 1.126 | 79.87 | 21.4 |
| 7.1 | 2.03 | 2.42 | 2.68 | 0.04 | 0.03 | 0.17 | 4.46 | 4.30 | 4.07 | -0.18 | 0.08 | 0.23 | 1.906 | 1.121 | 80.69 | 21.5 |
| 7.2 | 1.88 | 2.20 | 3.02 | 0.26 | -0.02 | 0.04 | 4.68 | 4.39 | 4.31 | -0.19 | 0.16 | 0.23 | 1.925 | 1.158 | 84.51 | 22.4 |
| 7.3 | 1.58 | 2.23 | 3.14 | 0.31 | -0.13 | -0.25 | 4.51 | 4.38 | 4.80 | -0.01 | 0.27 | 0.44 | 1.928 | 1.184 | 87.61 | 23.0 |
| 7.4 | 1.63 | 2.31 | 3.29 | 0.28 | -0.31 | -0.70 | 4.20 | 4.40 | 5.46 | 0.04 | 0.11 | -0.10 | 1.960 | 1.197 | 89.74 | 23.4 |
| 7.5 | 1.86 | 2.19 | 1.44 | 0.27 | -0.25 | 0.02 | 4.11 | 4.26 | 5.56 | 0.10 | -0.11 | -0.45 | 1.847 | 1.258 | 95.59 | 23.6 |
| 7.6 | 1.90 | 2.18 | 1.59 | 0.16 | -0.07 | 0.12 | 4.42 | 4.55 | 4.70 | 0.21 | -0.26 | -0.18 | 1.847 | 1.233 | 94.99 | 23.3 |
| 7.7 | 1.72 | 2.35 | 1.97 | 0.12 | -0.05 | 0.10 | 4.67 | 4.91 | 4.85 | 0.12 | -0.16 | -0.08 | 1.902 | 1.266 | 98.77 | 24.1 |
| 7.8 | 1.46 | 2.09 | 1.81 | 0.20 | 0.02 | 0.00 | 4.46 | 4.79 | 4.62 | 0.19 | -0.18 | -0.12 | 1.836 | 1.259 | 99.56 | 23.8 |
| 7.9 | 1.30 | 1.72 | 1.54 | 0.13 | 0.04 | 0.10 | 4.13 | 4.95 | 4.64 | 0.37 | -0.13 | -0.17 | 1.780 | 1.284 | 102.78 | 24.0 |
| 8.0 | 1.27 | 1.22 | 1.58 | 0.00 | 0.22 | 0.05 | 4.14 | 4.87 | 4.81 | 0.28 | -0.12 | -0.18 | 1.755 | 1.312 | 106.39 | 24.6 |
| 8.1 | 1.15 | 0.93 | 1.03 | -0.14 | 0.09 | 0.15 | 3.90 | 4.37 | 4.97 | 0.21 | 0.12 | -0.37 | 1.669 | 1.323 | 108.62 | 24.6 |
| 8.2 | 1.32 | 1.31 | 0.79 | -0.10 | 0.01 | 0.36 | 3.68 | 3.87 | 4.35 | 0.09 | 0.03 | -0.01 | 1.623 | 1.223 | 101.65 | 22.6 |
| 8.3 | 1.51 | 1.52 | 0.76 | -0.08 | 0.00 | 0.22 | 3.78 | 4.05 | 3.90 | 0.08 | -0.04 | 0.05 | 1.639 | 1.194 | 100.42 | 22.0 |
| 8.4 | 1.47 | 1.53 | 0.99 | 0.03 | 0.06 | 0.19 | 3.62 | 4.18 | 3.54 | 0.08 | -0.05 | 0.13 | 1.634 | 1.157 | 98.53 | 21.1 |
| 8.5 | 1.81 | 1.34 | 1.25 | 0.08 | 0.08 | 0.00 | 3.72 | 4.08 | 3.42 | 0.03 | -0.07 | 0.26 | 1.656 | 1.129 | 97.24 | 20.5 |
| 8.6 | 1.49 | 1.18 | 1.56 | 0.08 | 0.19 | -0.21 | 3.89 | 3.93 | 3.36 | 0.13 | -0.01 | 0.07 | 1.643 | 1.134 | 98.86 | 20.6 |
| 8.7 | 1.51 | 1.44 | 1.89 | 0.01 | 0.11 | -0.24 | 3.90 | 3.83 | 3.43 | 0.28 | 0.19 | -0.04 | 1.684 | 1.105 | 97.42 | 20.1 |
| 8.8 | 1.76 | 1.68 | 2.03 | -0.09 | -0.04 | -0.08 | 3.74 | 3.91 | 4.15 | 0.26 | 0.18 | -0.50 | 1.755 | 1.122 | 100.04 | 20.6 |
| 8.9 | 1.77 | 1.50 | 1.41 | -0.20 | -0.02 | 0.33 | 4.00 | 4.11 | 4.16 | 0.18 | 0.04 | -0.31 | 1.722 | 1.188 | 107.13 | 22.0 |
| 9.0 | 1.67 | 1.43 | 1.25 | -0.10 | 0.05 | 0.30 | 4.34 | 4.22 | 3.89 | 0.16 | 0.08 | 0.05 | 1.710 | 1.214 | 110.71 | 22.5 |
| 9.1 | 0.89 | 0.90 | 1.13 | -0.23 | -0.13 | 0.13 | 4.10 | 4.09 | 3.65 | 0.01 | 0.08 | 0.03 | 1.587 | 1.244 | 114.71 | 23.0 |
| 9.2 | 0.86 | 0.85 | 1.13 | -0.17 | -0.16 | 0.07 | 4.00 | 3.95 | 3.52 | 0.05 | 0.02 | -0.01 | 1.564 | 1.223 | 114.08 | 22.5 |
| 9.3 | 0.92 | 0.94 | 1.29 | -0.21 | -0.11 | 0.13 | 3.73 | 3.69 | 3.54 | -0.03 | -0.06 | 0.09 | 1.557 | 1.173 | 110.57 | 21.4 |
| 9.4 | 0.96 | 1.21 | 1.55 | -0.01 | -0.07 | -0.06 | 3.79 | 3.80 | 3.61 | -0.13 | -0.08 | 0.08 | 1.608 | 1.161 | 110.58 | 21.1 |
| 9.5 | 1.06 | 1.05 | 1.67 | 0.10 | -0.01 | -0.19 | 3.70 | 3.79 | 3.50 | -0.02 | -0.16 | -0.04 | 1.602 | 1.143 | 110.07 | 20.8 |
| 9.6 | 0.88 | 1.18 | 1.96 | 0.02 | 0.05 | -0.13 | 3.93 | 3.98 | 3.96 | 0.22 | -0.06 | -0.12 | 1.661 | 1.190 | 115.83 | 22.0 |
| 9.7 | 0.78 | 0.92 | 1.79 | -0.16 | 0.09 | -0.06 | 3.77 | 3.93 | 4.29 | 0.19 | 0.04 | -0.31 | 1.632 | 1.224 | 120.36 | 22.7 |
| 9.8 | 0.98 | 1.08 | 1.68 | -0.13 | -0.05 | 0.08 | 3.71 | 3.87 | 4.47 | 0.04 | -0.05 | -0.29 | 1.651 | 1.216 | 120.76 | 22.4 |
| 9.9 | 0.83 | 0.97 | 1.37 | -0.16 | 0.10 | 0.10 | 3.56 | 4.07 | 4.86 | 0.13 | -0.06 | -0.39 | 1.636 | 1.272 | 127.65 | 23.5 |
| 10.0 | 0.92 | 0.81 | 0.80 | -0.22 | 0.04 | 0.37 | 3.57 | 4.10 | 4.76 | 0.09 | 0.04 | -0.28 | 1.593 | 1.301 | 131.82 | 24.2 |
| 10.1 | 0.87 | 0.60 | 0.49 | -0.31 | -0.09 | 0.43 | 3.67 | 4.00 | 4.70 | -0.05 | 0.04 | -0.04 | 1.553 | 1.327 | 135.86 | 25.0 |
| 10.2 | 0.81 | 0.56 | 0.18 | -0.14 | 0.03 | 0.36 | 3.71 | 4.03 | 4.50 | -0.18 | -0.11 | 0.01 | 1.521 | 1.341 | 138.62 | 25.4 |
| 10.3 | 0.78 | 0.42 | 0.04 | -0.09 | -0.02 | 0.33 | 3.64 | 4.00 | 4.19 | -0.14 | -0.04 | 0.15 | 1.480 | 1.333 | 139.13 | 25.4 |
| 10.4 | 0.79 | 0.11 | -0.05 | 0.01 | 0.08 | 0.24 | 3.91 | 4.00 | 4.08 | -0.10 | -0.13 | 0.22 | 1.465 | 1.365 | 143.85 | 26.4 |
| 10.5 | 0.48 | 0.07 | -0.22 | 0.01 | 0.11 | 0.16 | 3.89 | 3.71 | 3.89 | -0.02 | 0.00 | 0.26 | 1.404 | 1.365 | 145.23 | 26.7 |
| 10.6 | 0.34 | 0.01 | -0.25 | -0.05 | 0.04 | 0.05 | 3.73 | 3.65 | 3.70 | -0.02 | 0.08 | 0.16 | 1.366 | 1.353 | 145.34 | 26.5 |
| 10.7 | 0.21 | -0.01 | -0.28 | -0.05 | 0.01 | 0.02 | 3.73 | 3.53 | 3.43 | -0.01 | -0.03 | 0.13 | 1.330 | 1.339 | 145.26 | 26.4 |
| 10.8 | 0.11 | -0.03 | -0.16 | -0.08 | 0.08 | 0.05 | 3.55 | 3.32 | 3.28 | -0.02 | 0.04 | 0.07 | 1.295 | 1.306 | 142.92 | 25.8 |
| 10.9 | 0.07 | -0.03 | -0.17 | -0.07 | -0.03 | -0.01 | 3.44 | 3.29 | 3.28 | -0.11 | 0.06 | 0.07 | 1.283 | 1.301 | 143.70 | 25.7 |
| 11.0 | -0.02 | -0.02 | -0.20 | -0.03 | -0.02 | 0.10 | 3.30 | 3.24 | 3.04 | -0.09 | -0.04 | 0.10 | 1.247 | 1.279 | 142.60 | 25.4 |
| 11.1 | -0.03 | -0.17 | -0.17 | -0.02 | -0.01 | 0.00 | 3.23 | 3.16 | 2.97 | -0.10 | -0.04 | 0.17 | 1.224 | 1.274 | 143.27 | 25.5 |
| 11.2 | -0.07 | -0.12 | 0.01 | 0.04 | 0.04 | -0.02 | 3.05 | 3.06 | 2.95 | -0.09 | -0.03 | 0.07 | 1.217 | 1.241 | 140.86 | 24.6 |
| 11.3 | 0.00 | -0.09 | 0.03 | 0.05 | 0.04 | 0.00 | 3.01 | 3.04 | 2.99 | -0.04 | -0.05 | 0.06 | 1.223 | 1.231 | 141.04 | 24.2 |
| 11.4 | 0.02 | -0.12 | -0.06 | 0.06 | 0.09 | 0.04 | 2.92 | 2.92 | 2.98 | 0.01 | 0.00 | 0.08 | 1.201 | 1.223 | 141.32 | 24.3 |
| 11.5 | 0.03 | -0.10 | -0.07 | 0.02 | 0.03 | -0.03 | 2.86 | 2.84 | 2.94 | 0.00 | 0.03 | 0.09 | 1.190 | 1.210 | 140.98 | 23.9 |
| 11.6 | 0.06 | -0.03 | -0.08 | -0.01 | 0.02 | -0.04 | 2.82 | 2.73 | 2.79 | 0.08 | -0.03 | 0.06 | 1.175 | 1.182 | 138.99 | 23.3 |
| 11.7 | 0.07 | -0.05 | -0.12 | -0.07 | 0.02 | -0.02 | 2.96 | 2.91 | 2.96 | -0.03 | -0.01 | 0.02 | 1.205 | 1.221 | 144.74 | 24.1 |
| 11.8 | -0.09 | -0.22 | -0.41 | -0.01 | 0.09 | 0.01 | 2.80 | 2.84 | 2.84 | -0.08 | 0.04 | 0.09 | 1.139 | 1.241 | 148.41 | 25.5 |
| 11.9 | -0.05 | -0.27 | -0.38 | 0.05 | 0.04 | -0.07 | 2.75 | 2.71 | 2.66 | -0.03 | 0.02 | 0.11 | 1.114 | 1.215 | 146.54 | 25.1 |
| 12.0 | -0.05 | -0.29 | -0.41 | -0.01 | 0.03 | -0.18 | 2.66 | 2.54 | 2.54 | 0.02 | 0.02 | 0.04 | 1.083 | 1.191 | 144.88 | 24.9 |
| 12.1 | -0.09 | -0.22 | -0.23 | 0.01 | 0.04 | -0.06 | 2.73 | 2.53 | 2.30 | -0.03 | 0.02 | -0.05 | 1.083 | 1.164 | 142.73 | 24.0 |
| 12.2 | -0.16 | -0.27 | -0.18 | 0.01 | 0.03 | -0.10 | 2.63 | 2.51 | 2.41 | 0.08 | 0.03 | -0.06 | 1.078 | 1.168 | 144.44 | 24.2 |
| 12.3 | -0.06 | -0.31 | -0.23 | -0.05 | 0.01 | -0.10 | 2.47 | 2.32 | 2.37 | 0.01 | -0.01 | -0.08 | 1.048 | 1.139 | 141.98 | 23.8 |
| 12.4 | -0.18 | -0.12 | -0.21 | -0.03 | 0.07 | -0.03 | 2.52 | 2.15 | 2.18 | -0.01 | 0.04 | -0.08 | 1.030 | 1.110 | 139.47 | 23.1 |
| 12.5 | -0.23 | -0.15 | -0.25 | -0.07 | 0.05 | 0.07 | 2.46 | 2.42 | 2.25 | -0.02 | 0.06 | -0.12 | 1.043 | 1.140 | 144.47 | 23.8 |
| 12.6 | -0.28 | -0.24 | -0.22 | 0.03 | 0.00 | 0.04 | 2.42 | 2.29 | 2.22 | -0.02 | 0.07 | 0.05 | 1.018 | 1.134 | 144.81 | 24.0 |
| 12.7 | -0.33 | -0.21 | -0.36 | -0.03 | -0.05 | -0.10 | 2.34 | 2.18 | 2.11 | 0.03 | 0.10 | -0.04 | 0.982 | 1.126 | 144.89 | 24.4 |
| 12.8 | -0.27 | -0.24 | -0.30 | 0.00 | -0.03 | 0.00 | 2.22 | 2.20 | 2.04 | 0.00 | -0.03 | -0.09 | 0.974 | 1.105 | 143.34 | 23.9 |
| 12.9 | -0.22 | -0.29 | -0.30 | -0.04 | 0.05 | 0.00 | 2.20 | 2.11 | 1.97 | 0.02 | 0.03 | -0.05 | 0.961 | 1.091 | 142.60 | 23.7 |
| 13.0 | -0.27 | -0.27 | -0.25 | -0.07 | -0.02 | 0.06 | 2.16 | 2.06 | 1.89 | 0.04 | 0.01 | -0.08 | 0.947 | 1.076 | 141.71 | 23.4 |
| 13.1 | -0.21 | -0.25 | -0.19 | -0.07 | 0.02 | 0.05 | 2.13 | 2.04 | 1.94 | -0.05 | -0.05 | -0.04 | 0.958 | 1.064 | 141.29 | 22.9 |
| 13.5 | -0.20 | -0.23 | -0.22 | -0.07 | -0.04 | 0.02 | 1.90 | 1.75 | 1.72 | -0.08 | 0.09 | 0.03 | 0.892 | 1.005 | 137.50 | 22.3 |
| 14.0 | -0.33 | -0.14 | 0.02 | -0.03 | -0.04 | 0.10 | 1.62 | 1.44 | 1.38 | -0.12 | 0.00 | -0.09 | 0.817 | 0.904 | 128.34 | 20.6 |
| 14.5 | -0.18 | -0.05 | 0.04 | 0.04 | -0.04 | 0.06 | 1.18 | 1.18 | 1.15 | 0.00 | 0.04 | 0.04 | 0.745 | 0.786 | 115.52 | 18.7 |
| 15.0 | -0.01 | 0.06 | 0.18 | 0.00 | -0.02 | 0.03 | 1.01 | 1.07 | 1.15 | -0.01 | 0.03 | -0.01 | 0.760 | 0.709 | 107.81 | 15.7 |
| 15.5 | 0.36 | 0.32 | 0.33 | -0.02 | -0.01 | 0.03 | 0.90 | 0.92 | 1.01 | -0.04 | -0.01 | 0.00 | 0.819 | 0.576 | 90.51 | 10.0 |
| 16.0 | 0.45 | 0.52 | 0.55 | 0.05 | -0.02 | 0.05 | 0.90 | 0.82 | 0.97 | -0.04 | 0.01 | -0.02 | 0.876 | 0.512 | 82.96 | 7.4 |
| 16.5 | 0.65 | 0.65 | 0.66 | 0.03 | 0.00 | 0.07 | 0.85 | 0.85 | 0.90 | 0.02 | 0.02 | 0.04 | 0.932 | 0.465 | 77.74 | 5.6 |
| 17.0 | 0.76 | 0.81 | 0.83 | -0.01 | -0.02 | 0.03 | 1.07 | 0.96 | 0.97 | 0.02 | 0.00 | 0.17 | 1.020 | 0.488 | 84.15 | 5.5 |
| 17.5 | 0.89 | 0.88 | 0.88 | 0.03 | 0.00 | -0.05 | 0.88 | 0.87 | 0.94 | 0.03 | 0.02 | 0.02 | 1.034 | 0.434 | 76.93 | 4.4 |
| 18.0 | 0.85 | 0.96 | 0.88 | 0.02 | -0.03 | -0.07 | 0.99 | 0.95 | 1.07 | -0.04 | -0.02 | 0.02 | 1.060 | 0.475 | 86.59 | 5.2 |
| 18.5 | 1.00 | 1.03 | 1.00 | 0.02 | -0.02 | -0.02 | 1.07 | 1.16 | 1.12 | -0.04 | 0.01 | 0.01 | 1.122 | 0.499 | 93.51 | 5.5 |
| 19.0 | 1.04 | 1.06 | 1.00 | 0.03 | -0.04 | -0.02 | 1.11 | 1.05 | 1.06 | 0.01 | -0.03 | -0.06 | 1.124 | 0.478 | 92.06 | 5.2 |
| 19.5 | 1.14 | 1.11 | 1.15 | -0.03 | -0.04 | 0.03 | 1.19 | 1.24 | 1.14 | 0.02 | 0.01 | -0.05 | 1.178 | 0.506 | 99.93 | 5.8 |
| 20.0 | 1.14 | 1.13 | 1.18 | 0.03 | 0.00 | 0.05 | 1.28 | 1.37 | 1.45 | 0.00 | 0.00 | -0.05 | 1.212 | 0.564 | 114.38 | 7.0 |
| 20.5 | 1.01 | 1.09 | 0.97 | -0.01 | -0.01 | 0.09 | 1.33 | 1.34 | 1.41 | 0.01 | 0.02 | -0.01 | 1.168 | 0.582 | 121.01 | 7.3 |
| 21.0 | 1.11 | 1.10 | 0.93 | -0.03 | 0.01 | 0.11 | 1.48 | 1.39 | 1.45 | -0.03 | -0.04 | -0.01 | 1.188 | 0.604 | 128.65 | 7.8 |
| 21.5 | 1.02 | 1.08 | 1.00 | 0.05 | -0.01 | 0.07 | 1.65 | 1.64 | 1.53 | -0.02 | -0.02 | 0.05 | 1.214 | 0.663 | 144.39 | 9.1 |
| 22.0 | 0.93 | 0.98 | 0.93 | 0.09 | -0.03 | 0.01 | 1.61 | 1.70 | 1.64 | -0.03 | 0.00 | 0.02 | 1.194 | 0.692 | 154.23 | 9.8 |
| 22.5 | 0.72 | 0.71 | 0.80 | 0.02 | 0.04 | 0.04 | 1.89 | 1.84 | 1.83 | -0.01 | 0.01 | 0.12 | 1.170 | 0.792 | 180.52 | 12.3 |
| 23.0 | 0.58 | 0.56 | 0.51 | -0.02 | -0.01 | 0.08 | 1.44 | 1.44 | 1.52 | -0.03 | -0.03 | 0.02 | 1.029 | 0.712 | 166.07 | 11.0 |
| 23.5 | 0.90 | 0.91 | 0.86 | 0.15 | -0.03 | 0.08 | 1.59 | 1.78 | 1.55 | 0.00 | 0.00 | 0.17 | 1.174 | 0.699 | 166.40 | 10.0 |

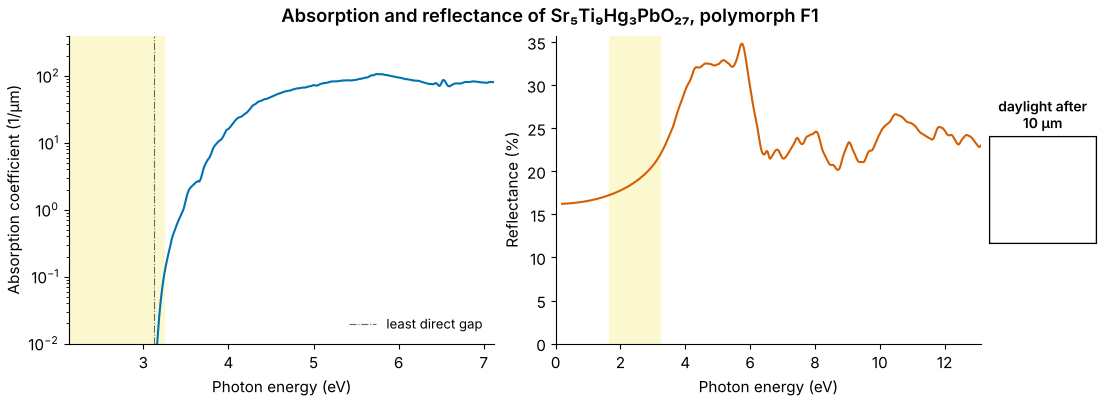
Ordering F1-200 (P1). The absorption coefficient of the mean permittivity (left), and the reflectance face on as a mean over polarisations, smoothed by 0.05 eV (middle), moved up by 0.90 eV to HSE06's gap. Yellow marks the visible range. The square is the colour of daylight after 10 µm of the crystal, with no loss to reflection.

Daylight that has passed 10 µm of the crystal has the CIELAB coordinates L* 100, a* 0, b* 0, which is colourless. With no shift it has L* 89, a* 9, b* 139, which is yellow. Daylight and the eye are the CIE's standards, D65 and the observer of 1931. Excitons, which are left out, absorb below the gap, and so could colour it.

These are the most prominent peaks of the mean ε₂ between bands below 13 eV, after smoothing by 0.1 eV. The shares are those of the transitions within 0.25 eV of each, by the shells on which they start and end.

| Energy (eV) | ε₂ | Largest shares |
| --- | --- | --- |
| 5.16 | 8.28 | O p → Ti d 66% and O p → O p 12% |

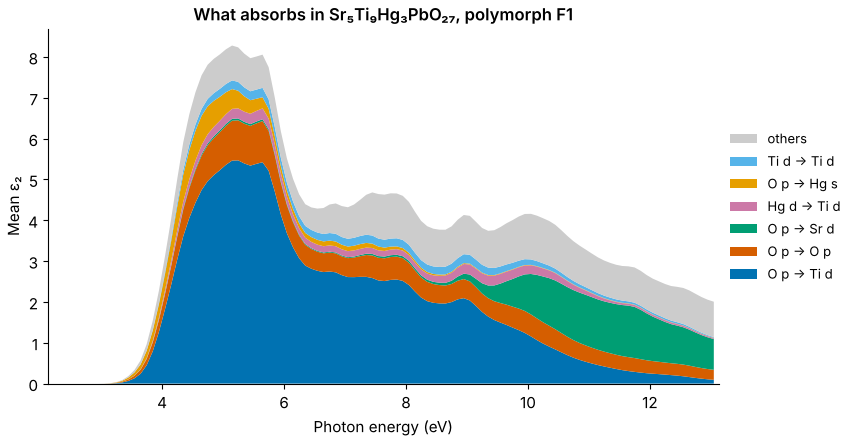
Ordering F1-200 (P1). The mean ε₂, moved up by 0.90 eV to HSE06's gap, smoothed by 0.1 eV and split by the shells on which its transitions start and end. The shares are those at the coarser mesh's points, by the states' weights in the atoms' spheres.

#### Energy loss and films

A fast electron loses energy in proportion to −Im(1/ε), which peaks at a plasmon, where ε₁ passes through zero. A peak at which ε₁ stays far from zero comes from transitions between bands, and the main plasmon can lie above the range shown. Local fields, which are left out, move such peaks, and transitions above 30 eV count here only by their static part.

A free-standing film of thickness d passes the share |(1 − r²) e^(iδ) / (1 − r² e^(2iδ))|² of the light, with r = (√ε − 1)/(√ε + 1) and δ = 2π √ε d/λ. The table gives it in %, for the mean permittivity.

| Wavelength (nm) | 50 nm | 200 nm | 1000 nm |
| --- | --- | --- | --- |
| 193 | 1.8 | 0.0 | 0.0 |
| 248 | 1.5 | 0.0 | 0.0 |
| 355 | 64.3 | 38.8 | 14.0 |
| 405 | 49.6 | 48.9 | 55.8 |
| 486 | 46.4 | 90.5 | 46.3 |
| 589 | 49.9 | 56.6 | 51.2 |
| 656 | 53.2 | 49.1 | 49.7 |
| 1064 | 71.3 | 90.9 | 51.1 |
| 1550 | 83.3 | 54.5 | 97.7 |
| 2500 | 92.7 | 55.6 | 89.3 |

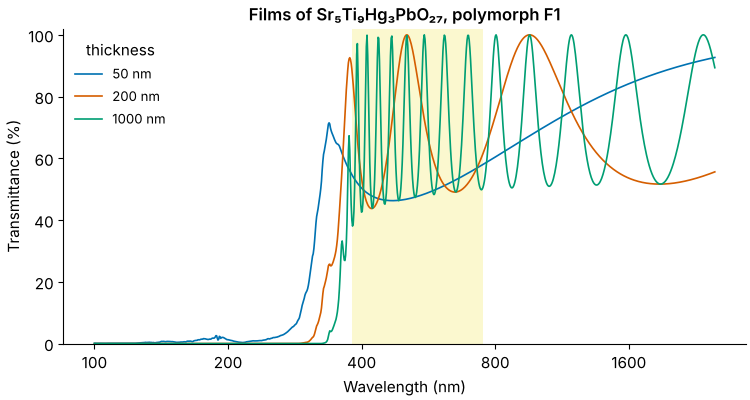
Ordering F1-200 (P1). The transmittance of free-standing films of fine grains, with their interference fringes, moved up by 0.90 eV to HSE06's gap. Yellow marks the visible range.

#### Refractive index

Under the gap the principal indices are the roots of the tensor's eigenvalues, and the birefringence is the greatest less the least. The lattice's part, which lowers the index in the infrared, is left out.

| Wavelength (nm) | Least | Middle | Greatest | Mean | Birefringence |
| --- | --- | --- | --- | --- | --- |
| 486 | 2.497 | 2.559 | 2.587 | 2.548 | 0.090 |
| 589 | 2.427 | 2.482 | 2.507 | 2.472 | 0.079 |
| 656 | 2.402 | 2.454 | 2.478 | 2.444 | 0.076 |
| 1064 | 2.343 | 2.391 | 2.412 | 2.382 | 0.069 |
| 1550 | 2.326 | 2.372 | 2.393 | 2.364 | 0.067 |
| 2500 | 2.317 | 2.363 | 2.383 | 2.354 | 0.066 |
| 5000 | 2.313 | 2.358 | 2.378 | 2.350 | 0.065 |

The Abbe number is (n₅₈₉ − 1)/(n₄₈₆ − n₆₅₆) = 1.4718/0.10332 = 14. Infrared phonons and excitons, which are missing, would both lower it.

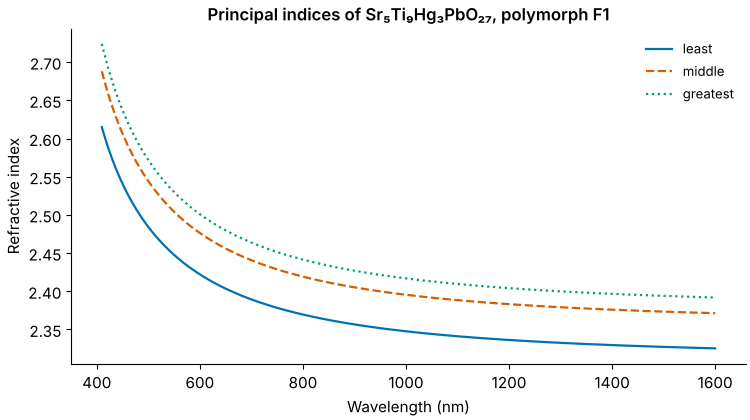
Ordering F1-200 (P1). The three principal refractive indices where the crystal doesn't absorb by direct transitions, moved up by 0.90 eV to HSE06's gap. The lattice's part is left out.

Up to 2.34 eV the mean permittivity fits Sellmeier's form n² = 2.7504 + 2.7652 λ²/(λ² − 0.06146), with λ in µm, and misses by 2.1e-04 as a root mean square. From it come the group index, n − λ dn/dλ, and the dispersion of the group velocity, λ³/(2πc²) d²n/dλ². The lattice's part, which turns the dispersion negative in the infrared, is left out.

| Wavelength (nm) | Index | Group index | Dispersion (fs²/mm) |
| --- | --- | --- | --- |
| 589 | 2.472 | 2.765 | 1143 |
| 656 | 2.445 | 2.665 | 914 |
| 1064 | 2.382 | 2.453 | 425 |
| 1550 | 2.364 | 2.395 | 267 |
| 2500 | 2.354 | 2.366 | 158 |

#### Excitons

The gap is indirect, so this is the exciton between the two band edges, and not the one that light makes directly. The band structure's run gave the edges' curvatures along x, y and z, as inverse masses in units of the free electron's: 0.336, 0.073, 0.131 for holes and 1.375, 0.924, 0.000 for electrons. Their means are 0.180 and 0.766, so the reduced mass is μ = 1/(0.180 + 0.766) = 1.057. With the electronic permittivity ε = 5.52, the hydrogen model binds an exciton by 13.606 eV × μ/ε² = 473 meV, at a radius of 0.529 Å × ε/μ = 2.8 Å. That radius is under 8 Å, the least at which the model is trusted here, so the number only says that the exciton is tightly bound.

#### As a solar absorber

A film of thickness d with a mirror behind it absorbs the share 1 − exp(−2αd) of each energy in the standard spectrum AM1.5G (ASTM G173, 1000 W/m²), which gives its short-circuit current J. Its dark current is taken as the emission of a perfect absorber with its gap of 3.0788 eV, without spin–orbit coupling, at 300 K: J₀ = 2πq (kT)³ (x² + 2x + 2) exp(−x)/(h³c²) = 7.49e-46 mA/cm², with q the electron's charge and x the gap over kT. So a weak edge lowers the current, and isn't allowed to raise the open-circuit voltage, V = kT ln(J/J₀ + 1)/q. The efficiency is the greatest power on the diode's curve, J × V × the fill factor, over the sunlight's. All the sunlight above the gap would give 1.5 mA/cm² and 3.7%, which is Shockley and Queisser's limit. Defects, reflection and transport are left out.

| Thickness (nm) | J (mA/cm²) | Share of the light above the gap (%) | V (V) | Fill factor | Efficiency (%) |
| --- | --- | --- | --- | --- | --- |
| 50 | 0.17 | 12 | 2.641 | 0.945 | 0.4 |
| 100 | 0.28 | 19 | 2.653 | 0.946 | 0.7 |
| 200 | 0.42 | 29 | 2.664 | 0.946 | 1.1 |
| 500 | 0.61 | 42 | 2.673 | 0.946 | 1.5 |
| 1000 | 0.75 | 51 | 2.679 | 0.946 | 1.9 |
| 2000 | 0.87 | 60 | 2.683 | 0.946 | 2.2 |
| 5000 | 1.00 | 69 | 2.686 | 0.946 | 2.5 |

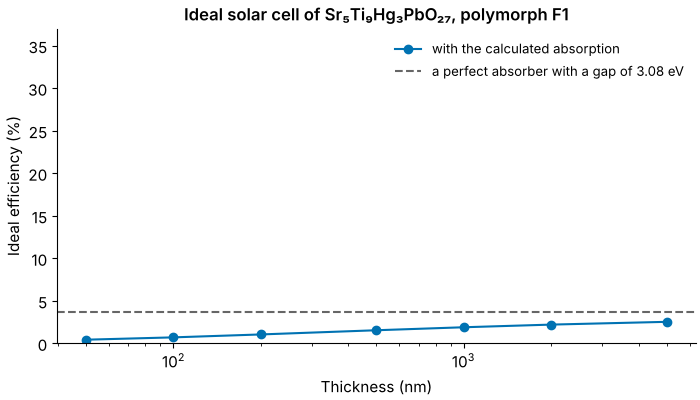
Ordering F1-200 (P1). An ideal solar cell's efficiency against the film's thickness, with two passes of the light and a perfect absorber's dark current.

#### Error bars

Each value was found again from the coarser mesh's spectrum, and with the gap raised by its own error bar. Its error bar is the root of the sum of the two changes' squares. That covers the sampling of the Brillouin zone alone, and not along a₃, where both meshes have the same count. The last column has each value with r²SCAN+rVV10's own gap, and so shows how much it hangs on the functional. Neither covers excitons, local fields or the lattice's motion.

|  | Finer mesh | Coarser mesh | Gap raised by its error bar | ± | With no shift |
| --- | --- | --- | --- | --- | --- |
| Mean electronic permittivity after the shift | 5.515 | 5.528 | 5.503 | 0.017 | 6.208 |
| Least principal permittivity | 5.344 | 5.341 | 5.332 | 0.012 | 5.994 |
| Greatest principal permittivity | 5.649 | 5.654 | 5.636 | 0.014 | 6.375 |
| Mean index at 589 nm | 2.4718 | 2.4749 | 2.4678 | 0.0051 | 2.7281 |
| Birefringence at 589 nm without local fields | 0.0794 | 0.0816 | 0.0790 | 0.0022 | 0.1105 |
| Abbe number | 14.2 | 14.2 | 14.4 | 0.2 | – |
| Energy at which absorption first reaches 1 per µm (eV) | 3.470 | 3.475 | 3.488 | 0.019 | 2.601 |
| Absorption 0.5 eV above the least direct gap (1/µm) | 2.62 | 2.25 | 2.63 | 0.36 | 1.95 |
| Absorption 1 eV above the least direct gap (1/µm) | 24.02 | 22.22 | 24.14 | 1.80 | 18.58 |
| Ideal solar efficiency of a 500 nm film (%) | 1.54 | 1.52 | 1.47 | 0.08 | 9.70 |
| Ideal solar efficiency of a 2 µm film (%) | 2.21 | 2.23 | 2.12 | 0.10 | 12.74 |
| Solar limit of a perfect absorber with the same gap (%) | 3.71 | 3.71 | 3.50 | 0.21 | 18.97 |
| Reflectance at 589 nm (%) | 17.97 | 18.01 | 17.91 | 0.07 | 21.48 |

The error bar of HSE06's gaps is the 0.0190 eV between its two meshes, and covers the mesh alone.

### Means over the orderings

The weights are scaled to add to one: 0.862 and 0.138. The spread is the weighted standard deviation, and the error bar is the weighted mean of the orderings' own.

|  | F1-45 (P1) | F1-200 (P1) | Weighted mean | Spread |
| --- | --- | --- | --- | --- |
| Gap in r²SCAN+rVV10 (eV) | 2.27 | 2.18 | 2.26 | 0.03 |
| Least direct gap in r²SCAN+rVV10 (eV) | 2.45 | 2.23 | 2.42 | 0.08 |
| Gap in HSE06 (eV) | 3.30 | 3.08 | 3.27 ± 0.06 | 0.08 |
| Least direct gap after the shift (eV) | 3.49 | 3.13 | 3.44 ± 0.06 | 0.12 |
| Mean electronic permittivity after the shift | 5.41 | 5.52 | 5.42 ± 0.04 | 0.04 |
| Most that the missing bands could add to it, by the sum rule | 0.96 | 0.97 | 0.97 | 0.00 |
| Least principal permittivity | 5.21 | 5.34 | 5.23 ± 0.04 | 0.05 |
| Greatest principal permittivity | 5.62 | 5.65 | 5.63 ± 0.04 | 0.01 |
| Mean permittivity with no shift | 6.18 | 6.21 | 6.18 | 0.01 |
| Mean index at 589 nm | 2.436 | 2.472 | 2.441 ± 0.012 | 0.012 |
| Birefringence at 589 nm without local fields | 0.103 | 0.079 | 0.100 ± 0.002 | 0.008 |
| Abbe number | 16 | 14 | 16 ± 1 | 1 |
| Energy at which absorption first reaches 1 per µm (eV) | 3.68 | 3.47 | 3.65 ± 0.06 | 0.07 |
| Absorption 0.5 eV above the least direct gap (1/µm) | 7.5 | 2.6 | 6.9 ± 0.4 | 1.7 |
| Absorption 1 eV above the least direct gap (1/µm) | 40.5 | 24.0 | 38.2 ± 3.8 | 5.7 |
| Exciton's radius in the hydrogen model (Å) | 4.6 | 2.8 | 4.3 | 0.6 |
| Ideal solar efficiency of a 500 nm film (%) | 0.6 | 1.5 | 0.8 ± 0.2 | 0.3 |
| Ideal solar efficiency of a 2 µm film (%) | 0.9 | 2.2 | 1.1 ± 0.2 | 0.5 |
| Solar limit of a perfect absorber with the same gap (%) | 2.2 | 3.7 | 2.4 ± 0.3 | 0.5 |
| Reflectance at 589 nm (%) | 17.5 | 18.0 | 17.5 ± 0.2 | 0.2 |

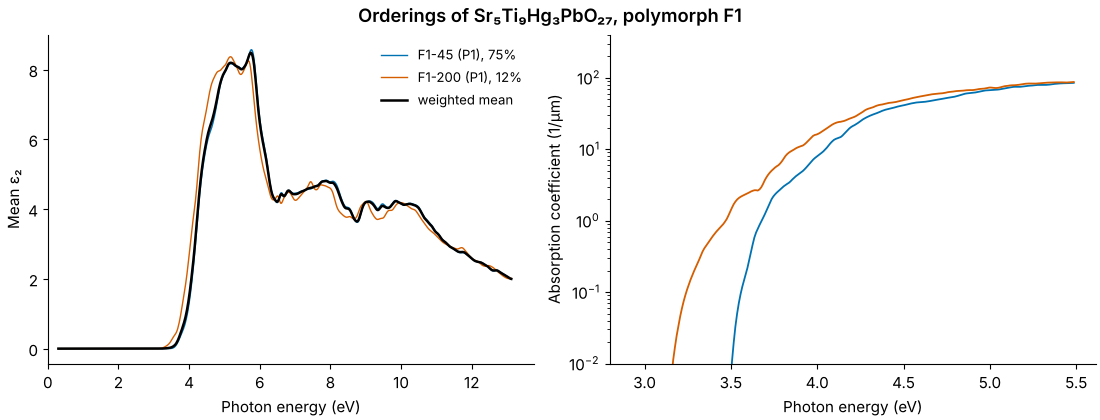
The mean ε₂ of each ordering, with the weight that it stands for at 300 K, and their weighted mean, smoothed by 0.05 eV (left), and each one's absorption near its edge (right). Any shift is each ordering's own.

### Limits

The least gap is 0.18 eV under the least direct one, and absorption between the two, which needs a phonon, is left out.

The shift rests on HSE06. Another hybrid can give another gap, which the error bars don't cover.

The exciton's radius is too small for the hydrogen model, so its binding is only a rough size.

Local fields differ between the axes, so they can change the birefringence by far more than its error bar here. A self-consistent response to a field includes them, and this spectrum doesn't.

Not in the ±: the shift is matched to the least gap, but HSE06 widens the least direct gap by more than it does that one. HSE06's own least direct gap at its few points is 3.26 eV in ordering F1-200 (P1), against 3.13 after the shift. So the spectrum probably starts about 4% too low there, and the values with the shift matched to the direct gap are the likelier for the onset, colour and any solar efficiency.

VASP, HSE06's levels at its least direct gap in ordering F1-200 (P1) (eV).

```
 k-point     5 :       0.0000    0.0000    0.5000
  band No.  band energies     occupation
    197       4.4755      2.00000
    198       4.5590      2.00000
    199       7.8147      0.00000
    200       8.3499      0.00000
gap: 7.8147 − 4.5590 = 3.256
```

With the shift matched to that direct gap in ordering F1-200 (P1) (the other values and the pictures keep the first shift).

```
shift (eV): 3.256 − 2.228 = 1.03, in place of 0.90
least direct gap (eV): 3.26, in place of 3.13
energy at which absorption first reaches 1 per µm (eV): 3.60, in place of 3.47
mean permittivity: 5.43, in place of 5.52
mean index at 589 nm: 2.445, in place of 2.472
ideal solar efficiency of a 500 nm film (%): 1.0, in place of 1.5
ideal solar efficiency of a 2 µm film (%): 1.5, in place of 2.2
colour of daylight after 10 µm (CIELAB): L* 100, a* 0, b* 0, in place of L* 100, a* 0, b* 0
```

Weighted means with that change.

```
least direct gap (eV): 3.46
energy at which absorption first reaches 1 per µm (eV): 3.67
mean permittivity: 5.41
mean index at 589 nm: 2.438
ideal solar efficiency of a 500 nm film (%): 0.7
ideal solar efficiency of a 2 µm film (%): 1.0
```



Further known sources of error: the limited number of empty bands.

## Carrier masses of Sr5Ti9Hg3PbO27 (F1)

The bands are VASP's, in r²SCAN, with a Hubbard U where the polymorph has one.

The values are those of one ordering, F1-45, which stands for 75% of the polymorph at 300 K. The other orderings are left out, and so is the scattering by disorder.

### The bands

The cell, in Å, is the one relaxed in r²SCAN+rVV10, with 45 atoms. Tensors below are in its Cartesian frame, directions in square brackets are the nearest short multiples of its vectors, within 8°, and k-points are fractions of its reciprocal vectors.

```
    5.4823     0.0168     0.0286
   -2.7025     9.1675    -0.0499
    0.0337    -4.9976    10.5066
```

The density was found in r²SCAN without spin–orbit coupling, in VASP, with plane waves to 500 eV on a 5×3×3 mesh. rVV10, which serves the forces, is left out.

VASP printed these iterations, with the energy, its change and the residuals:

```
       N       E                     dE             d eps       ncg     rms          rms(c)
DAV:   1    -0.732139296461E+03   -0.73214E+03   -0.10673E+01 18036   0.190E+01    0.167E+01
DAV:   2    -0.731996336443E+03    0.14296E+00   -0.10673E+00 19836   0.906E+00    0.102E+01
DAV:   3    -0.732022573084E+03   -0.26237E-01   -0.39501E-01 19828   0.494E+00    0.146E+00
DAV:   4    -0.731994662024E+03    0.27911E-01   -0.12682E-01 20500   0.276E+00    0.103E+00
DAV:   5    -0.731994827446E+03   -0.16542E-03   -0.28423E-02 20148   0.899E-01    0.811E-01
DAV:   6    -0.731995103353E+03   -0.27591E-03   -0.36817E-03 19540   0.394E-01    0.362E-01
DAV:   7    -0.731994750215E+03    0.35314E-03   -0.15191E-03 16676   0.270E-01    0.107E-01
DAV:   8    -0.731994714031E+03    0.36185E-04   -0.21299E-04  9044   0.154E-01    0.544E-02
DAV:   9    -0.731994757305E+03   -0.43274E-04   -0.57566E-04 12436   0.124E-01    0.618E-02
DAV:  10    -0.731994761876E+03   -0.45707E-05   -0.67008E-05  8732   0.862E-02
   1 F= -.73199476E+03 E0= -.73199476E+03  d E =-.727374E-37
```

Transport needs the bands' slopes within a few kT of each edge, which a uniform mesh smooths over where a valley is narrow. So the levels were found on an 8×6×4 mesh, and its spacing was then halved, up to three times, wherever a band bends sharply near an edge. That gave 164 distinct k-points, 100 of them on the uniform mesh. 24 valence and 13 conduction bands come within 1.2 eV of the edges, and BoltzTraP2 fitted each by a Fourier series that reaches 92 Å in real space. The density, the levels and the fit took 9853 s on 16 CPUs (AMD EPYC).

These are the levels in eV that VASP returned at the 160 k-points that come nearest to either edge, with the nearest first. V1 is the highest valence level and C1 the lowest conduction level.

| k | V3 | V2 | V1 | C1 | C2 | C3 |
| --- | --- | --- | --- | --- | --- | --- |
| (0, 0, 0) | 5.0631 | 5.0637 | 5.0866 | 7.5504 | 7.7422 | 7.7955 |
| (0, 0, 0.5) | 4.9899 | 5.1045 | 5.2692 | 7.7797 | 7.8642 | 7.9094 |
| (0.5, 0.5, 0.5) | 5.0800 | 5.1026 | 5.2691 | 8.0649 | 8.1239 | 8.1487 |
| (0.5, 0.333, 0.5) | 5.0995 | 5.1119 | 5.2629 | 8.0850 | 8.1255 | 8.1397 |
| (0, 0.083, 0) | 5.0459 | 5.0641 | 5.0921 | 7.5627 | 7.7575 | 7.8092 |
| (0.375, 0.333, 0.5) | 5.0907 | 5.1232 | 5.2541 | 7.9835 | 8.0891 | 8.1954 |
| (0.062, 0, 0) | 5.0396 | 5.0662 | 5.0888 | 7.5672 | 7.7603 | 7.8286 |
| (0.125, 0.167, 0.5) | 4.9595 | 5.0076 | 5.2507 | 7.7762 | 7.8886 | 8.0013 |
| (0.125, 0, 0.5) | 4.9726 | 5.0545 | 5.2506 | 7.8281 | 7.8935 | 8.0198 |
| (0, 0.083, −0.125) | 5.0187 | 5.0648 | 5.1247 | 7.5701 | 7.7629 | 7.8087 |
| (0.5, 0.167, 0.5) | 5.0825 | 5.1420 | 5.2459 | 8.0541 | 8.1211 | 8.1941 |
| (0.062, −0.083, 0) | 5.0394 | 5.0548 | 5.0887 | 7.5753 | 7.7615 | 7.8271 |
| (0.375, 0.5, 0.5) | 5.0474 | 5.0877 | 5.2438 | 7.9815 | 8.1343 | 8.1667 |
| (0, 0.167, −0.125) | 5.0121 | 5.0553 | 5.0946 | 7.5781 | 7.7929 | 7.8314 |
| (0.25, 0.167, 0.5) | 4.9678 | 5.0618 | 5.2410 | 7.8559 | 7.9682 | 8.1940 |
| (0.062, 0.083, 0) | 5.0272 | 5.0657 | 5.0930 | 7.5805 | 7.7892 | 7.8528 |
| (0, 0.167, 0.5) | 4.9991 | 5.0842 | 5.2362 | 7.7679 | 7.8042 | 7.9318 |
| (0.062, −0.083, 0.125) | 5.0233 | 5.0618 | 5.1118 | 7.5844 | 7.7892 | 7.8307 |
| (0.5, 0, 0.5) | 5.0294 | 5.1544 | 5.2349 | 8.0163 | 8.1274 | 8.2533 |
| (0, 0, 0.125) | 5.0207 | 5.0687 | 5.1483 | 7.5857 | 7.7620 | 7.8085 |
| (0.375, 0.167, 0.5) | 5.1011 | 5.1280 | 5.2327 | 7.9596 | 8.0821 | 8.1880 |
| (0.062, −0.167, 0.125) | 5.0203 | 5.0574 | 5.0692 | 7.5879 | 7.8043 | 7.8405 |
| (0.062, 0.083, −0.125) | 4.9990 | 5.0458 | 5.1371 | 7.5880 | 7.7737 | 7.8455 |
| (0.25, 0.333, 0.5) | 5.0136 | 5.0664 | 5.2313 | 7.8523 | 8.0506 | 8.1605 |
| (0.5, 0.333, −0.25) | 5.0842 | 5.0977 | 5.2291 | 7.9429 | 7.9678 | 8.0950 |
| (0.5, 0.167, −0.25) | 5.0707 | 5.1181 | 5.2282 | 7.9189 | 8.0654 | 8.1095 |
| (0, 0.167, 0) | 5.0291 | 5.0497 | 5.0966 | 7.5959 | 7.7973 | 7.8340 |
| (0.062, 0, −0.125) | 5.0067 | 5.0530 | 5.1508 | 7.5977 | 7.7621 | 7.8317 |
| (0.5, 0.5, 0.25) | 5.0776 | 5.1102 | 5.2199 | 7.8630 | 8.0295 | 8.1370 |
| (0.062, 0.167, −0.125) | 4.9910 | 5.0394 | 5.1152 | 7.6001 | 7.8127 | 7.8711 |
| (0.062, 0, 0.125) | 5.0211 | 5.0608 | 5.1423 | 7.6009 | 7.8013 | 7.8475 |
| (0.375, 0.333, −0.25) | 5.0516 | 5.1204 | 5.2184 | 7.8598 | 7.9090 | 8.1043 |
| (0.125, 0.167, 0.25) | 4.9729 | 5.0205 | 5.2170 | 7.7488 | 7.8797 | 7.9611 |
| (0.5, 0, 0.25) | 5.0160 | 5.1364 | 5.2170 | 7.9259 | 8.0547 | 8.1265 |
| (0, 0.167, 0.25) | 5.0075 | 5.0736 | 5.2165 | 7.7310 | 7.8143 | 7.8953 |
| (0.375, −0.333, 0.5) | 5.0003 | 5.0441 | 5.2148 | 8.0161 | 8.1166 | 8.1903 |
| (0, 0.25, −0.125) | 5.0101 | 5.0415 | 5.0658 | 7.6067 | 7.8210 | 7.8544 |
| (0.062, −0.167, 0) | 5.0215 | 5.0433 | 5.0899 | 7.6076 | 7.7792 | 7.8559 |
| (0, 0, 0.25) | 5.0010 | 5.0826 | 5.2118 | 7.6741 | 7.7969 | 7.8648 |
| (0.5, 0.333, 0.25) | 5.0892 | 5.1262 | 5.2118 | 7.8664 | 8.0412 | 8.1716 |
| (0.062, 0.167, 0) | 5.0172 | 5.0493 | 5.0957 | 7.6086 | 7.8441 | 7.8618 |
| (0.5, 0.167, 0.25) | 5.0505 | 5.1385 | 5.2106 | 7.9442 | 7.9958 | 8.0850 |
| (0.125, 0, 0) | 5.0078 | 5.0545 | 5.0891 | 7.6104 | 7.8083 | 7.9234 |
| (0.062, −0.25, 0.125) | 5.0085 | 5.0228 | 5.0506 | 7.6138 | 7.8236 | 7.8675 |
| (0.25, 0, 0.5) | 4.9190 | 5.0535 | 5.2056 | 7.9068 | 7.9536 | 8.1955 |
| (0.125, −0.083, 0) | 5.0078 | 5.0457 | 5.0828 | 7.6151 | 7.8000 | 7.9021 |
| (0.375, 0.167, −0.25) | 5.0645 | 5.1229 | 5.2042 | 7.9264 | 7.9392 | 8.0710 |
| (0.125, 0, −0.25) | 4.9704 | 5.0223 | 5.2028 | 7.6980 | 7.8181 | 7.9335 |
| (0.438, 0.333, −0.125) | 5.0699 | 5.0922 | 5.2026 | 7.7942 | 7.8658 | 8.1603 |
| (0.375, 0.5, −0.25) | 5.0160 | 5.0813 | 5.2016 | 7.8516 | 7.9192 | 8.1493 |
| (0.125, 0.083, 0) | 4.9985 | 5.0560 | 5.0925 | 7.6182 | 7.8466 | 7.9467 |
| (0, 0.083, 0.125) | 5.0196 | 5.0664 | 5.1620 | 7.6188 | 7.7935 | 7.8293 |
| (0.125, 0.333, 0.5) | 4.9763 | 5.0034 | 5.2007 | 7.7503 | 7.9342 | 8.0196 |
| (0, 0.167, −0.25) | 4.9935 | 5.0587 | 5.1539 | 7.6204 | 7.7936 | 7.8752 |
| (0.5, 0, 0) | 4.9819 | 5.1117 | 5.1986 | 7.8122 | 8.0483 | 8.1268 |
| (0.125, −0.167, 0.5) | 4.9842 | 5.0834 | 5.1967 | 7.8229 | 7.9083 | 8.0438 |
| (0.438, 0.25, 0) | 5.0254 | 5.1035 | 5.1951 | 7.7875 | 7.8358 | 8.1687 |
| (0.125, 0, 0.25) | 4.9853 | 5.0525 | 5.1940 | 7.7097 | 7.9306 | 7.9700 |
| (0.125, −0.083, 0.125) | 5.0154 | 5.0388 | 5.1029 | 7.6257 | 7.8488 | 7.9124 |
| (0.375, 0.333, 0.25) | 5.1050 | 5.1365 | 5.1937 | 7.8437 | 7.9642 | 8.0567 |
| (0.25, 0.167, 0.25) | 4.9619 | 5.0731 | 5.1931 | 7.8029 | 7.9629 | 8.0244 |
| (0.438, 0.25, 0.125) | 5.0671 | 5.1232 | 5.1931 | 7.7954 | 7.8838 | 8.1264 |
| (0.125, −0.167, 0.125) | 5.0140 | 5.0256 | 5.0691 | 7.6267 | 7.8403 | 7.9131 |
| (0.062, 0.083, 0.125) | 5.0145 | 5.0545 | 5.1599 | 7.6271 | 7.8454 | 7.8679 |
| (0.25, 0.5, 0.5) | 5.0029 | 5.0537 | 5.1925 | 7.8542 | 8.1319 | 8.1434 |
| (0.5, 0.167, 0) | 4.9984 | 5.1095 | 5.1924 | 7.8476 | 7.9233 | 8.1388 |
| (0.375, 0, 0.5) | 5.0803 | 5.0991 | 5.1913 | 7.9519 | 8.1274 | 8.1887 |
| (0.375, 0.333, −0.125) | 5.0503 | 5.0872 | 5.1904 | 7.7631 | 7.8355 | 8.1656 |
| (0.25, 0.333, 0.25) | 5.0128 | 5.0821 | 5.1902 | 7.8405 | 7.9170 | 7.9842 |
| (0.125, 0.083, −0.125) | 4.9670 | 5.0244 | 5.1423 | 7.6300 | 7.8054 | 7.9432 |
| (0.25, 0.167, −0.25) | 4.9414 | 5.0663 | 5.1890 | 7.7955 | 7.8982 | 8.1308 |
| (0.375, 0.5, 0.25) | 5.0782 | 5.0956 | 5.1890 | 7.9109 | 8.0031 | 8.0747 |
| (0.125, 0.333, 0.25) | 4.9659 | 5.0156 | 5.1883 | 7.7802 | 7.9188 | 7.9853 |
| (0.062, −0.083, −0.125) | 5.0110 | 5.0570 | 5.1564 | 7.6320 | 7.7754 | 7.8446 |
| (0.438, 0.333, 0) | 5.0277 | 5.0996 | 5.1872 | 7.7469 | 7.8688 | 8.1651 |
| (0.125, 0, −0.125) | 4.9784 | 5.0270 | 5.1479 | 7.6329 | 7.7905 | 7.9186 |
| (0.375, −0.167, 0.5) | 5.0128 | 5.0417 | 5.1867 | 8.0114 | 8.1314 | 8.1961 |
| (0.375, 0.167, 0.25) | 5.0997 | 5.1250 | 5.1860 | 7.8608 | 7.9196 | 8.0665 |
| (0.125, 0.167, 0) | 4.9870 | 5.0453 | 5.0945 | 7.6350 | 7.9028 | 7.9354 |
| (0.125, 0.167, −0.25) | 4.9543 | 5.0112 | 5.1844 | 7.6766 | 7.8512 | 7.9638 |
| (0.5, 0.5, 0.125) | 5.0599 | 5.1033 | 5.1818 | 7.7651 | 8.0116 | 8.1798 |
| (0.375, 0.417, −0.125) | 5.0404 | 5.0711 | 5.1816 | 7.7555 | 7.8468 | 8.1742 |
| (0.125, 0, 0.125) | 5.0104 | 5.0397 | 5.1321 | 7.6381 | 7.8730 | 7.9405 |
| (0.5, 0.417, 0.125) | 5.0589 | 5.1099 | 5.1811 | 7.7660 | 8.0225 | 8.1683 |
| (0.375, 0.25, 0) | 5.0363 | 5.0740 | 5.1801 | 7.7454 | 7.8125 | 8.1707 |
| (0.125, −0.167, −0.25) | 4.9975 | 5.0534 | 5.1796 | 7.8078 | 7.8457 | 7.9577 |
| (0, 0.333, −0.25) | 5.0024 | 5.0479 | 5.0629 | 7.6405 | 7.8105 | 7.9238 |
| (0.5, 0.333, 0) | 5.0156 | 5.1008 | 5.1789 | 7.7829 | 7.9430 | 8.1454 |
| (0, 0.25, 0) | 5.0159 | 5.0355 | 5.0936 | 7.6413 | 7.8144 | 7.8530 |
| (0.125, −0.167, 0) | 4.9986 | 5.0342 | 5.0758 | 7.6414 | 7.8000 | 7.9231 |
| (0.25, 0.333, −0.25) | 4.9732 | 5.0854 | 5.1768 | 7.7996 | 7.9427 | 8.0678 |
| (0.375, −0.333, 0.25) | 5.0211 | 5.0563 | 5.1757 | 7.9475 | 8.0653 | 8.1396 |
| (0.375, 0.333, 0) | 5.0342 | 5.0744 | 5.1752 | 7.7239 | 7.8201 | 8.1596 |
| (0.375, 0.25, 0.125) | 5.0833 | 5.1021 | 5.1748 | 7.7621 | 7.8447 | 8.1189 |
| (0.375, 0.167, 0) | 5.0304 | 5.0703 | 5.1745 | 7.7872 | 7.8240 | 8.1861 |
| (0.5, 0.417, 0) | 5.0197 | 5.0970 | 5.1726 | 7.7440 | 7.9914 | 8.1608 |
| (0.25, 0, −0.25) | 4.9116 | 5.0386 | 5.1708 | 7.7849 | 7.9023 | 8.2008 |
| (0.438, −0.417, −0.125) | 5.0347 | 5.0782 | 5.1707 | 7.7845 | 7.9736 | 8.2043 |
| (0.125, −0.25, 0.125) | 4.9926 | 5.0154 | 5.0455 | 7.6491 | 7.8322 | 7.9481 |
| (0.375, 0, 0.25) | 5.0509 | 5.0753 | 5.1703 | 7.9276 | 7.9450 | 8.1376 |
| (0.5, 0.5, 0) | 5.0211 | 5.0955 | 5.1700 | 7.7305 | 8.0143 | 8.1667 |
| (0.375, −0.333, −0.25) | 4.9933 | 5.0336 | 5.1683 | 7.9176 | 7.9520 | 8.1952 |
| (0, 0.333, 0.25) | 5.0079 | 5.0456 | 5.1662 | 7.7594 | 7.8149 | 7.9282 |
| (0.375, −0.167, 0.25) | 4.9781 | 5.0417 | 5.1655 | 7.9537 | 8.0282 | 8.2248 |
| (0.375, 0.333, 0.125) | 5.0851 | 5.1123 | 5.1654 | 7.7522 | 7.8653 | 8.1148 |
| (0.438, 0.5, 0.125) | 5.0681 | 5.1079 | 5.1652 | 7.7801 | 8.0253 | 8.1433 |
| (0.375, 0, −0.25) | 5.0577 | 5.0924 | 5.1644 | 7.9162 | 8.0406 | 8.1236 |
| (0, 0.167, 0.125) | 5.0177 | 5.0584 | 5.1640 | 7.6592 | 7.8257 | 7.8463 |
| (0.062, −0.25, 0) | 5.0086 | 5.0305 | 5.0874 | 7.6567 | 7.8074 | 7.8587 |
| (0.438, 0.5, 0) | 5.0201 | 5.0860 | 5.1614 | 7.7373 | 7.9658 | 8.1720 |
| (0.312, 0.417, −0.125) | 5.0035 | 5.0595 | 5.1610 | 7.7552 | 7.8306 | 8.1450 |
| (0.125, −0.083, −0.125) | 4.9892 | 5.0307 | 5.1447 | 7.6587 | 7.7968 | 7.9146 |
| (0.375, 0.417, 0) | 5.0267 | 5.0707 | 5.1603 | 7.7272 | 7.8452 | 8.1598 |
| (0.25, 0.5, −0.25) | 4.9684 | 5.0510 | 5.1554 | 7.8541 | 7.9160 | 8.0811 |
| (0.062, −0.167, −0.125) | 5.0145 | 5.0541 | 5.1541 | 7.6817 | 7.8034 | 7.8668 |
| (0.125, −0.167, 0.25) | 4.9841 | 5.0562 | 5.1203 | 7.6667 | 7.8989 | 7.9406 |
| (0.25, 0, 0.25) | 4.9607 | 5.0453 | 5.1524 | 7.8074 | 8.0500 | 8.1050 |
| (0.438, −0.417, 0) | 5.0123 | 5.0804 | 5.1524 | 7.7720 | 7.9974 | 8.1646 |
| (0.25, 0.5, 0.25) | 5.0230 | 5.0578 | 5.1522 | 7.8492 | 7.9273 | 8.0342 |
| (0.312, 0.333, 0) | 5.0236 | 5.0413 | 5.1512 | 7.7135 | 7.8116 | 8.1299 |
| (0.188, 0, 0) | 4.9745 | 5.0427 | 5.0857 | 7.6693 | 7.8731 | 8.0348 |
| (0.25, −0.333, 0.5) | 4.9656 | 5.0328 | 5.1484 | 7.8778 | 8.1032 | 8.1897 |
| (0, 0.333, 0.5) | 5.0173 | 5.0452 | 5.1461 | 7.7243 | 7.8294 | 7.9050 |
| (0.375, −0.167, −0.25) | 5.0153 | 5.0435 | 5.1458 | 7.9164 | 8.0894 | 8.1383 |
| (0.188, −0.083, 0) | 4.9725 | 5.0360 | 5.0752 | 7.6753 | 7.8648 | 7.9986 |
| (0.375, 0, 0) | 5.0009 | 5.0556 | 5.1437 | 7.8867 | 7.9056 | 8.1442 |
| (0.312, 0.333, 0.125) | 5.0492 | 5.1096 | 5.1422 | 7.7500 | 7.8378 | 8.0892 |
| (0.125, −0.333, 0.25) | 4.9932 | 5.0025 | 5.0645 | 7.6778 | 7.9056 | 7.9503 |
| (0.25, −0.167, 0.5) | 4.9822 | 5.0563 | 5.1398 | 7.9279 | 8.0687 | 8.1214 |
| (0.375, 0.5, 0) | 5.0168 | 5.0629 | 5.1392 | 7.7567 | 7.8839 | 8.1615 |
| (0.188, 0, −0.125) | 4.9387 | 5.0204 | 5.1387 | 7.6885 | 7.8349 | 8.0459 |
| (0.312, 0.417, 0) | 5.0144 | 5.0429 | 5.1386 | 7.7371 | 7.8089 | 8.1318 |
| (0.125, −0.167, −0.125) | 4.9959 | 5.0330 | 5.1350 | 7.7083 | 7.8074 | 7.9415 |
| (0.188, −0.083, 0.125) | 5.0012 | 5.0136 | 5.0937 | 7.6849 | 7.9308 | 8.0152 |
| (0.125, 0.333, −0.25) | 4.9727 | 5.0325 | 5.1320 | 7.7164 | 7.8887 | 7.9830 |
| (0.125, −0.25, 0) | 4.9943 | 5.0195 | 5.0709 | 7.6878 | 7.8036 | 7.9504 |
| (0.125, −0.333, −0.25) | 5.0082 | 5.0422 | 5.1316 | 7.8428 | 7.9108 | 7.9455 |
| (0.125, 0.5, 0.5) | 4.9695 | 5.0081 | 5.1302 | 7.7515 | 7.9075 | 8.0302 |
| (0, 0.333, 0) | 4.9953 | 5.0342 | 5.0881 | 7.6896 | 7.7982 | 7.9173 |
| (0.25, 0.333, 0) | 4.9808 | 5.0332 | 5.1265 | 7.7126 | 7.8444 | 8.0808 |
| (0.188, −0.167, 0) | 4.9678 | 5.0286 | 5.0606 | 7.6940 | 7.8585 | 7.9992 |
| (0.25, 0.167, 0) | 4.9852 | 5.0396 | 5.1099 | 7.6982 | 7.9258 | 8.1064 |
| (0.125, −0.333, 0.5) | 4.9852 | 5.0436 | 5.1209 | 7.7768 | 7.9336 | 8.0056 |
| (0.125, 0.5, 0.25) | 4.9650 | 5.0138 | 5.1192 | 7.7387 | 7.9061 | 7.9540 |
| (0, 0.5, 0.5) | 4.9916 | 5.0582 | 5.0651 | 7.7008 | 7.7947 | 7.9283 |
| (0.188, −0.25, 0.125) | 4.9782 | 5.0093 | 5.0534 | 7.7045 | 7.8766 | 8.0494 |
| (0.375, −0.167, 0) | 4.9761 | 5.0402 | 5.1150 | 7.9261 | 8.0312 | 8.0905 |
| (0.25, −0.333, −0.25) | 4.9698 | 5.0182 | 5.1137 | 7.8759 | 7.9705 | 8.0955 |
| (0.25, −0.167, −0.25) | 4.9491 | 5.0464 | 5.1125 | 7.8296 | 7.9566 | 8.1511 |
| (0.125, 0.333, 0) | 4.9736 | 5.0172 | 5.0968 | 7.7087 | 7.8866 | 7.9620 |
| (0.125, 0.5, −0.25) | 4.9610 | 5.0245 | 5.1096 | 7.7910 | 7.9210 | 7.9914 |
| (0.188, −0.167, −0.125) | 4.9647 | 5.0176 | 5.1094 | 7.7358 | 7.8591 | 8.0161 |
| (0.25, −0.333, 0.25) | 4.9737 | 5.0416 | 5.1088 | 7.7924 | 7.9993 | 8.1644 |
| (0.375, −0.333, 0) | 4.9936 | 5.0452 | 5.1085 | 7.8868 | 7.9487 | 8.1342 |
| (0, 0.5, 0.25) | 4.9846 | 5.0353 | 5.0878 | 7.7133 | 7.8129 | 7.9422 |
| (0.25, −0.167, 0.25) | 4.9853 | 5.0150 | 5.1039 | 7.7887 | 8.0796 | 8.1412 |
| (0.25, 0.5, 0) | 4.9841 | 5.0277 | 5.0969 | 7.7994 | 7.8180 | 8.0665 |
| (0.188, −0.25, 0) | 4.9755 | 5.0192 | 5.0491 | 7.7283 | 7.8476 | 8.0341 |
| (0, 0.5, 0) | 4.9943 | 5.0263 | 5.0870 | 7.7423 | 7.8412 | 7.9187 |
| (0.25, 0, 0) | 4.9512 | 5.0351 | 5.0855 | 7.7392 | 7.9346 | 8.1061 |

BoltzTraP2 returned 5.2693 eV for the valence band's top and 7.5504 eV for the conduction band's bottom. Their difference is a gap of 2.281 eV, against 2.271 eV in the run that relaxed the cell, which had rVV10 and other settings. A semilocal gap is too narrow, and a hybrid functional widens it by mixing in exact exchange. In separate runs in our DFT code, the dielectric-dependent hybrid of r²SCAN made this state's gap 1.321 eV wider than r²SCAN did, so for transport the two sides were moved that much further apart. That matters only for carriers that heat excites across it, and leaves the masses as they are.

A series can swing between its points, so 40 further k-points beside the edges were calculated and kept out of the fit:

| k | V1 calculated | V1 fitted | C1 calculated | C1 fitted |
| --- | --- | --- | --- | --- |
| (−0.004, −0.005, 0.018) | 5.0898 | 5.0882 | 7.5510 | 7.5510 |
| (0.02, −0.028, 0.013) | 5.0854 | 5.0868 | 7.5526 | 7.5525 |
| (0.012, 0.079, −0.048) | 5.0900 | 5.0924 | 7.5580 | 7.5580 |
| (0.051, 0.021, −0.088) | 5.1277 | 5.1231 | 7.5743 | 7.5745 |
| (−0.004, −0.005, −0.482) | 5.2690 | 5.2690 | 7.7794 | 7.7793 |
| (0.02, −0.028, −0.487) | 5.2674 | 5.2674 | 7.7814 | 7.7825 |
| (0.012, 0.079, 0.452) | 5.2639 | 5.2650 | 7.7771 | 7.7799 |
| (0.051, 0.021, 0.412) | 5.2607 | 5.2635 | 7.7745 | 7.7738 |
| (−0.004, 0.162, 0.018) | 5.1056 | 5.1042 | 7.6005 | 7.6005 |
| (0.02, 0.139, 0.013) | 5.1028 | 5.1013 | 7.5894 | 7.5894 |
| (0.012, 0.246, −0.048) | 5.0755 | 5.0776 | 7.6220 | 7.6219 |
| (0.051, 0.188, −0.088) | 5.0907 | 5.0929 | 7.5993 | 7.5993 |
| (−0.004, 0.162, −0.232) | 5.1465 | 5.1462 | 7.6113 | 7.6113 |
| (0.02, 0.139, −0.237) | 5.1660 | 5.1699 | 7.6189 | 7.6184 |
| (0.012, 0.246, −0.298) | 5.1382 | 5.1308 | 7.6417 | 7.6419 |
| (0.051, 0.188, −0.338) | 5.1972 | 5.1967 | 7.6779 | 7.6756 |
| (0.121, −0.005, 0.018) | 5.0861 | 5.0882 | 7.6079 | 7.6078 |
| (0.145, −0.028, 0.013) | 5.0827 | 5.0849 | 7.6274 | 7.6279 |
| (0.137, 0.079, −0.048) | 5.1055 | 5.1009 | 7.6266 | 7.6267 |
| (0.176, 0.021, −0.088) | 5.1242 | 5.1208 | 7.6672 | 7.6677 |
| (0.121, 0.162, 0.018) | 5.1010 | 5.0981 | 7.6351 | 7.6352 |
| (0.145, 0.139, 0.013) | 5.0973 | 5.0958 | 7.6404 | 7.6400 |
| (0.137, 0.246, −0.048) | 5.0898 | 5.0937 | 7.6614 | 7.6617 |
| (0.176, 0.188, −0.088) | 5.1119 | 5.1084 | 7.6693 | 7.6697 |
| (0.121, 0.162, −0.482) | 5.2497 | 5.2492 | 7.7696 | 7.7698 |
| (0.145, 0.139, −0.487) | 5.2524 | 5.2526 | 7.7874 | 7.7892 |
| (0.137, 0.246, 0.452) | 5.2376 | 5.2408 | 7.7781 | 7.7800 |
| (0.176, 0.188, 0.412) | 5.2464 | 5.2511 | 7.8256 | 7.8182 |
| (0.371, 0.329, −0.482) | 5.2536 | 5.2535 | 7.9801 | 7.9800 |
| (0.395, 0.306, −0.487) | 5.2567 | 5.2572 | 8.0031 | 8.0025 |
| (0.387, 0.412, 0.452) | 5.2524 | 5.2528 | 7.9910 | 7.9935 |
| (0.426, 0.354, 0.412) | 5.2529 | 5.2533 | 8.0284 | 8.0017 |
| (0.496, 0.329, −0.482) | 5.2637 | 5.2636 | 8.0821 | 8.0859 |
| (−0.48, 0.306, −0.487) | 5.2574 | 5.2571 | 8.0911 | 8.0867 |
| (−0.488, 0.412, 0.452) | 5.2629 | 5.2634 | 8.0734 | 8.0586 |
| (−0.449, 0.354, 0.412) | 5.2431 | 5.2442 | 8.0401 | 8.0293 |
| (0.496, 0.495, −0.482) | 5.2688 | 5.2689 | 8.0650 | 8.0635 |
| (−0.48, 0.472, −0.487) | 5.2675 | 5.2678 | 8.0624 | 8.0637 |
| (−0.488, −0.421, 0.452) | 5.2677 | 5.2675 | 8.0654 | 8.0658 |
| (−0.449, −0.479, 0.412) | 5.2599 | 5.2600 | 8.0314 | 8.0166 |

Over all the bands, weighted by how near each level is to its edge, the root mean square miss is 2.9 meV. The series doesn't overshoot the calculated edges.

### Valleys and band edges

A valley is a minimum of a band's distance from the gap. Minima with a barrier of under 15 meV between them count as one valley, which is placed at a point of symmetry if it holds one, and its depth is that of its lowest point. These lie within 0.3 eV of their edge. Copies are those that symmetry makes, less any that are joined in that way, and more copies or bands hold more carriers at the same energy.

| Carriers | k | Depth (eV) | Copies | Bands |
| --- | --- | --- | --- | --- |
| holes | (0, 0, 0.5) | 0.000 | 1 | 1 |
| holes | (0.5, 0.5, 0.5) | 0.000 | 1 | 1 |
| holes | (0.5, 0, 0.5) | 0.114 | 1 | 1 |
| holes | (0.431, 0.333, 0.361) | 0.153 | 2 | 1 |
| holes | (0, 0, 0.5) | 0.164 | 1 | 1 |
| electrons | (0, 0, 0) | 0.000 | 1 | 1 |
| electrons | (0, 0, 0) | 0.192 | 1 | 1 |
| electrons | (0, 0, 0) | 0.245 | 1 | 1 |
| electrons | (−0.292, −0.417, 0) | 0.255 | 2 | 1 |

The highest valence band is 0.23 eV wide among the calculated points, and the lowest conduction band 0.53 eV.

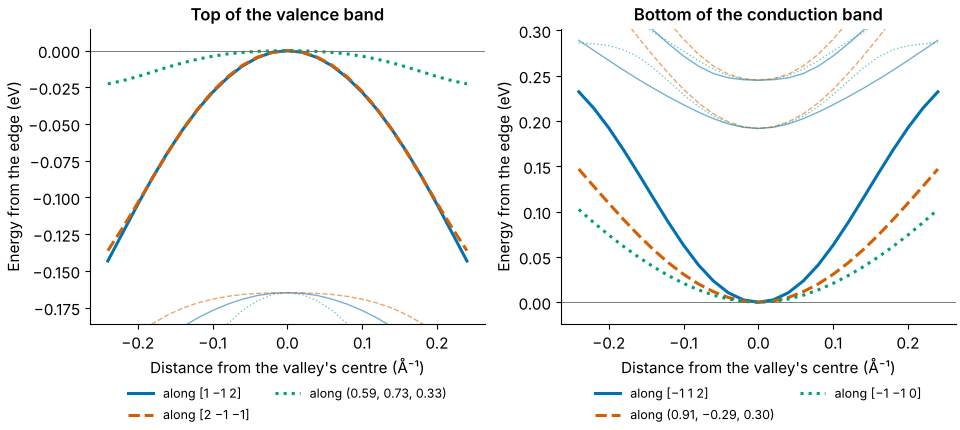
The interpolated bands of Sr5Ti9Hg3PbO27 (F1) near each edge, in r²SCAN, along the three principal axes of that side's conductivity. Thick lines are the band at the edge, and thin ones any of the next three that come into view. The two panels have their own scales.

The band at the holes' edge, in eV from that edge, through k = (0, 0, 0.5):

| Distance (Å⁻¹) | Along [1 −1 2] | Along [2 −1 −1] | Along (0.59, 0.73, 0.33) |
| --- | --- | --- | --- |
| −0.24 | −0.1432 | −0.1362 | −0.0227 |
| −0.22 | −0.1239 | −0.1205 | −0.0205 |
| −0.20 | −0.1047 | −0.1037 | −0.0177 |
| −0.18 | −0.0863 | −0.0865 | −0.0145 |
| −0.16 | −0.0693 | −0.0697 | −0.0113 |
| −0.14 | −0.0539 | −0.0540 | −0.0084 |
| −0.12 | −0.0402 | −0.0399 | −0.0059 |
| −0.10 | −0.0284 | −0.0278 | −0.0039 |
| −0.08 | −0.0185 | −0.0179 | −0.0023 |
| −0.06 | −0.0105 | −0.0101 | −0.0013 |
| −0.04 | −0.0048 | −0.0045 | −0.0006 |
| −0.02 | −0.0012 | −0.0012 | −0.0002 |
| 0.00 | −0.0001 | −0.0001 | −0.0001 |
| 0.02 | −0.0012 | −0.0012 | −0.0002 |
| 0.04 | −0.0048 | −0.0045 | −0.0006 |
| 0.06 | −0.0105 | −0.0101 | −0.0013 |
| 0.08 | −0.0185 | −0.0179 | −0.0023 |
| 0.10 | −0.0284 | −0.0278 | −0.0039 |
| 0.12 | −0.0402 | −0.0399 | −0.0059 |
| 0.14 | −0.0539 | −0.0540 | −0.0084 |
| 0.16 | −0.0693 | −0.0697 | −0.0113 |
| 0.18 | −0.0863 | −0.0865 | −0.0145 |
| 0.20 | −0.1047 | −0.1037 | −0.0177 |
| 0.22 | −0.1239 | −0.1205 | −0.0205 |
| 0.24 | −0.1432 | −0.1362 | −0.0227 |

Its rise is its mean move away from the gap at ±0.04 Å⁻¹, and a parabola has m/mₑ = 3.81 eV Å² × k² over that rise. These masses are the fitted series' at this one point, and the next section's average over all the warm carriers. A rise that is smaller than the fit's miss of 2.9 meV gives only a rough one.

| Along | Rise (meV) | Mass (mₑ) |
| --- | --- | --- |
| [1 −1 2] | 4.70 | 1.3 |
| [2 −1 −1] | 4.40 | 1.4 |
| (0.59, 0.73, 0.33) | 0.50 | 12 |

The band at the electrons' edge, in eV from that edge, through k = (0, 0, 0):

| Distance (Å⁻¹) | Along [−1 1 2] | Along (0.91, −0.29, 0.30) | Along [−1 −1 0] |
| --- | --- | --- | --- |
| −0.24 | 0.2323 | 0.1470 | 0.1024 |
| −0.22 | 0.2142 | 0.1279 | 0.0879 |
| −0.20 | 0.1925 | 0.1093 | 0.0742 |
| −0.18 | 0.1679 | 0.0911 | 0.0615 |
| −0.16 | 0.1416 | 0.0738 | 0.0497 |
| −0.14 | 0.1145 | 0.0578 | 0.0390 |
| −0.12 | 0.0879 | 0.0434 | 0.0293 |
| −0.10 | 0.0630 | 0.0308 | 0.0208 |
| −0.08 | 0.0411 | 0.0201 | 0.0136 |
| −0.06 | 0.0234 | 0.0116 | 0.0077 |
| −0.04 | 0.0104 | 0.0052 | 0.0035 |
| −0.02 | 0.0026 | 0.0013 | 0.0009 |
| 0.00 | 0.0000 | 0.0000 | 0.0000 |
| 0.02 | 0.0026 | 0.0013 | 0.0009 |
| 0.04 | 0.0104 | 0.0052 | 0.0035 |
| 0.06 | 0.0234 | 0.0116 | 0.0077 |
| 0.08 | 0.0411 | 0.0201 | 0.0136 |
| 0.10 | 0.0630 | 0.0308 | 0.0208 |
| 0.12 | 0.0879 | 0.0434 | 0.0293 |
| 0.14 | 0.1145 | 0.0578 | 0.0390 |
| 0.16 | 0.1416 | 0.0738 | 0.0497 |
| 0.18 | 0.1679 | 0.0911 | 0.0615 |
| 0.20 | 0.1925 | 0.1093 | 0.0742 |
| 0.22 | 0.2142 | 0.1279 | 0.0879 |
| 0.24 | 0.2323 | 0.1470 | 0.1024 |

Its rises and masses are found in the same way.

| Along | Rise (meV) | Mass (mₑ) |
| --- | --- | --- |
| [−1 1 2] | 10.40 | 0.59 |
| (0.91, −0.29, 0.30) | 5.20 | 1.2 |
| [−1 −1 0] | 3.50 | 1.7 |

### Effective masses

The mass that counts for conduction averages over every valley and band that the carriers occupy. With one time τ between collisions, σ = ne²τ/m, so the calculated σ/τ and n give the tensor 1/m without any knowledge of τ.

For holes at 300 K, BoltzTraP2 returned these densities and conductivities, with σ/τ in 10¹⁶ S/(m s):

| Fermi level into the band (eV) | Holes per cm³ | xx | xy | xz | yy | yz | zz |
| --- | --- | --- | --- | --- | --- | --- | --- |
| −0.260 | 1.43×10¹⁶ | 0.0136 | −0.0072 | −0.0020 | 0.0118 | −0.0051 | 0.0185 |
| −0.240 | 3.09×10¹⁶ | 0.0295 | −0.0157 | −0.0044 | 0.0255 | −0.0111 | 0.0401 |
| −0.220 | 6.70×10¹⁶ | 0.0639 | −0.0340 | −0.0094 | 0.0553 | −0.0241 | 0.0868 |
| −0.200 | 1.45×10¹⁷ | 0.1384 | −0.0738 | −0.0205 | 0.1199 | −0.0522 | 0.1882 |
| −0.180 | 3.15×10¹⁷ | 0.3000 | −0.1599 | −0.0443 | 0.2598 | −0.1132 | 0.4078 |
| −0.160 | 6.82×10¹⁷ | 0.6499 | −0.3464 | −0.0961 | 0.5629 | −0.2453 | 0.8834 |
| −0.140 | 1.48×10¹⁸ | 1.4073 | −0.7500 | −0.2081 | 1.2190 | −0.5312 | 1.9130 |
| −0.120 | 3.19×10¹⁸ | 3.0440 | −1.6220 | −0.4502 | 2.6367 | −1.1489 | 4.1372 |
| −0.100 | 6.90×10¹⁸ | 6.5679 | −3.4989 | −0.9718 | 5.6893 | −2.4791 | 8.9238 |
| −0.080 | 1.48×10¹⁹ | 14.0964 | −7.5053 | −2.0882 | 12.2120 | −5.3211 | 19.1410 |
| −0.060 | 3.16×10¹⁹ | 29.9234 | −15.9133 | −4.4433 | 25.9291 | −11.2970 | 40.5790 |
| −0.040 | 6.60×10¹⁹ | 62.1358 | −32.9632 | −9.2683 | 53.8626 | −23.4618 | 84.0381 |

Between those rows, the 1.0×10¹⁷ holes per cm³ of a net doping of 10¹⁷ have this σ/τ, in the same unit:

```
    0.0954    -0.0508    -0.0141
   -0.0508     0.0826    -0.0360
   -0.0141    -0.0360     0.1296
```

Dividing by ne²/mₑ = 0.2818, also in that unit, gives 1/m in 1/mₑ:

```
    0.338    -0.180    -0.050
   -0.180     0.293    -0.128
   -0.050    -0.128     0.460
```

Its principal masses are 1.8 along [1 −1 2], 2.2 along [2 −1 −1] and 11 along (0.59, 0.73, 0.33). The conductivity mass of grains side by side is their harmonic mean, 2.75 mₑ. The Fermi level lies 0.210 eV from the edge, inside the gap, where one parabolic band of free electrons would hold 7.55×10¹⁵ per cm³. The density-of-states mass is therefore (1.00×10¹⁷/7.55×10¹⁵)^(2/3) = 5.60 mₑ.

With four different tenths of the k-points left out of the fit, though never the two at the edges, the conductivity mass is 2.769, 2.729, 2.767 and 2.690. Its largest change, 0.058 mₑ, is taken as the error from the sampling.

For electrons at 300 K, BoltzTraP2 returned these densities and conductivities, with σ/τ in 10¹⁶ S/(m s):

| Fermi level into the band (eV) | Electrons per cm³ | xx | xy | xz | yy | yz | zz |
| --- | --- | --- | --- | --- | --- | --- | --- |
| −0.210 | 1.04×10¹⁶ | 0.0203 | −0.0025 | −0.0058 | 0.0121 | 0.0009 | 0.0379 |
| −0.190 | 2.25×10¹⁶ | 0.0440 | −0.0055 | −0.0126 | 0.0263 | 0.0020 | 0.0822 |
| −0.170 | 4.87×10¹⁶ | 0.0954 | −0.0118 | −0.0274 | 0.0571 | 0.0043 | 0.1781 |
| −0.150 | 1.05×10¹⁷ | 0.2067 | −0.0256 | −0.0593 | 0.1236 | 0.0094 | 0.3858 |
| −0.130 | 2.28×10¹⁷ | 0.4475 | −0.0555 | −0.1284 | 0.2676 | 0.0203 | 0.8351 |
| −0.110 | 4.94×10¹⁷ | 0.9674 | −0.1201 | −0.2776 | 0.5785 | 0.0439 | 1.8053 |
| −0.090 | 1.06×10¹⁸ | 2.0850 | −0.2592 | −0.5986 | 1.2466 | 0.0944 | 3.8905 |
| −0.070 | 2.28×10¹⁸ | 4.4653 | −0.5569 | −1.2833 | 2.6686 | 0.2014 | 8.3288 |
| −0.050 | 4.84×10¹⁸ | 9.4384 | −1.1847 | −2.7184 | 5.6353 | 0.4226 | 17.5913 |
| −0.030 | 1.00×10¹⁹ | 19.4525 | −2.4727 | −5.6255 | 11.5926 | 0.8577 | 36.1975 |
| −0.010 | 2.00×10¹⁹ | 38.3715 | −4.9916 | −11.1764 | 22.7861 | 1.6432 | 71.1694 |
| +0.010 | 3.77×10¹⁹ | 70.9348 | −9.5823 | −20.8830 | 41.8674 | 2.8855 | 130.7440 |
| +0.030 | 6.61×10¹⁹ | 121.2040 | −17.2768 | −36.1353 | 70.8743 | 4.5451 | 220.9540 |

Between those rows, the 1.0×10¹⁷ electrons per cm³ of a net doping of 10¹⁷ have this σ/τ, in the same unit:

```
    0.1960    -0.0243    -0.0562
   -0.0243     0.1172     0.0089
   -0.0562     0.0089     0.3658
```

Dividing by ne²/mₑ = 0.2818, also in that unit, gives 1/m in 1/mₑ:

```
    0.696    -0.086    -0.200
   -0.086     0.416     0.032
   -0.200     0.032     1.298
```

Its principal masses are 0.73 along [−1 1 2], 1.5 along (0.91, −0.29, 0.30) and 2.6 along [1 1 0]. The conductivity mass of grains side by side is their harmonic mean, 1.24 mₑ. The Fermi level lies 0.151 eV from the edge, inside the gap, where one parabolic band of free electrons would hold 7.18×10¹⁶ per cm³. The density-of-states mass is therefore (1.00×10¹⁷/7.18×10¹⁶)^(2/3) = 1.25 mₑ.

With four different tenths of the k-points left out of the fit, though never the two at the edges, the conductivity mass is 1.245, 1.242, 1.246 and 1.251. Its largest change, 0.0056 mₑ, is taken as the error from the sampling. BoltzTraP2's four fits and sums, for both carriers, took 34 s on 4 CPUs (Intel Xeon).

Hotter carriers reach further from the edge, where a band is no longer a parabola and other valleys begin:

| Carriers | T (K) | Lightest | Middle | Heaviest | Conductivity mass | Density-of-states mass |
| --- | --- | --- | --- | --- | --- | --- |
| holes | 300 | 1.83 | 2.19 | 11.3 | 2.75 | 5.60 |
| holes | 600 | 2.84 | 3.31 | 12.8 | 4.10 | 5.57 |
| holes | 900 | 4.22 | 4.83 | 15.0 | 5.88 | 5.62 |
| electrons | 300 | 0.734 | 1.52 | 2.56 | 1.24 | 1.25 |
| electrons | 600 | 1.09 | 1.83 | 3.72 | 1.73 | 1.58 |
| electrons | 900 | 1.57 | 2.15 | 4.90 | 2.30 | 1.95 |

### The undoped crystal

A band holds carriers as N = 2(m kT/2πħ²)^(3/2) levels at its edge would, with m the density-of-states mass above. Heat then excites nᵢ = √(N_c N_v) exp(−E_g/2kT) of each kind. The gap is 2.281 + 1.321 = 3.602 eV, with the correction from the dielectric-dependent hybrid of r²SCAN, and is kept at its value for atoms at rest. Hybrids differ in how much exact exchange they mix in, and so in the gap. In the calculation of this polymorph's optics, HSE06 widens it by 3.273 − 2.258 = 1.015 eV. That would multiply nᵢ at 300 K by exp((1.321 − 1.015) eV/2kT), which is about 370, and shows how uncertain nᵢ is.

| T (K) | N_c (per cm³) | N_v (per cm³) | E_g/2kT | nᵢ (per cm³) | Fermi level above the valence top (eV) |
| --- | --- | --- | --- | --- | --- |
| 300 | 3.49×10¹⁹ | 3.32×10²⁰ | 69.67 | 5.97×10⁻¹¹ | 1.830 |
| 600 | 1.41×10²⁰ | 9.32×10²⁰ | 34.83 | 2.70×10⁵ | 1.850 |
| 900 | 3.54×10²⁰ | 1.74×10²¹ | 23.22 | 6.44×10¹⁰ | 1.863 |

### The Hall effect

With one kind of carrier alone, a Hall measurement gives n/r in place of the carriers' density n. With one time between collisions, the factor r is 1 for a single parabolic band, and departs from it where bands are warped or where light and heavy carriers conduct together. The sums were taken on a mesh of 99×63×49. For each carrier, S is the sum of v²(−∂f/∂E) along an axis, in 1/mₑ, and A is that of the slopes times the band's curvature in the plane of two axes, in 1/mₑ². For a field along axis 3, r₃ = A₁₂/(S₁S₂), and likewise for the others. None is given where the carriers would have to move along an axis with a mass over 3, since they would hop. A time that changes with energy would raise r. The fit and these sums took 30 s on 16 CPUs (Intel Xeon).

For holes, axes 1, 2 and 3 lie along [1 −1 2], [2 −1 −1] and (0.60, 0.73, 0.33).

| T (K) | Per cm³ | S₁ | S₂ | S₃ | A₂₃ | A₁₃ | A₁₂ | r₃ |
| --- | --- | --- | --- | --- | --- | --- | --- | --- |
| 300 | 10¹⁷ | 0.5459 | 0.4570 | 0.08860 | 0.01006 | 0.01792 | 0.2826 | 1.13 |
| 300 | 10¹⁹ | 0.5447 | 0.4560 | 0.08849 | 0.009870 | 0.01764 | 0.2816 | 1.13 |
| 300 | 10²⁰ | 0.5336 | 0.4473 | 0.08758 | 0.008190 | 0.01510 | 0.2728 | 1.14 |
| 600 | 10¹⁷ | 0.3515 | 0.3020 | 0.07871 | 6.348×10⁻⁴ | 0.002878 | 0.1528 | 1.44 |
| 600 | 10¹⁹ | 0.3507 | 0.3014 | 0.07868 | 5.993×10⁻⁴ | 0.002821 | 0.1523 | 1.44 |
| 600 | 10²⁰ | 0.3441 | 0.2961 | 0.07834 | 2.910×10⁻⁴ | 0.002328 | 0.1479 | 1.45 |
| 900 | 10¹⁷ | 0.2345 | 0.2073 | 0.06863 | −6.128×10⁻⁴ | 9.943×10⁻⁴ | 0.08778 | 1.81 |
| 900 | 10¹⁹ | 0.2341 | 0.2069 | 0.06860 | −6.203×10⁻⁴ | 9.827×10⁻⁴ | 0.08754 | 1.81 |
| 900 | 10²⁰ | 0.2304 | 0.2040 | 0.06834 | −6.845×10⁻⁴ | 8.833×10⁻⁴ | 0.08541 | 1.82 |

For electrons, axes 1, 2 and 3 lie along [−1 1 2], (0.91, −0.29, 0.30) and [−1 −1 0].

| T (K) | Per cm³ | S₁ | S₂ | S₃ | A₂₃ | A₁₃ | A₁₂ | r₁ | r₂ | r₃ |
| --- | --- | --- | --- | --- | --- | --- | --- | --- | --- | --- |
| 300 | 10¹⁷ | 1.361 | 0.6574 | 0.3908 | 0.2452 | 0.5364 | 0.9144 | 0.95 | 1.01 | 1.02 |
| 300 | 10¹⁹ | 1.344 | 0.6500 | 0.3838 | 0.2362 | 0.5190 | 0.8924 | 0.95 | 1.01 | 1.02 |
| 300 | 10²⁰ | 1.205 | 0.5990 | 0.3346 | 0.1738 | 0.3990 | 0.7386 | 0.87 | 0.99 | 1.02 |
| 600 | 10¹⁷ | 0.9192 | 0.5459 | 0.2705 | 0.1067 | 0.2772 | 0.5421 | 0.72 | 1.12 | 1.08 |
| 600 | 10¹⁹ | 0.9116 | 0.5439 | 0.2684 | 0.1043 | 0.2727 | 0.5357 | 0.72 | 1.12 | 1.08 |
| 600 | 10²⁰ | 0.8491 | 0.5291 | 0.2521 | 0.08586 | 0.2384 | 0.4854 | 0.64 | 1.12 | 1.08 |
| 900 | 10¹⁷ | 0.6290 | 0.4683 | 0.2077 | 0.05321 | 0.1648 | 0.3301 | 0.55 | 1.28 | 1.12 |
| 900 | 10¹⁹ | 0.6260 | 0.4676 | 0.2070 | 0.05256 | 0.1635 | 0.3279 | 0.54 | 1.28 | 1.12 |
| 900 | 10²⁰ | 0.6005 | 0.4612 | 0.2013 | 0.04725 | 0.1528 | 0.3091 | 0.51 | 1.28 | 1.12 |

### Limits

A mass's error bar is its largest change when a tenth of the k-points is left out of the fit. That covers the sampling alone, and not the functional or the model. Along (0.59, 0.73, 0.33) the holes' mass is over 3, so their motion that way would be by hopping, and band transport's values along it aren't to be believed. No Boltzmann mobility is given. It would need the static permittivity and the elastic constants of this cell from DFT. Whether the crystal can be doped is a question for its defects.
